# Simulated properties of K8MnZn2Co2Cu2PtF24, polymorph F1

The nominal charges in K8MnZn2Co2Cu2PtF24 are K +1, Mn +2, Zn +2, Co +2, Cu +2, Pt +2 and F -1. A structure search gave the polymorphs and their orderings their names. “The learned potential” is the interatomic potential of that search. Our DFT code, like VASP, is a plane-wave DFT code. r²SCAN+EpsX is a hybrid whose share of exact exchange is set by the crystal's calculated ε∞. These logs supplement a report on the compound, whose other calculations supply the inputs that aren't derived here.

F2-14, an ordering of polymorph F1, as relaxed in r²SCAN+rVV10 with no U, in fractional coordinates:
P1; a 5.790, b 8.036, c 11.716, α 89.6, β 88.5, γ 89.1
K 0.477 0.244 0.244
K 0.013 0.246 0.495
K 0.522 0.758 0.757
K 0.995 0.749 0.002
K 0.987 0.755 0.499
K 0.464 0.742 0.242
K 0.003 0.250 0.005
K 0.536 0.253 0.761
Mn 0.014 0.500 0.751
Zn 0.985 0.499 0.249
Zn 0.499 0.500 0.003
Co 0.498 0.999 0.002
Co 0.500 0.499 0.498
Cu 0.968 0.998 0.240
Cu 0.032 0.002 0.762
Pt 0.502 0.999 0.499
F 0.239 0.489 0.126
F 0.843 0.018 0.638
F 0.749 0.499 0.621
F 0.968 0.253 0.257
F 0.260 0.468 0.618
F 0.758 0.011 0.118
F 0.735 0.489 0.127
F 0.335 0.025 0.648
F 0.257 0.010 0.124
F 0.545 0.245 0.483
F 0.036 0.755 0.740
F 0.501 0.748 0.012
F 0.457 0.752 0.515
F 0.981 0.744 0.234
F 0.496 0.251 0.993
F 0.024 0.247 0.775
F 0.242 0.984 0.885
F 0.755 0.511 0.879
F 0.159 0.988 0.362
F 0.742 0.526 0.377
F 0.737 0.987 0.880
F 0.266 0.513 0.877
F 0.670 0.974 0.351
F 0.246 0.499 0.376
K has 10 to 12 F at 2.58–3.19 Å (uncounted ones from 3.10); Mn has 6 F at 2.05–2.19 Å; Zn has 6 F at 1.98–2.15 Å; Co has 6 F at 1.97–2.08 Å; Cu has 6 F at 1.83–2.19 Å; Pt has 4 F at 1.98–2.01 Å.
By those neighbours, the K polyhedra share corners, edges and faces with one another and form a three-dimensional network; no two Mn share an anion; the Zn polyhedra share corners with one another and form chains; no two Co share an anion; no two Cu share an anion; no two Pt share an anion. All the bonds between cations and anions together form a three-dimensional network.

A calculation below may use another cell or other axes, or relax the structure again.

## Magnetism of K8MnZn2Co2Cu2PtF24, polymorph F1

These runs look for the magnetic ground state. They fix a Hubbard U, try several fillings of the open shells, and go on to compare spin orders where there are any to compare.

Starting structure, polymorph F1 (state S1), as r²SCAN+rVV10 relaxed it
atoms  volume (Å³ an atom)
40     13.622

Our DFT code, linear response in r²SCAN+U, polymorph F1, in a first state, with U in = Co 4.0 eV, Cu 4.0 eV, Mn 4.0 eV, Pt 4.0 eV, cell repeated 2×1×1
Crystal: 80 atoms, lattice volume = 1089.756 Å³
Mn (atom 32 and its equivalents): n₀ = 5.1819, χ₀ = -0.0320 eV⁻¹, χ = -0.0306 eV⁻¹, U = 1.429 eV
Co (atom 33 and its equivalents): n₀ = 7.1615, χ₀ = -0.0350 eV⁻¹, χ = -0.0314 eV⁻¹, U = 3.246 eV
Co (atom 34 and its equivalents): n₀ = 7.1833, χ₀ = -0.0380 eV⁻¹, χ = -0.0337 eV⁻¹, U = 3.336 eV
Cu (atom 35 and its equivalents): n₀ = 9.1596, χ₀ = -0.0601 eV⁻¹, χ = -0.0546 eV⁻¹, U = 1.619 eV
Cu (atom 36 and its equivalents): n₀ = 9.1587, χ₀ = -0.0589 eV⁻¹, χ = -0.0537 eV⁻¹, U = 1.593 eV
Pt (atom 39 and its equivalents): n₀ = 8.4505, χ₀ = -0.1167 eV⁻¹, χ = -0.0874 eV⁻¹, U = 2.825 eV

Mean energy of the shell's filled levels (eV), polymorph F1, and the U at which r²SCAN+U meets HSE06: U in + (HSE06 − at U in) / (at U in + 1 − at U in)
element  measured from                      HSE06  at U in  at U in + 1  U (eV)
Mn       the mean of the filled F p levels  3.034  1.37     0.834        0.9

Our DFT code, linear response in r²SCAN+U, polymorph F1, in the lowest state of an earlier search, with U in = Co 3.29 eV, Cu 1.61 eV, Mn 0.9 eV, Pt 2.83 eV, cell repeated 2×1×1
Crystal: 80 atoms, lattice volume = 1089.756 Å³
Mn (atom 32 and its equivalents): n₀ = 5.2208, χ₀ = -0.0452 eV⁻¹, χ = -0.0398 eV⁻¹, U = 2.962 eV
Co (atom 33 and its equivalents): n₀ = 7.1699, χ₀ = -0.0383 eV⁻¹, χ = -0.0333 eV⁻¹, U = 3.932 eV
Co (atom 34 and its equivalents): n₀ = 7.1790, χ₀ = -0.0392 eV⁻¹, χ = -0.0340 eV⁻¹, U = 3.879 eV
Cu (atom 35 and its equivalents): n₀ = 9.1941, χ₀ = -0.0840 eV⁻¹, χ = -0.0674 eV⁻¹, U = 2.780 eV
Cu (atom 36 and its equivalents): n₀ = 9.1928, χ₀ = -0.0826 eV⁻¹, χ = -0.0666 eV⁻¹, U = 2.761 eV
Pt (atom 39 and its equivalents): n₀ = 8.4422, χ₀ = -0.1448 eV⁻¹, χ = -0.0987 eV⁻¹, U = 3.058 eV

Our DFT code, linear response in r²SCAN+U, polymorph F1, in the lowest state of the search below, with U in = Co 3.91 eV, Cu 2.77 eV, Mn 2.96 eV, Pt 3.06 eV, cell repeated 2×1×1
Crystal: 80 atoms, lattice volume = 1089.756 Å³
Mn (atom 32 and its equivalents): n₀ = 5.1942, χ₀ = -0.0357 eV⁻¹, χ = -0.0327 eV⁻¹, U = 2.551 eV
Co (atom 33 and its equivalents): n₀ = 7.1630, χ₀ = -0.0350 eV⁻¹, χ = -0.0309 eV⁻¹, U = 3.778 eV
Co (atom 34 and its equivalents): n₀ = 7.1705, χ₀ = -0.0360 eV⁻¹, χ = -0.0317 eV⁻¹, U = 3.777 eV
Cu (atom 35 and its equivalents): n₀ = 9.1790, χ₀ = -0.0724 eV⁻¹, χ = -0.0610 eV⁻¹, U = 2.471 eV
Cu (atom 36 and its equivalents): n₀ = 9.1784, χ₀ = -0.0715 eV⁻¹, χ = -0.0604 eV⁻¹, U = 2.465 eV
Pt (atom 39 and its equivalents): n₀ = 8.4450, χ₀ = -0.1328 eV⁻¹, χ = -0.0941 eV⁻¹, U = 2.985 eV

U by element, polymorph F1. The U used comes from the state before the last search, as the mean over that element's sites, and the last column is how far it moves when recalculated in that search's lowest state.
This polymorph's U lies far from those of the other polymorphs and may be wrong, which would also change the cells relaxed with it and their couplings
element  U used (eV)  from             change (eV)
Co       3.91         linear response  -0.13
Cu       2.77         linear response  -0.3
Mn       2.96         linear response  -0.41
Pt       3.06         linear response  -0.08

Occupation-matrix control in r²SCAN+U, polymorph F1, Mn with 5 electrons: 5 of 5 starts converged (the shell has 1 high-spin filling), and the lowest 5 are listed
start                        above lowest (eV an ion)  gap (eV)  moments (μB)
↑ z2 xz yz x2-y2 xy, ↓ none  0.0000                    1.47      Mn +4.17 Co +2.63,+2.61 Cu +0.77,+0.77 Pt +0.03
↑ z2 xz yz xy, ↓ xy          2.2817                    0.17      Mn +2.55 Co +2.63,+2.61 Cu +0.77,+0.77 Pt +0.03
↑ z2 xz yz xy, ↓ xz          2.4189                    0.27      Mn +2.54 Co +2.63,+2.61 Cu +0.77,+0.77 Pt +0.03
↑ xz yz xy, ↓ xz xy          3.3724                    0.74      Mn +0.86 Co +2.63,+2.61 Cu +0.77,+0.77 Pt +0.03
↑ xz yz xy, ↓ yz xy          3.4063                    0.92      Mn +0.86 Co +2.63,+2.61 Cu +0.77,+0.77 Pt +0.03

Occupation-matrix control in r²SCAN+U, polymorph F1, Co with 7 electrons: 12 of 12 starts converged (the shell has 10 high-spin fillings), and the lowest 10 are listed
start                            above lowest (eV an ion)  gap (eV)  moments (μB)
↑ z2 xz yz x2-y2 xy, ↓ x2-y2 xy  0.0000                    1.47      Mn +4.17 Co +2.63,+2.61 Cu +0.77,+0.77 Pt +0.03
↑ z2 xz yz x2-y2 xy, ↓ xz yz     0.1087                    1.44      Mn +4.16 Co +2.63,+2.61 Cu +0.77,+0.78 Pt +0.03
↑ z2 xz yz x2-y2 xy, ↓ xz xy     0.1928                    1.45      Mn +4.17 Co +2.63,+2.61 Cu +0.77,+0.77 Pt +0.03
↑ z2 xz yz x2-y2 xy, ↓ yz xy     0.2083                    1.50      Mn +4.17 Co +2.63,+2.62 Cu +0.77,+0.77 Pt +0.03
↑ z2 xz yz x2-y2 xy, ↓ z2 xy     0.6804                    1.44      Mn +4.16 Co +2.62,+2.62 Cu +0.77,+0.76 Pt +0.03
↑ z2 xz yz x2-y2 xy, ↓ z2 yz     0.7799                    1.45      Mn +4.16 Co +2.63,+2.63 Cu +0.75,+0.77 Pt +0.03
↑ z2 xz yz x2-y2 xy, ↓ yz x2-y2  0.7799                    1.45      Mn +4.16 Co +2.63,+2.63 Cu +0.75,+0.77 Pt +0.03
↑ z2 xz yz x2-y2 xy, ↓ z2 xz     0.8052                    1.38      Mn +4.16 Co +2.63,+2.63 Cu +0.77,+0.76 Pt +0.02
↑ z2 xz yz x2-y2 xy, ↓ xz x2-y2  0.8052                    1.38      Mn +4.16 Co +2.63,+2.63 Cu +0.77,+0.76 Pt +0.02
↑ xz yz x2-y2 xy, ↓ xz yz xy     0.8749                    1.52      Mn +4.16 Co +0.89,+0.89 Cu +0.77,+0.77 Pt +0.03

Occupation-matrix control in r²SCAN+U, polymorph F1, Cu with 9 electrons: 5 of 5 starts converged (the shell has 5 high-spin fillings), and the lowest 5 are listed
start                                  above lowest (eV an ion)  gap (eV)  moments (μB)
↑ z2 xz yz x2-y2 xy, ↓ z2 xz yz xy     0.0000                    1.47      Mn +4.17 Co +2.63,+2.61 Cu +0.77,+0.77 Pt +0.03
↑ z2 xz yz x2-y2 xy, ↓ xz yz x2-y2 xy  0.0000                    1.47      Mn +4.17 Co +2.63,+2.61 Cu +0.77,+0.77 Pt +0.03
↑ z2 xz yz x2-y2 xy, ↓ z2 yz x2-y2 xy  0.0000                    1.47      Mn +4.17 Co +2.63,+2.61 Cu +0.77,+0.77 Pt +0.03
↑ z2 xz yz x2-y2 xy, ↓ z2 xz yz x2-y2  1.2440                    0.15      Mn +4.16 Co +2.63,+2.61 Cu +0.85,+0.86 Pt +0.01
↑ z2 xz yz x2-y2 xy, ↓ z2 xz x2-y2 xy  1.4046                    0.04      Mn +4.12 Co +2.63,+2.61 Cu +0.79,+0.80 Pt +0.01

Occupation-matrix control in r²SCAN+U, polymorph F1, Pt with 8 electrons: 12 of 12 starts converged, and the lowest 12 end within 1 meV an ion of each other
above lowest (eV an ion)  gap (eV)  moments (μB)
0.0000                    1.47      Mn +4.17 Co +2.63,+2.61 Cu +0.77,+0.77 Pt +0.03

U-ramping in r²SCAN+U, polymorph F1
share of U  E (eV)        gap (eV)
0           -78423.88351  0.089
0.1         -78423.55677  0.146
0.2         -78423.24027  0.269
0.4         -78422.62964  0.56
0.6         -78422.04713  0.851
0.8         -78421.48977  1.145
1           -78420.95501  1.441

The routes to the ground state at that U, polymorph F1. Each is named for its start, which the run is free to leave. The fillings tried have the nominal charge's count of electrons, or one within an electron of it. Where none of them beat the state that the search began with, an element's lowest filling is that state's
route                          E (eV)        gap (eV)  moments (μB)
lowest of all                  -78421.18922  1.887     Mn +4.14 Co -2.62,-2.61 Cu -0.76,-0.76 Pt -0.03
each element's lowest filling  -78421.09071  1.467     Mn +4.16 Co +2.63,+2.61 Cu +0.77,+0.77 Pt +0.03
Our code's search              -78421.18922  1.887     Mn +4.14 Co -2.62,-2.61 Cu -0.76,-0.76 Pt -0.03
U-ramping                      -78420.95501  1.441     Mn +4.16 Co +2.63,+2.61 Cu +0.77,+0.77 Pt +0.03

Unlike fillings after relaxation of the cell and atoms in r²SCAN+U+D4, polymorph F1. The spin orders are calculated on filling 1
state      atoms  volume (Å³ an atom)  space group  E (eV)        gap (eV)  moments (μB)
filling 1  40     13.859               P1           -78423.20827  2.074     Mn +4.25 Co +2.66,+2.64 Cu +0.78,+0.78 Pt +0.02
filling 2  40     13.845               P1           -78422.92586  2.035     Mn +4.24 Co +2.65,+2.62 Cu +0.78,+0.78 Pt +0.02
filling 3  40     13.771               P1           -78421.40621  1.986     Mn +4.23 Co +0.90,+0.89 Cu +0.78,+0.77 Pt +0.02

The same in HSE06+D4, polymorph F1
state      E (eV)        gap (eV)  moments (μB)
filling 1  -78297.96971  3.044     Mn +4.25 Co +2.65,+2.64 Cu +0.81,+0.81 Pt +0.02
filling 2  -78297.93203  3.024     Mn +4.24 Co +2.64,+2.62 Cu +0.80,+0.80 Pt +0.02
filling 3  -78295.98963  2.955     Mn +4.23 Co +0.89,+0.88 Cu +0.80,+0.80 Pt +0.02

The primitive cell to which the supercells and wavevectors below refer, and its spins, polymorph F1
a =   5.8295   0.0021  -0.0033  (Å; length 5.830)
b =  -0.0703   9.9545   0.0170  (Å; length 9.955)
c =  -2.7317  -1.9955   9.5510  (Å; length 10.132)
element  fractional position   moment (μB)
Mn       0.8745 0.2256 0.0517  +4.25
Co       0.2490 0.3516 0.8014  +2.66
Co       0.6256 0.4759 0.5589  +2.64
Cu       0.7120 0.8623 0.7855  +0.78
Cu       0.0385 0.5917 0.3155  +0.78

Collinear spin orders in r²SCAN+U, polymorph F1: the lowest 14 of 32, each against parallel spins in its own supercell (rows of the matrix on the primitive cell)
supercell    spins       above parallel (meV a primitive cell)  gap (eV)
100/010/001  ududd       -132.824                               2.19
110/020/001  uuduuddudd  -115.959                               2.24
110/020/001  uuduududdd  -104.561                               2.22
100/010/001  uuudd       -95.535                                2.20
100/010/001  uduud       -90.944                                2.23
110/020/001  uduudududu  -90.422                                2.24
100/010/001  ududu       -89.946                                2.26
110/020/001  uuuddudduu  -88.576                                2.10
100/010/001  uuddu       -75.676                                2.27
100/010/001  uuddd       -75.520                                2.19
110/020/001  uududuuddu  -73.931                                2.26
110/020/001  uududududu  -72.833                                2.23
110/020/001  uduuududdd  -72.711                                2.23
100/010/001  uudud       -72.263                                2.29

The order that is called the lowest from here on, polymorph F1
ududd in 100/010/001

Heisenberg fit, E = −Σ J s·s′ over pairs of unit spins within 7.0 Å, polymorph F1: 32 orders, rms energy 74.742 meV, rms miss of an order that is left out 1.029 meV
pair   distance (Å)  pairs a cell  J (meV)  error (meV)
Co–Co  4.05–4.15     2             -5.446   0.080
Co–Co  5.83–5.83     2             -0.076   0.102
Co–Cu  3.96–4.03     2             -10.501  0.089
Co–Cu  4.18–4.18     1             -0.658   0.140
Co–Cu  5.58–5.58     1             -0.207   0.209
Co–Cu  5.72–5.79     4             -0.145   0.044
Co–Cu  5.99–6.01     2             -0.187   0.135
Co–Cu  6.90–6.97     2             0.071    0.068
Co–Mn  4.12–4.20     2             -4.444   0.082
Co–Mn  5.82–5.88     3             -0.220   0.054
Cu–Cu  5.49–5.49     1             -1.405   0.136
Cu–Cu  5.79–5.83     3             -0.050   0.101
Cu–Cu  6.31–6.31     1             -0.091   0.160
Cu–Mn  4.01–4.02     2             -12.526  0.092
Cu–Mn  6.91–6.91     2             -0.016   0.085
Mn–Mn  5.83–5.83     1             -0.016   0.200

Our DFT code, HSE06, polymorph F1, the lowest order, run in supercell 110/020/001
Crystal: 80 atoms, lattice volume = 1108.698 Å³
Magnetization: 6.0000 μB (372.0000 up, 366.0000 down)
Absolute magnetization: 25.7257 μB (∫|ρ↑−ρ↓|, with the PAW one-centre terms)
E sigma→0 (E₀):  -156587.929941 eV

Our DFT code, HSE06, polymorph F1, a rival (uuduuddudd in 110/020/001), run in supercell 110/020/001
Crystal: 80 atoms, lattice volume = 1108.698 Å³
Magnetization: 0.0000 μB (369.0000 up, 369.0000 down)
Absolute magnetization: 25.8554 μB (∫|ρ↑−ρ↓|, with the PAW one-centre terms)
E sigma→0 (E₀):  -156587.884233 eV

That rival above the lowest order, polymorph F1. It is the closest among the orders that fit one supercell with the lowest, kept their moments before the hybrid and differ from it in the fitted pairs' alignments. The hybrid's difference is rounded to a hundredth of a meV
functional  meV a primitive cell
r²SCAN+U    16.865
HSE06       22.850

Classical Monte Carlo on the fitted couplings, without anisotropy, polymorph F1. The order parameter m is the root of the spins' share in their strongest wavevector, and the other columns are the largest cell's. χ is from the net moment's mean square with nothing subtracted, so in a cell with a net moment it grows with the cell
T (K)  m, 480 spins  m, 1800 spins  m, 4480 spins  C (k_B a spin)  χ (μB/T a spin)  net moment / saturation  wavevector
13.7   0.885         0.877          0.874          0.92            17.3             0.218                    0 0 0
18.1   0.845         0.832          0.829          1.22            12               0.209                    0 0 0
22.4   0.802         0.790          0.784          1.22            8.86             0.200                    0 0 0
29.7   0.724         0.710          0.698          1.17            5.51             0.182                    0 0 0
39.5   0.583         0.553          0.535          1.60            2.57             0.143                    0 0 0
50     0.306         0.194          0.133          1.18            0.0886           0.028                    0 0 0
64.7   0.217         0.128          0.088          0.76            0.0185           0.014                    0.071 0 0
80     0.201         0.113          0.076          0.56            0.0135           0.013                    0.071 0 0
106    0.193         0.108          0.071          0.29            0.0089           0.013                    0 0 0.125

Peaks in that Monte Carlo, polymorph F1
spins  peak of m's variance (K)  maximum of smoothed C (K)  its height (k_B a spin)
480    46.23                     42.3                       1.60
1800   45.44                     42.3                       1.73
4480   45.17                     45.5                       1.65
peak of m's variance for 8 sets of couplings drawn from the fit's errors, each cooled through half as many temperatures, 480 spins (K): 43.15, 43.68, 46.72, 45.92, 44.67, 46.42, 47.51, 47.48
their standard deviation (K): 1.68
m at the lowest temperature (2 K), from the smallest cell to the largest: 0.984, 0.983, 0.982
the largest cell's strongest wavevector at the 44 temperatures below the peak: 0 0 0 at 44
its highest m there: 0.982

The lowest order after its own relaxation in r²SCAN+U+D4, polymorph F1
state         atoms  volume (Å³ an atom)  space group  E (eV)       gap (eV)  moments (μB)
lowest order  40     13.832               P1           -78423.3447  2.199     Mn +4.22 Co -2.64,+2.63 Cu -0.76,-0.76 Pt -0.02



Our DFT code, the lowest of the runs with spin–orbit coupling, polymorph F1. Fully relativistic potentials give this energy a zero of its own.
r²SCAN+U gives a shell that isn't half full too little orbital moment, in an f shell by several times, so its orbital and total moments here are unreliable
Magnetization: |M| = 3.0039 μB,  M = (-0.0024, +2.1260, +2.1222) μB
E sigma→0 (E₀):  -78379.800523 eV
--- Hubbard shell moments (per corrected site; Tr N in electrons; μ in μ_B) ---
  shell 0 (Mn): Tr N=5.1752  μ_S=(+0.0000, +3.3697, +3.3698)  μ_L=(+0.0001, +0.0004, +0.0003)  μ=(+0.0001, +3.3701, +3.3701)
  shell 1 (Co): Tr N=7.1646  μ_S=(+0.0001, -1.9861, -1.9861)  μ_L=(-0.0030, -0.0635, -0.0655)  μ=(-0.0029, -2.0496, -2.0516)
  shell 2 (Co): Tr N=7.1669  μ_S=(-0.0001, +1.9813, +1.9813)  μ_L=(+0.0013, +0.0652, +0.0660)  μ=(+0.0012, +2.0465, +2.0474)
  shell 3 (Cu): Tr N=9.1881  μ_S=(+0.0001, -0.5264, -0.5263)  μ_L=(+0.0082, -0.0383, -0.0340)  μ=(+0.0084, -0.5647, -0.5603)
  shell 4 (Cu): Tr N=9.1873  μ_S=(+0.0002, -0.5273, -0.5271)  μ_L=(+0.0090, -0.0413, -0.0356)  μ=(+0.0092, -0.5685, -0.5626)
  (the other shells' lines are left out)

Our DFT code, high-frequency dielectric tensor by linear response in HSE06, polymorph F1, and the hybrid's share of exact exchange
  2.304   -0.020    0.035
 -0.020    2.334    0.002
  0.035    0.002    2.342
3 / trace = 3 / 6.979 = 0.43
Our DFT code warned that the k-mesh looks too coarse for this response.

On the structure relaxed in r2SCAN+EpsX+D4, polymorph F1 (40 atoms, P1, 13.467 Å³ an atom). The gaps are between the points of a coarse k-mesh, and so are upper limits
method and order                E (eV)        gap (eV)  net moment (μB)  moments (μB)
r2SCAN+EpsX+D4, lowest order    -78389.21129  7.283     3.0              Mn +4.27 Co -2.68,+2.68 Cu -0.86,-0.86 Pt -0.01
r2SCAN+EpsX+D4, parallel spins  -78389.13491  7.273     13.0             Mn +4.28 Co +2.69,+2.69 Cu +0.87,+0.87 Pt +0.01
HSE06+D4, lowest order          -78297.95813  3.217     3.0              Mn +4.20 Co -2.62,+2.61 Cu -0.79,-0.79 Pt -0.02

The lowest order's own cell after that relaxation, and its moments over 0.3 μB, polymorph F1
a =   5.7722  -0.0129   0.0174  (Å; length 5.772)
b =  -0.0953   9.8668   0.0216  (Å; length 9.867)
c =  -2.6658  -1.9661   9.4464  (Å; length 10.010)
element  fractional position   moment (μB)
Mn       0.8743 0.2256 0.0513  +4.27
Co       0.2478 0.3525 0.8007  -2.69
Co       0.6252 0.4765 0.5583  +2.68
Cu       0.7075 0.8613 0.7860  -0.86
Cu       0.0430 0.5918 0.3152  -0.86

### Limits

An order is the lowest only among the collinear ones that were tried, and on the one state of the open shells that they started from. Any temperature is for classical spins with fitted couplings. For an open f shell that isn't half filled, those leave out the shell's large anisotropy, and the temperature is no prediction.

## Thermal expansion and heat capacity of polymorph F1

The phonons here are calculated in the learned interatomic potential that was used for the structure search.

A harmonic crystal doesn't expand. A real one does because its frequencies change with strain, so that straining it can lower the phonons' free energy at the cost of some elastic energy. Two routes are taken. The first expands to first order about the static structure, which gives every direction. The second finds the least of the free energy over several volumes, which also gives the bulk modulus against temperature, but it keeps the static shape of the cell at each volume. Neither includes the change of frequency that the phonons' own amplitudes bring.

Polymorph F1's values are those of ordering F2-14 (P1, 40 atoms) alone. It stands for 100% of the weight at 300 K, which is its own and that of any other orderings that weren't calculated and are assigned to it. It is periodic, so disorder among the sites isn't included.

### Polymorph F1

The ordering (P1, 40 atoms) was taken from DFT and relaxed again in the learned potential, since phonons need a structure at rest in the forces that are used. Its volume went from 13.623 to 13.706 Å³ per atom, a change of 0.6%, and the furthest that an atom moved within the cell was 0.217 Å. The conventional cell is then a = 5.800, b = 8.061 and c = 11.734 Å, with α = 89.8°, β = 88.1° and γ = 89.3°.

The force constants come from moving each of the 40 atoms of the primitive cell by ±0.02 Å along three axes, in a supercell of 400 atoms whose shortest repeat is 18.2 Å. On a mesh of 10×8×6 wave vectors, which avoids Γ, the frequencies reach 18.01 THz and average 6.66 THz. The lowest is 0.25 THz, so none is imaginary.

The mesh's modes are spread as follows, per atom of the crystal. Each mode is divided among the elements by their shares of its kinetic energy.

| Frequency (THz) | All | F | K | Mn | Co | Cu | Zn | Pt |
| --- | --- | --- | --- | --- | --- | --- | --- | --- |
| 0.00 to 0.60 | 0.0025 | 0.0009 | 0.0006 | 0.0001 | 0.0002 | 0.0002 | 0.0002 | 0.0004 |
| 0.60 to 1.20 | 0.0334 | 0.0154 | 0.0060 | 0.0006 | 0.0014 | 0.0014 | 0.0014 | 0.0073 |
| 1.20 to 1.80 | 0.0851 | 0.0459 | 0.0179 | 0.0011 | 0.0025 | 0.0034 | 0.0028 | 0.0114 |
| 1.80 to 2.40 | 0.1327 | 0.0644 | 0.0380 | 0.0018 | 0.0046 | 0.0072 | 0.0051 | 0.0116 |
| 2.40 to 3.00 | 0.1982 | 0.0806 | 0.0806 | 0.0030 | 0.0055 | 0.0100 | 0.0080 | 0.0106 |
| 3.00 to 3.60 | 0.2852 | 0.0898 | 0.1541 | 0.0039 | 0.0079 | 0.0108 | 0.0131 | 0.0057 |
| 3.60 to 4.20 | 0.2678 | 0.0983 | 0.1291 | 0.0052 | 0.0078 | 0.0100 | 0.0132 | 0.0043 |
| 4.20 to 4.80 | 0.2252 | 0.1123 | 0.0766 | 0.0038 | 0.0080 | 0.0092 | 0.0111 | 0.0042 |
| 4.80 to 5.40 | 0.2120 | 0.1280 | 0.0430 | 0.0038 | 0.0078 | 0.0142 | 0.0118 | 0.0034 |
| 5.40 to 6.00 | 0.2023 | 0.1383 | 0.0174 | 0.0071 | 0.0101 | 0.0123 | 0.0144 | 0.0025 |
| 6.00 to 6.60 | 0.1945 | 0.1304 | 0.0095 | 0.0088 | 0.0149 | 0.0135 | 0.0159 | 0.0015 |
| 6.60 to 7.20 | 0.1729 | 0.1163 | 0.0092 | 0.0081 | 0.0142 | 0.0110 | 0.0130 | 0.0011 |
| 7.20 to 7.80 | 0.1523 | 0.1041 | 0.0064 | 0.0054 | 0.0163 | 0.0094 | 0.0091 | 0.0016 |
| 7.80 to 8.40 | 0.1092 | 0.0731 | 0.0041 | 0.0039 | 0.0114 | 0.0077 | 0.0077 | 0.0012 |
| 8.40 to 9.00 | 0.1126 | 0.0725 | 0.0044 | 0.0062 | 0.0128 | 0.0071 | 0.0087 | 0.0010 |
| 9.00 to 9.60 | 0.0671 | 0.0457 | 0.0015 | 0.0037 | 0.0071 | 0.0042 | 0.0044 | 0.0004 |
| 9.60 to 10.20 | 0.0374 | 0.0324 | 0.0003 | 0.0012 | 0.0018 | 0.0006 | 0.0010 | 0.0001 |
| 10.20 to 10.81 | 0.0252 | 0.0228 | 0.0001 | 0.0008 | 0.0008 | 0.0002 | 0.0005 | 0.0000 |
| 10.81 to 11.41 | 0.0305 | 0.0273 | 0.0001 | 0.0011 | 0.0008 | 0.0003 | 0.0009 | 0.0000 |
| 11.41 to 12.01 | 0.0367 | 0.0330 | 0.0001 | 0.0010 | 0.0006 | 0.0003 | 0.0016 | 0.0000 |
| 12.01 to 12.61 | 0.0274 | 0.0242 | 0.0001 | 0.0008 | 0.0008 | 0.0002 | 0.0013 | 0.0000 |
| 12.61 to 13.21 | 0.0567 | 0.0495 | 0.0001 | 0.0009 | 0.0032 | 0.0004 | 0.0021 | 0.0004 |
| 13.21 to 13.81 | 0.0419 | 0.0356 | 0.0001 | 0.0013 | 0.0030 | 0.0011 | 0.0007 | 0.0001 |
| 13.81 to 14.41 | 0.0162 | 0.0136 | 0.0001 | 0.0003 | 0.0013 | 0.0005 | 0.0004 | 0.0001 |
| 14.41 to 15.01 | 0.0255 | 0.0235 | 0.0001 | 0.0002 | 0.0006 | 0.0006 | 0.0002 | 0.0004 |
| 15.01 to 15.61 | 0.0605 | 0.0553 | 0.0003 | 0.0005 | 0.0023 | 0.0010 | 0.0005 | 0.0007 |
| 15.61 to 16.21 | 0.0567 | 0.0519 | 0.0001 | 0.0002 | 0.0015 | 0.0010 | 0.0003 | 0.0016 |
| 16.21 to 16.81 | 0.0474 | 0.0422 | 0.0001 | 0.0001 | 0.0003 | 0.0032 | 0.0002 | 0.0013 |
| 16.81 to 17.41 | 0.0583 | 0.0509 | 0.0001 | 0.0002 | 0.0002 | 0.0048 | 0.0002 | 0.0019 |
| 17.41 to 18.01 | 0.0266 | 0.0219 | 0.0000 | 0.0000 | 0.0001 | 0.0044 | 0.0000 | 0.0001 |

#### Heat capacity and entropy

With x = hν/kT, a mode adds k·x²eˣ/(eˣ − 1)² to the heat capacity, k[x/(eˣ − 1) − ln(1 − e⁻ˣ)] to the entropy, and hν/2 + kT ln(1 − e⁻ˣ) to the free energy. These are averaged over the mesh, and given per atom. The mean square frequency is 61.41 THz², which corresponds to a Debye temperature of (h/k)·√(5⟨ν²⟩/3) = 486 K.

| T (K) | Free energy (meV) | Energy (meV) | Entropy (k) | Cv (k) | Cv (J/(g K)) |
| --- | --- | --- | --- | --- | --- |
| 0 | 41.32 | 41.32 | 0.0000 | 0.0000 | 0.0000 |
| 30 | 41.25 | 41.52 | 0.1043 | 0.2671 | 0.0637 |
| 40 | 41.11 | 41.84 | 0.2095 | 0.4792 | 0.1143 |
| 50 | 40.88 | 42.35 | 0.3405 | 0.7024 | 0.1675 |
| 75 | 39.74 | 44.42 | 0.7243 | 1.2064 | 0.2877 |
| 100 | 37.75 | 47.46 | 1.1268 | 1.5913 | 0.3795 |
| 125 | 34.90 | 51.21 | 1.5141 | 1.8764 | 0.4475 |
| 150 | 31.24 | 55.49 | 1.8760 | 2.0902 | 0.4985 |
| 200 | 21.73 | 65.17 | 2.5205 | 2.3796 | 0.5675 |
| 250 | 9.65 | 75.84 | 3.0721 | 2.5570 | 0.6098 |
| 300 | −4.63 | 87.12 | 3.5491 | 2.6711 | 0.6370 |
| 350 | −20.85 | 98.80 | 3.9669 | 2.7477 | 0.6553 |
| 400 | −38.75 | 110.76 | 4.3375 | 2.8010 | 0.6680 |
| 450 | −58.17 | 122.92 | 4.6698 | 2.8395 | 0.6772 |
| 500 | −78.95 | 135.21 | 4.9705 | 2.8680 | 0.6840 |
| 600 | −124.11 | 160.11 | 5.4971 | 2.9064 | 0.6932 |
| 700 | −173.47 | 185.27 | 5.9470 | 2.9304 | 0.6989 |
| 800 | −226.44 | 210.59 | 6.3394 | 2.9463 | 0.7027 |
| 900 | −282.60 | 236.03 | 6.6871 | 2.9573 | 0.7053 |
| 1000 | −341.59 | 261.55 | 6.9991 | 2.9653 | 0.7072 |

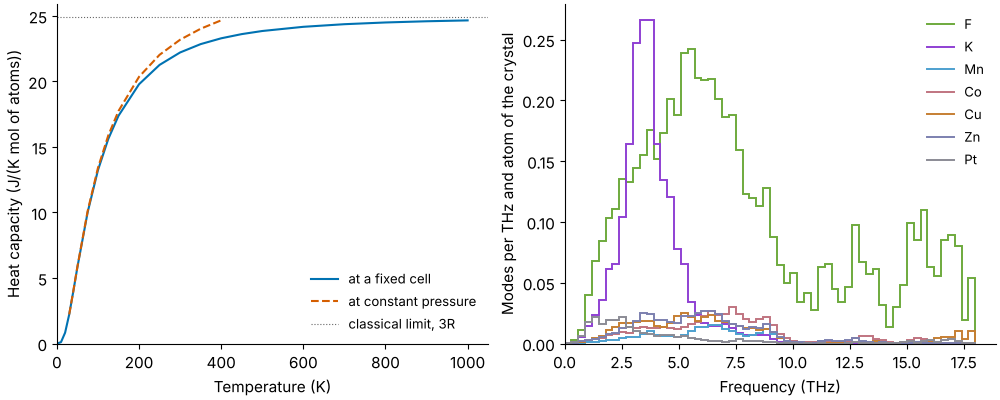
The lattice's heat capacity in F1 (left), and the density of the phonons from which it comes, divided among the elements by their shares of each mode's kinetic energy (right). The curve at constant pressure ends before the strain from warming passes 1.7% in the mean or 3% in one direction.

#### Stiffness

The cell was strained by ±0.6% in each of the six Voigt directions, with shears as engineering strains, and its atoms were relaxed each time. x, y and z are the Cartesian axes in which the conventional cell's unit vectors are a = (1.000, −0.001, 0.003), b = (0.013, 1.000, −0.002), c = (0.030, 0.005, 1.000). Stresses are in GPa, and positive in tension.

| Strain | xx | yy | zz | yz | xz | xy | Energy (meV/atom) | Largest shift (Å) |
| --- | --- | --- | --- | --- | --- | --- | --- | --- |
| +xx | 0.582 | 0.286 | 0.303 | −0.008 | 0.009 | 0.005 | 0.150 | 0.027 |
| −xx | −0.605 | −0.289 | −0.310 | 0.005 | −0.006 | −0.005 | 0.156 | 0.021 |
| +yy | 0.284 | 0.678 | 0.338 | 0.024 | −0.008 | 0.060 | 0.176 | 0.059 |
| −yy | −0.291 | −0.685 | −0.345 | −0.028 | −0.001 | −0.061 | 0.177 | 0.055 |
| +zz | 0.300 | 0.338 | 0.621 | 0.007 | −0.018 | 0.025 | 0.161 | 0.025 |
| −zz | −0.313 | −0.346 | −0.632 | −0.010 | 0.025 | −0.021 | 0.163 | 0.026 |
| +yz | −0.007 | 0.026 | 0.008 | 0.177 | −0.011 | −0.006 | 0.047 | 0.020 |
| −yz | 0.007 | −0.026 | −0.009 | −0.175 | 0.014 | 0.012 | 0.045 | 0.025 |
| +xz | 0.007 | −0.001 | −0.023 | −0.013 | 0.192 | 0.001 | 0.051 | 0.015 |
| −xz | −0.008 | 0.005 | 0.020 | 0.013 | −0.189 | −0.001 | 0.050 | 0.015 |
| +xy | 0.004 | 0.057 | 0.023 | −0.007 | 0.003 | 0.105 | 0.028 | 0.027 |
| −xy | −0.005 | −0.066 | −0.022 | 0.012 | 0.002 | −0.089 | 0.025 | 0.037 |

Each column of the stiffness is the difference between two such stresses over 0.012. So C₁₁ = (0.582 − (−0.605))/0.012 = 98.9 GPa. Making the matrix symmetric and giving it the relaxed structure's symmetry changes no entry by more than 0.1 GPa.

| C (GPa) | xx | yy | zz | yz | xz | xy |
| --- | --- | --- | --- | --- | --- | --- |
| xx | 98.9 | 47.9 | 51.1 | −1.1 | 1.2 | 0.8 |
| yy | 47.9 | 113.6 | 57.0 | 4.4 | −0.6 | 10.2 |
| zz | 51.1 | 57.0 | 104.4 | 1.4 | −3.6 | 3.8 |
| yz | −1.1 | 4.4 | 1.4 | 29.4 | −2.1 | −1.5 |
| xz | 1.2 | −0.6 | −3.6 | −2.1 | 31.7 | 0.1 |
| xy | 0.8 | 10.2 | 3.8 | −1.5 | 0.1 | 16.2 |

Its least eigenvalue is 14.5 GPa, so it resists every strain. Its inverse is the compliance S, and one over the sum of S's upper left nine entries is the static bulk modulus under even pressure, 68.1 GPa.

#### Grüneisen parameters

The force constants were calculated again in each of the twelve strained cells. A mode with eigenvector e and angular frequency ω then has γᵢ = −⟨e|∂D/∂εᵢ|e⟩/(2ω²) = −∂ln ω/∂εᵢ, where D is the dynamical matrix, and its volume parameter is the mean of γ along x, y and z. The optical modes at Γ are these. Modes within 0.005 THz share their mean. No separate long-range electric term is added to the phonons, so the splitting of longitudinal from transverse optical modes is missing at Γ and rough near it.

| Mode | THz | Mostly | γ xx | γ yy | γ zz | γ volume |
| --- | --- | --- | --- | --- | --- | --- |
| 4 | 1.13 | F 86% | 14.86 | 4.82 | 0.29 | 6.66 |
| 5 | 1.32 | F 89% | 7.10 | 19.47 | −4.70 | 7.29 |
| 6 | 1.40 | F 44% | −0.59 | 0.47 | −0.92 | −0.35 |
| 7 | 1.66 | F 80% | 1.88 | 6.25 | 5.49 | 4.54 |
| 8 | 1.83 | F 58% | −0.65 | 3.37 | 0.58 | 1.10 |
| 9 | 1.88 | F 49% | 1.51 | 1.55 | 0.36 | 1.14 |
| 10 | 2.04 | Pt 36% | 1.92 | 2.56 | 1.95 | 2.14 |
| 11 | 2.13 | F 67% | −0.22 | 1.00 | −0.50 | 0.09 |
| 12 | 2.19 | F 37% | 0.56 | 0.11 | 0.48 | 0.38 |
| 13 | 2.28 | F 53% | 3.20 | 1.42 | 0.70 | 1.78 |
| 14 | 2.41 | F 47% | −0.26 | −0.15 | 2.20 | 0.60 |
| 15 | 2.48 | F 35% | 1.66 | 3.04 | 0.63 | 1.78 |
| 16 | 2.61 | F 73% | 1.36 | 3.59 | 2.62 | 2.52 |
| 17 | 2.66 | F 41% | 1.18 | 0.20 | 0.92 | 0.77 |
| 18 | 2.84 | F 50% | 1.00 | 3.10 | 2.01 | 2.04 |
| 19 | 2.90 | K 53% | 0.99 | 1.10 | 1.96 | 1.35 |
| 20 | 3.00 | K 72% | 3.14 | 4.46 | 1.65 | 3.08 |
| 21 | 3.01 | K 64% | 3.40 | 3.86 | 1.44 | 2.90 |
| 22 | 3.12 | K 50% | 2.30 | 2.65 | 2.06 | 2.34 |
| 23 | 3.16 | F 49% | 0.69 | 0.47 | 2.17 | 1.11 |
| 24 | 3.20 | K 59% | 2.03 | 1.40 | 2.09 | 1.84 |
| 25 | 3.27 | F 50% | 2.02 | 1.87 | 1.56 | 1.82 |
| 26 | 3.28 | K 56% | 1.64 | 1.62 | 1.84 | 1.70 |
| 27 | 3.37 | K 74% | 2.14 | 2.53 | 2.33 | 2.33 |
| 28 | 3.41 | K 68% | 2.51 | 1.39 | 1.75 | 1.89 |
| 29 | 3.48 | K 56% | 2.46 | 1.49 | 1.53 | 1.83 |
| 30 | 3.51 | K 53% | 2.74 | 3.04 | 1.32 | 2.37 |
| 31 | 3.54 | K 62% | 2.89 | 2.92 | 1.27 | 2.36 |
| 32 | 3.64 | K 70% | 2.91 | 3.21 | 1.99 | 2.71 |
| 33 | 3.72 | K 62% | 3.06 | 3.90 | 2.87 | 3.28 |
| 34 | 3.76 | K 67% | 1.79 | 1.93 | 2.92 | 2.21 |
| 35 | 3.80 | K 65% | 3.21 | 3.01 | 1.94 | 2.72 |
| 36 | 3.91 | K 68% | 1.98 | 1.80 | 2.36 | 2.04 |
| 37 | 3.95 | K 54% | 1.37 | 1.11 | 2.20 | 1.56 |
| 38 | 4.00 | K 40% | −0.04 | 0.57 | 1.34 | 0.62 |
| 39 | 4.05 | K 53% | 1.71 | 1.94 | 1.66 | 1.77 |
| 40 | 4.12 | K 51% | 1.39 | 2.66 | 1.87 | 1.97 |
| 41 | 4.21 | K 49% | 2.20 | 3.17 | 1.91 | 2.43 |
| 42 | 4.30 | K 43% | 2.09 | 2.49 | 2.26 | 2.28 |
| 43 | 4.33 | K 58% | 1.82 | 1.51 | 2.01 | 1.78 |
| 44 | 4.44 | K 48% | 1.91 | 1.75 | 2.43 | 2.03 |
| 45 | 4.46 | K 45% | 2.41 | 2.22 | 2.16 | 2.26 |
| 46 | 4.56 | F 73% | 1.70 | 1.14 | 1.46 | 1.43 |
| 47 | 4.60 | F 66% | 1.20 | 0.73 | 1.69 | 1.21 |
| 48 | 4.64 | F 73% | 1.07 | 1.31 | 1.86 | 1.41 |
| 49 | 4.70 | F 61% | 2.23 | 1.60 | 1.36 | 1.73 |
| 50 | 4.80 | F 69% | 1.58 | 2.97 | 1.95 | 2.17 |
| 51 | 4.90 | F 55% | 1.04 | 1.84 | 1.54 | 1.47 |
| 52 | 5.09 | F 77% | 0.77 | 2.00 | 0.67 | 1.15 |
| 53 | 5.19 | F 54% | 1.71 | 1.44 | 1.87 | 1.68 |
| 54 | 5.24 | F 76% | 1.44 | 1.70 | 1.08 | 1.41 |
| 55 | 5.27 | F 48% | 1.26 | 1.40 | 1.79 | 1.49 |
| 56 | 5.32 | F 64% | 0.82 | 1.19 | 1.39 | 1.13 |
| 57 | 5.42 | F 75% | 1.89 | 1.82 | 0.56 | 1.42 |
| 58 | 5.47 | F 69% | 1.08 | 0.31 | 1.52 | 0.97 |
| 59 | 5.54 | F 66% | 1.09 | 1.46 | 0.98 | 1.18 |
| 60 | 5.60 | F 62% | 1.26 | 1.16 | 1.72 | 1.38 |
| 61 | 5.62 | F 67% | 0.75 | 1.53 | 1.29 | 1.19 |
| 62 | 5.71 | F 73% | 1.19 | 1.26 | 1.25 | 1.23 |
| 63 | 5.73 | F 75% | 1.13 | 1.52 | 1.19 | 1.28 |
| 64 | 5.79 | F 74% | 0.70 | 1.17 | 1.16 | 1.01 |
| 65 | 5.90 | F 54% | 1.32 | 0.58 | 1.34 | 1.08 |
| 66 | 5.93 | F 69% | 1.40 | 1.48 | 1.01 | 1.29 |
| 67 | 6.04 | F 51% | 0.81 | 1.02 | 1.38 | 1.07 |
| 68 | 6.05 | F 68% | 0.78 | 1.82 | 0.75 | 1.12 |
| 69 | 6.21 | F 66% | 0.80 | 0.86 | 0.96 | 0.87 |
| 70 | 6.23 | F 72% | 0.91 | 0.91 | 0.87 | 0.90 |
| 71 | 6.27 | F 65% | 0.48 | 1.13 | 0.71 | 0.77 |
| 72 | 6.41 | F 60% | 1.07 | 1.28 | 0.95 | 1.10 |
| 73 | 6.50 | F 74% | 0.35 | 0.91 | 0.74 | 0.67 |
| 74 | 6.60 | F 77% | 0.70 | 1.48 | 0.76 | 0.98 |
| 75 | 6.62 | F 78% | 0.78 | 0.85 | 0.91 | 0.84 |
| 76 | 6.74 | F 65% | 0.66 | 1.25 | 1.54 | 1.15 |
| 77 | 6.84 | F 71% | 0.95 | 1.51 | 0.40 | 0.95 |
| 78 | 7.01 | F 59% | 0.78 | 0.21 | 0.69 | 0.56 |
| 79 | 7.09 | F 39% | 1.48 | 0.54 | 1.05 | 1.02 |
| 80 | 7.16 | F 67% | 0.93 | 1.46 | 1.16 | 1.18 |
| 81 | 7.22 | F 51% | 1.29 | 1.22 | 1.20 | 1.24 |
| 82 | 7.28 | F 80% | 0.96 | 0.19 | 0.73 | 0.63 |
| 83 | 7.37 | F 87% | 0.55 | 1.38 | 0.69 | 0.87 |
| 84 | 7.42 | F 66% | 0.63 | 1.19 | 0.85 | 0.89 |
| 85 | 7.57 | F 69% | 0.65 | 0.81 | 0.76 | 0.74 |
| 86 | 7.69 | F 92% | 0.57 | 1.52 | 0.68 | 0.92 |
| 87 | 7.75 | F 90% | 0.87 | 0.74 | 0.92 | 0.84 |
| 88 | 7.82 | F 74% | 2.51 | 0.72 | 2.35 | 1.86 |
| 89 | 7.89 | F 49% | 1.15 | 1.82 | 0.82 | 1.26 |
| 90 | 8.09 | F 68% | 2.15 | 0.64 | 2.34 | 1.71 |
| 91 | 8.18 | F 48% | 1.55 | 0.69 | 1.10 | 1.11 |
| 92 | 8.33 | F 71% | 1.21 | 2.68 | 1.19 | 1.70 |
| 93 | 8.45 | F 48% | 1.18 | 1.14 | 0.98 | 1.10 |
| 94 | 8.62 | F 70% | 1.16 | 0.94 | 0.64 | 0.92 |
| 95 | 8.72 | F 62% | 0.58 | 2.51 | 0.51 | 1.20 |
| 96 | 8.87 | F 73% | 1.01 | 2.76 | 1.14 | 1.64 |
| 97 | 9.00 | F 48% | 0.41 | 2.78 | 0.18 | 1.12 |
| 98 | 9.49 | F 89% | 3.23 | 1.05 | 3.68 | 2.66 |
| 99 | 9.75 | F 44% | 0.12 | 2.13 | 0.19 | 0.81 |
| 100 | 10.05 | F 94% | 3.25 | 0.39 | 4.08 | 2.57 |
| 101 | 10.45 | F 88% | 2.01 | 2.31 | 2.31 | 2.21 |
| 102 | 11.23 | F 99% | 1.76 | 0.96 | 1.83 | 1.52 |
| 103 | 11.63 | F 91% | 2.78 | −0.16 | 3.84 | 2.15 |
| 104 | 12.41 | F 94% | 1.35 | 2.27 | 1.59 | 1.74 |
| 105 | 12.84 | F 87% | 0.58 | 4.17 | 1.01 | 1.92 |
| 106 | 13.22 | F 85% | 2.45 | 0.43 | 2.53 | 1.80 |
| 107 | 13.28 | F 82% | 1.51 | 1.00 | 1.66 | 1.39 |
| 108 | 13.40 | F 87% | 0.39 | 5.84 | 0.60 | 2.28 |
| 109 | 13.68 | F 85% | 0.14 | 5.01 | 0.99 | 2.05 |
| 110 | 14.57 | F 96% | 1.51 | 1.05 | 1.61 | 1.39 |
| 111 | 14.87 | F 88% | 1.41 | 0.80 | 1.24 | 1.15 |
| 112 | 15.19 | F 96% | 1.49 | 0.53 | 1.46 | 1.16 |
| 113 | 15.60 | F 88% | 1.83 | 0.48 | 1.90 | 1.40 |
| 114 | 15.90 | F 98% | 0.54 | 1.08 | 0.87 | 0.83 |
| 115 | 15.94 | F 88% | 0.38 | 2.40 | 0.28 | 1.02 |
| 116 | 16.47 | F 77% | 0.77 | 0.39 | 0.81 | 0.66 |
| 117 | 16.62 | F 98% | 0.78 | 1.29 | 0.75 | 0.94 |
| 118 | 16.93 | F 91% | 0.64 | 0.98 | 0.51 | 0.71 |
| 119 | 17.22 | F 85% | 0.29 | 0.24 | 0.38 | 0.30 |
| 120 | 17.93 | F 83% | 0.37 | 0.03 | 0.36 | 0.26 |

Over the whole mesh, with the branches numbered by frequency at each wave vector:

| Branch | Range (THz) | Mean γ | Its standard deviation | Heat capacity at 300 K (k) | Mostly |
| --- | --- | --- | --- | --- | --- |
| 1 | 0.25 to 1.31 | 0.79 | 1.45 | 0.998 | F 44% |
| 2 | 0.34 to 1.86 | 1.04 | 1.36 | 0.996 | F 49% |
| 3 | 0.58 to 1.97 | 1.62 | 1.62 | 0.995 | F 52% |
| 4 | 1.16 to 2.10 | 1.72 | 1.31 | 0.994 | F 53% |
| 5 | 1.30 to 2.16 | 2.20 | 1.63 | 0.993 | F 54% |
| 6 | 1.39 to 2.28 | 2.19 | 1.46 | 0.992 | F 50% |
| 7 | 1.53 to 2.39 | 1.93 | 1.06 | 0.992 | F 49% |
| 8 | 1.66 to 2.48 | 1.61 | 0.76 | 0.991 | F 46% |
| 9 | 1.76 to 2.57 | 1.27 | 0.60 | 0.990 | F 46% |
| 10 | 1.98 to 2.62 | 1.33 | 0.45 | 0.988 | F 47% |
| 11 | 2.08 to 2.67 | 1.28 | 0.43 | 0.988 | F 46% |
| 12 | 2.18 to 2.72 | 1.27 | 0.44 | 0.987 | F 47% |
| 13 | 2.29 to 2.82 | 1.49 | 0.33 | 0.986 | F 44% |
| 14 | 2.39 to 2.90 | 1.52 | 0.32 | 0.985 | F 42% |
| 15 | 2.47 to 2.93 | 1.66 | 0.35 | 0.984 | K 41% |
| 16 | 2.54 to 3.00 | 1.81 | 0.33 | 0.983 | K 45% |
| 17 | 2.67 to 3.05 | 1.82 | 0.34 | 0.982 | K 46% |
| 18 | 2.76 to 3.10 | 1.90 | 0.30 | 0.982 | K 49% |
| 19 | 2.84 to 3.15 | 1.88 | 0.35 | 0.981 | K 49% |
| 20 | 2.92 to 3.19 | 1.92 | 0.38 | 0.980 | K 51% |
| 21 | 2.98 to 3.25 | 2.04 | 0.36 | 0.979 | K 56% |
| 22 | 3.02 to 3.32 | 1.97 | 0.33 | 0.979 | K 56% |
| 23 | 3.09 to 3.35 | 1.94 | 0.31 | 0.978 | K 54% |
| 24 | 3.16 to 3.39 | 1.96 | 0.26 | 0.977 | K 55% |
| 25 | 3.21 to 3.44 | 1.96 | 0.24 | 0.976 | K 54% |
| 26 | 3.27 to 3.49 | 1.91 | 0.25 | 0.976 | K 53% |
| 27 | 3.34 to 3.54 | 1.86 | 0.24 | 0.975 | K 52% |
| 28 | 3.40 to 3.57 | 1.85 | 0.25 | 0.974 | K 53% |
| 29 | 3.45 to 3.64 | 1.91 | 0.24 | 0.974 | K 54% |
| 30 | 3.51 to 3.70 | 2.00 | 0.31 | 0.973 | K 54% |
| 31 | 3.57 to 3.76 | 1.97 | 0.32 | 0.972 | K 52% |
| 32 | 3.62 to 3.79 | 1.96 | 0.32 | 0.971 | K 53% |
| 33 | 3.66 to 3.84 | 1.97 | 0.30 | 0.971 | K 52% |
| 34 | 3.71 to 3.88 | 1.95 | 0.27 | 0.970 | K 51% |
| 35 | 3.76 to 3.95 | 1.96 | 0.25 | 0.969 | K 50% |
| 36 | 3.80 to 4.00 | 1.91 | 0.23 | 0.968 | K 47% |
| 37 | 3.84 to 4.06 | 1.85 | 0.25 | 0.967 | K 47% |
| 38 | 3.88 to 4.13 | 1.83 | 0.26 | 0.966 | K 44% |
| 39 | 3.96 to 4.20 | 1.89 | 0.26 | 0.965 | K 42% |
| 40 | 4.03 to 4.30 | 1.91 | 0.27 | 0.964 | F 42% |
| 41 | 4.09 to 4.34 | 1.91 | 0.25 | 0.963 | F 42% |
| 42 | 4.19 to 4.41 | 1.83 | 0.24 | 0.962 | F 45% |
| 43 | 4.25 to 4.48 | 1.85 | 0.27 | 0.960 | F 46% |
| 44 | 4.32 to 4.53 | 1.75 | 0.31 | 0.959 | F 51% |
| 45 | 4.40 to 4.60 | 1.80 | 0.23 | 0.958 | F 50% |
| 46 | 4.46 to 4.66 | 1.86 | 0.26 | 0.957 | F 50% |
| 47 | 4.52 to 4.73 | 1.82 | 0.23 | 0.956 | F 53% |
| 48 | 4.58 to 4.85 | 1.80 | 0.22 | 0.954 | F 53% |
| 49 | 4.62 to 4.90 | 1.80 | 0.21 | 0.953 | F 54% |
| 50 | 4.72 to 4.97 | 1.79 | 0.20 | 0.952 | F 56% |
| 51 | 4.80 to 5.05 | 1.76 | 0.20 | 0.950 | F 56% |
| 52 | 4.88 to 5.15 | 1.65 | 0.23 | 0.949 | F 59% |
| 53 | 4.93 to 5.21 | 1.63 | 0.25 | 0.947 | F 59% |
| 54 | 5.00 to 5.26 | 1.53 | 0.26 | 0.946 | F 59% |
| 55 | 5.07 to 5.31 | 1.49 | 0.24 | 0.944 | F 61% |
| 56 | 5.16 to 5.36 | 1.41 | 0.24 | 0.943 | F 62% |
| 57 | 5.20 to 5.45 | 1.40 | 0.20 | 0.942 | F 66% |
| 58 | 5.27 to 5.52 | 1.37 | 0.21 | 0.940 | F 67% |
| 59 | 5.34 to 5.57 | 1.35 | 0.20 | 0.939 | F 69% |
| 60 | 5.42 to 5.61 | 1.30 | 0.15 | 0.937 | F 68% |
| 61 | 5.46 to 5.71 | 1.28 | 0.14 | 0.936 | F 69% |
| 62 | 5.52 to 5.76 | 1.19 | 0.17 | 0.934 | F 67% |
| 63 | 5.65 to 5.85 | 1.14 | 0.13 | 0.932 | F 67% |
| 64 | 5.69 to 5.97 | 1.13 | 0.17 | 0.931 | F 67% |
| 65 | 5.79 to 6.09 | 1.16 | 0.16 | 0.929 | F 68% |
| 66 | 5.84 to 6.13 | 1.04 | 0.12 | 0.927 | F 68% |
| 67 | 5.89 to 6.22 | 1.02 | 0.11 | 0.925 | F 69% |
| 68 | 5.98 to 6.29 | 1.02 | 0.12 | 0.923 | F 68% |
| 69 | 6.05 to 6.35 | 0.99 | 0.12 | 0.922 | F 67% |
| 70 | 6.10 to 6.44 | 0.96 | 0.11 | 0.920 | F 67% |
| 71 | 6.15 to 6.52 | 0.94 | 0.14 | 0.918 | F 66% |
| 72 | 6.25 to 6.62 | 0.97 | 0.12 | 0.916 | F 67% |
| 73 | 6.32 to 6.66 | 0.94 | 0.12 | 0.914 | F 67% |
| 74 | 6.45 to 6.73 | 0.92 | 0.14 | 0.912 | F 68% |
| 75 | 6.50 to 6.80 | 0.93 | 0.13 | 0.910 | F 67% |
| 76 | 6.57 to 6.88 | 0.94 | 0.13 | 0.908 | F 68% |
| 77 | 6.65 to 6.97 | 0.95 | 0.16 | 0.906 | F 68% |
| 78 | 6.77 to 7.06 | 1.01 | 0.21 | 0.904 | F 67% |
| 79 | 6.93 to 7.13 | 1.00 | 0.25 | 0.901 | F 66% |
| 80 | 7.01 to 7.24 | 1.08 | 0.29 | 0.899 | F 69% |
| 81 | 7.08 to 7.35 | 1.03 | 0.26 | 0.896 | F 68% |
| 82 | 7.18 to 7.44 | 0.84 | 0.20 | 0.894 | F 69% |
| 83 | 7.27 to 7.59 | 0.91 | 0.15 | 0.891 | F 69% |
| 84 | 7.33 to 7.69 | 0.88 | 0.14 | 0.889 | F 69% |
| 85 | 7.42 to 7.74 | 0.90 | 0.18 | 0.886 | F 66% |
| 86 | 7.54 to 7.88 | 0.83 | 0.18 | 0.883 | F 68% |
| 87 | 7.64 to 7.97 | 0.84 | 0.19 | 0.880 | F 69% |
| 88 | 7.76 to 8.20 | 1.03 | 0.28 | 0.876 | F 66% |
| 89 | 7.88 to 8.27 | 1.20 | 0.33 | 0.872 | F 69% |
| 90 | 7.99 to 8.52 | 1.15 | 0.28 | 0.867 | F 64% |
| 91 | 8.17 to 8.61 | 1.17 | 0.22 | 0.863 | F 64% |
| 92 | 8.26 to 8.79 | 1.19 | 0.31 | 0.859 | F 69% |
| 93 | 8.38 to 8.87 | 1.04 | 0.27 | 0.855 | F 62% |
| 94 | 8.47 to 8.99 | 1.04 | 0.26 | 0.851 | F 65% |
| 95 | 8.61 to 9.10 | 1.06 | 0.23 | 0.848 | F 64% |
| 96 | 8.77 to 9.15 | 1.11 | 0.32 | 0.844 | F 64% |
| 97 | 9.00 to 9.33 | 1.28 | 0.36 | 0.839 | F 67% |
| 98 | 9.21 to 9.65 | 1.95 | 0.69 | 0.830 | F 72% |
| 99 | 9.50 to 10.09 | 2.32 | 0.48 | 0.821 | F 82% |
| 100 | 9.82 to 10.42 | 2.41 | 0.10 | 0.806 | F 91% |
| 101 | 10.40 to 10.93 | 2.21 | 0.12 | 0.787 | F 90% |
| 102 | 11.16 to 11.62 | 2.02 | 0.17 | 0.766 | F 90% |
| 103 | 11.43 to 12.43 | 1.99 | 0.19 | 0.752 | F 90% |
| 104 | 11.67 to 12.83 | 1.87 | 0.13 | 0.733 | F 88% |
| 105 | 11.85 to 12.96 | 1.87 | 0.11 | 0.726 | F 89% |
| 106 | 12.64 to 13.20 | 1.85 | 0.13 | 0.711 | F 88% |
| 107 | 12.73 to 13.36 | 1.72 | 0.31 | 0.702 | F 85% |
| 108 | 13.34 to 13.65 | 1.88 | 0.12 | 0.687 | F 85% |
| 109 | 13.53 to 14.32 | 1.52 | 0.23 | 0.672 | F 84% |
| 110 | 14.45 to 15.26 | 1.31 | 0.10 | 0.640 | F 92% |
| 111 | 14.79 to 15.36 | 1.17 | 0.12 | 0.628 | F 91% |
| 112 | 15.09 to 15.72 | 1.21 | 0.14 | 0.617 | F 93% |
| 113 | 15.35 to 15.81 | 1.29 | 0.13 | 0.611 | F 90% |
| 114 | 15.67 to 15.96 | 1.14 | 0.17 | 0.602 | F 93% |
| 115 | 15.92 to 16.43 | 0.87 | 0.14 | 0.590 | F 90% |
| 116 | 16.32 to 16.71 | 0.82 | 0.08 | 0.576 | F 88% |
| 117 | 16.53 to 17.01 | 0.84 | 0.10 | 0.567 | F 90% |
| 118 | 16.85 to 17.24 | 0.69 | 0.14 | 0.558 | F 90% |
| 119 | 17.12 to 17.52 | 0.33 | 0.06 | 0.549 | F 84% |
| 120 | 17.64 to 18.01 | 0.26 | 0.02 | 0.530 | F 83% |

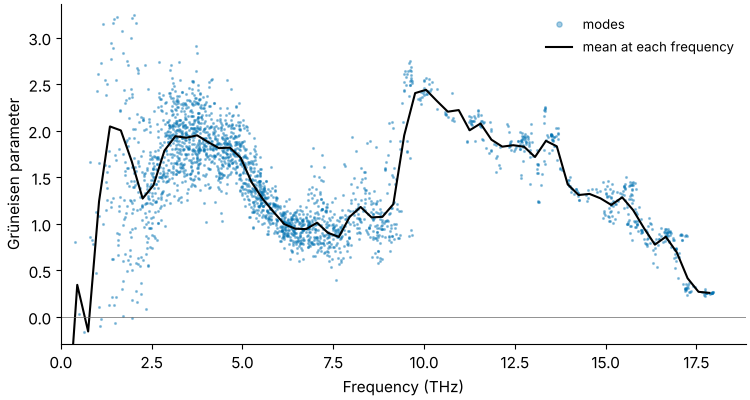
The volume Grüneisen parameters of 2,500 modes of F1 picked at random from the mesh, of which 29 lie outside the plot. A positive one softens as the crystal swells. Modes with a negative one hold 0.6% of the heat capacity at 300 K.

#### Expansion to first order

Warming at a fixed cell builds up a thermal pressure, positive in compression, whose slope with temperature is Σ c·γᵢ/V over the modes, where c is a mode's heat capacity. Letting the cell yield turns that into α = S·Σ c·γ/V. At 300 K, Cv = 2.6711 k per atom and V = 13.706 Å³ per atom, so Cv/V = 2.6906 MPa/K.

| Direction | γ, weighted by heat capacity | Thermal pressure's slope (MPa/K) | α (10⁻⁶/K) |
| --- | --- | --- | --- |
| xx | 1.536 | 4.132 | 22.88 |
| yy | 1.694 | 4.559 | 38.02 |
| zz | 1.228 | 3.305 | 2.59 |
| yz | −0.008 | −0.022 | −12.01 |
| xz | −0.234 | −0.629 | −20.16 |
| xy | −0.407 | −1.095 | −94.47 |

The first three add up to a volume coefficient of 63.5×10⁻⁶/K, and the shears are engineering strains. The tensor's principal values are −22.7, 7.8, 78.3×10⁻⁶/K. Zero-point motion alone swells the static cell by 0.97% in volume. The heat capacity at constant pressure adds T·V·α·C·α, which is 0.1170 k per atom at 300 K.

| T (K) | γ = αBV/Cv | α along a (10⁻⁶/K) | along b | along c | α volume | Volume over the static one (%) | Cp (J/(K mol of atoms)) |
| --- | --- | --- | --- | --- | --- | --- | --- |
| 30 | 2.156 | 4.34 | 8.71 | −5.16 | 8.52 | 0.975 | 2.226 |
| 40 | 2.053 | 6.96 | 12.49 | −5.74 | 14.56 | 0.987 | 4.000 |
| 50 | 1.974 | 9.25 | 15.88 | −5.64 | 20.52 | 1.004 | 5.871 |
| 75 | 1.836 | 13.46 | 22.41 | −4.42 | 32.79 | 1.072 | 10.122 |
| 100 | 1.758 | 16.20 | 26.70 | −3.01 | 41.40 | 1.165 | 13.403 |
| 125 | 1.711 | 18.09 | 29.60 | −1.80 | 47.52 | 1.277 | 15.866 |
| 150 | 1.680 | 19.45 | 31.65 | −0.83 | 51.98 | 1.401 | 17.742 |
| 200 | 1.642 | 21.22 | 34.29 | 0.55 | 57.83 | 1.677 | 20.350 |
| 250 | 1.620 | 22.26 | 35.83 | 1.39 | 61.30 | 1.976 | 22.030 |
| 300 | 1.606 | 22.91 | 36.80 | 1.94 | 63.49 | 2.288 | 23.181 |
| 350 | 1.597 | 23.33 | 37.44 | 2.30 | 64.93 | 2.609 | 24.018 |
| 400 | 1.590 | 23.63 | 37.88 | 2.55 | 65.93 | 2.937 | 24.660 |

Under 30 K the mesh is too coarse for the few modes that count. By 450 K the strain from warming has passed 1.7% in the mean or 3% in one direction, and a theory of first order gives no value.

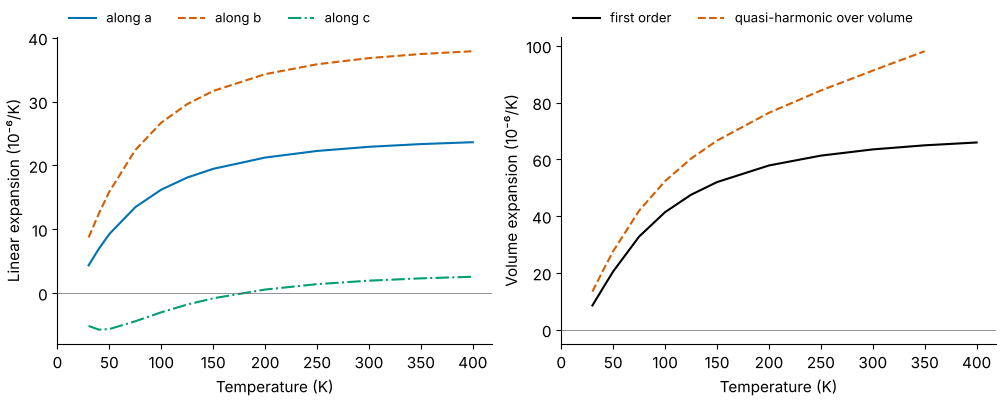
The coefficients of thermal expansion of F1, along the conventional cell's axes to first order (left) and of its volume (right). The first-order curves end before the strain from warming passes 1.7% in the mean or 3% in one direction. The quasi-harmonic curve ends where its least free energy leaves the volumes in the fit, or at 1,000 K.

#### The quasi-harmonic approximation over volume

At each of these volumes the cell's shape and the atoms were relaxed in the static potential, and the phonons were calculated again. Energies are in meV per atom, the static one being measured from the static minimum.

| Change (%) | Volume (Å³/atom) | Static energy | Static pressure (GPa) | Lowest mode (THz) | Mean (THz) | Phonons' free energy at 0 K | 300 K | 600 K | 900 K | In the fit |
| --- | --- | --- | --- | --- | --- | --- | --- | --- | --- | --- |
| −3.5 | 13.226 | 3.82 | 2.650 | 0.28 | 7.008 | 43.47 | 0.21 | −115.11 | −269.30 | yes |
| −2.0 | 13.432 | 1.21 | 1.443 | 0.26 | 6.854 | 42.52 | −1.88 | −118.97 | −275.00 | yes |
| −1.0 | 13.569 | 0.30 | 0.699 | 0.26 | 6.754 | 41.90 | −3.28 | −121.59 | −278.87 | yes |
| 0.0 | 13.706 | 0.00 | 0.000 | 0.25 | 6.660 | 41.32 | −4.63 | −124.11 | −282.60 | yes |
| 1.0 | 13.843 | 0.29 | −0.666 | 0.24 | 6.568 | 40.74 | −6.03 | −126.72 | −286.46 | yes |
| 2.0 | 13.980 | 1.13 | −1.288 | 0.20 | 6.470 | 40.14 | −7.59 | −129.68 | −290.84 | yes |
| 3.5 | 14.186 | 3.33 | −2.137 | 0.20 | 6.340 | 39.33 | −9.84 | −133.92 | −297.14 | yes |
| 5.0 | 14.391 | 6.34 | −2.465 | 0.19 | 6.328 | 39.25 | −9.93 | −134.10 | −297.39 | no |
| 7.0 | 14.666 | 11.19 | −3.217 | 0.21 | 6.224 | 38.61 | −11.51 | −137.06 | −301.79 | no |
| 9.5 | 15.008 | 19.03 | −4.097 | 0.21 | 6.083 | 37.73 | −13.79 | −141.36 | −308.17 | no |

Modes that are imaginary or under 0.1 THz are left out of the sums, and take their entropy with them. So the fit uses the longest run of volumes round the static one in which a real lowest mode keeps a third of its frequency, the share that is left out changes by under 0.05%, the cell relaxed, and the results lie on smooth curves.

The static energy is fitted by a third-order Birch–Murnaghan curve, which gives the calculated pressures within 0.01 GPa, and the phonons' free energy by a parabola, which misses it at 300 K by at most 0.070 meV per atom. Their sum F is least at the equilibrium volume. There B = V·∂²F/∂V², α = (∂s/∂V)/B with s the entropy, and Cp = Cv + T·V·B·α².

| T (K) | Volume (Å³/atom) | B (GPa) | α volume (10⁻⁶/K) | The same to first order | Cp (J/(K mol of atoms)) |
| --- | --- | --- | --- | --- | --- |
| 0 | 13.8458 | 66.2 | 0.0 | 0.0 | 0.000 |
| 50 | 13.8537 | 65.5 | 27.7 | 20.5 | 6.049 |
| 75 | 13.8657 | 64.7 | 41.9 | 32.8 | 10.315 |
| 100 | 13.8822 | 63.8 | 52.3 | 41.4 | 13.593 |
| 125 | 13.9019 | 62.9 | 60.3 | 47.5 | 16.054 |
| 150 | 13.9240 | 61.9 | 66.6 | 52.0 | 17.934 |
| 200 | 13.9738 | 59.9 | 76.4 | 57.8 | 20.569 |
| 250 | 14.0302 | 57.8 | 84.2 | 61.3 | 22.306 |
| 300 | 14.0919 | 55.6 | 91.2 | 63.5 | 23.552 |
| 350 | 14.1588 | 53.4 | 98.1 | 64.9 | 24.528 |

By 400 K the least free energy has left the volumes in the fit, and no value is given.

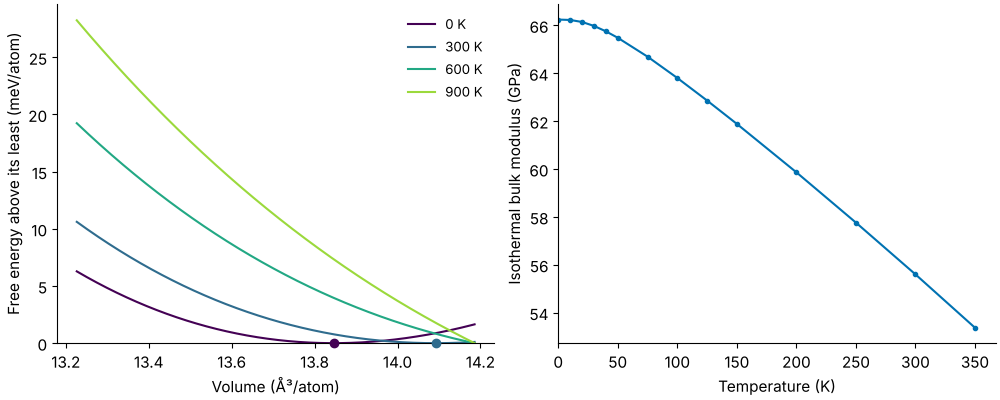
The fitted quasi-harmonic free energy of F1 against volume, each curve measured from its own lowest value, with a dot on each minimum that lies inside the range (left). The bulk modulus is the curvature at the minimum (right).

#### Error bars

The first-order calculation was repeated with a supercell of 160 atoms, a mesh of 8×6×4 and strains of ±1.0%. Its lowest mode is 0.24 THz. At 300 K the two runs give the following.

| Run | α along a (10⁻⁶/K) | along b | along c | α volume | γ = αBV/Cv | Static B (GPa) | Cp (J/(K mol of atoms)) | Entropy (J/(K mol of atoms)) |
| --- | --- | --- | --- | --- | --- | --- | --- | --- |
| Main | 22.91 | 36.80 | 1.94 | 63.49 | 1.61 | 68.06 | 23.18 | 29.51 |
| Repeated | 23.99 | 34.54 | 4.50 | 64.72 | 1.64 | 68.13 | 23.16 | 29.56 |

The fit over volume was repeated without an outer volume.

| Fit | B (GPa) | α volume (10⁻⁶/K) |
| --- | --- | --- |
| All volumes | 55.60 | 91.25 |
| Without the smallest | 53.64 | 96.25 |

| Value | Source | Arithmetic | Change |
| --- | --- | --- | --- |
| Volume expansion, first order (10⁻⁶/K) | supercell, mesh and strain | 64.72 − 63.49 | 1.23 |
| Volume expansion, first order (10⁻⁶/K) | the two theories | 91.25 − 63.49 | 27.76 |
| Volume expansion, quasi-harmonic over volume (10⁻⁶/K) | the two theories | 63.49 − 91.25 | −27.76 |
| Volume expansion, quasi-harmonic over volume (10⁻⁶/K) | the fit's range | 96.25 − 91.25 | 5.00 |
| Grüneisen parameter, αBV/Cv | supercell, mesh and strain | 1.64 − 1.61 | 0.03 |
| Grüneisen parameter, αBV/Cv | the two theories | 27.76 × 0.0253, which is BV/Cv in 10⁶ K | 0.70 |
| Cp (J/(K mol of atoms)) | supercell, mesh and strain | 23.16 − 23.18 | −0.02 |
| Cp (J/(K mol of atoms)) | the expansion's bar | 2 × 27.79/108.87 × 0.97, which is Cp − Cv; 108.87 is the sum of the principal expansions without their signs | 0.50 |
| Vibrational entropy (J/(K mol of atoms)) | supercell, mesh and strain | 29.56 − 29.51 | 0.05 |
| Static bulk modulus (GPa) | supercell, mesh and strain | 68.13 − 68.06 | 0.07 |
| Bulk modulus, quasi-harmonic over volume (GPa) | the fit's range | 53.64 − 55.60 | −1.96 |

A value's bar is the root of the sum of the squares of its changes, and at least one in the last place that is printed.

### The polymorph's values

| At 300 K | Value | Error bar | The bar covers |
| --- | --- | --- | --- |
| Volume expansion, first order (10⁻⁶/K) | 63.5 | ±27.8 | supercell, mesh and strain; the two theories |
| Volume expansion, quasi-harmonic over volume (10⁻⁶/K) | 91.2 | ±28.2 | the two theories; the fit's range |
| Grüneisen parameter, αBV/Cv | 1.61 | ±0.70 | supercell, mesh and strain; the two theories |
| Cp (J/(K mol of atoms)) | 23.18 | ±0.50 | supercell, mesh and strain; the expansion's bar |
| Vibrational entropy (J/(K mol of atoms)) | 29.51 | ±0.05 | supercell, mesh and strain |
| Static bulk modulus (GPa) | 68.1 | ±0.1 | supercell, mesh and strain |
| Bulk modulus, quasi-harmonic over volume (GPa) | 55.6 | ±2.0 | the fit's range |
| Cp (J/(g K)) | 0.665 | ±0.014 | supercell, mesh and strain; the expansion's bar |
| Debye temperature of the hot limit, from the mean square frequency (K) | 486 | not calculated | nothing |

The linear expansion of F1 at 300 K, to first order and in 10⁻⁶/K, is:

| Run | Along a | Along b | Along c | Least principal value | Middle | Greatest |
| --- | --- | --- | --- | --- | --- | --- |
| Main | 22.9 | 36.8 | 1.9 | −22.7 | 7.8 | 78.3 |
| Repeated with other settings | 24.0 | 34.5 | 4.5 | −20.5 | 9.0 | 76.2 |

As a test, six supercells were drawn from the harmonic phonons' own distribution of displacements, with zero-point motion. This is the rms force that the harmonic constants miss in them, as a share of the whole, at the first of 100, 300 and 600 K where it passes 40%. A large share need not shift an element's mean frequency much.

| T (K) | All atoms of F1 | F | K | Mn | Co | Cu | Zn | Pt |
| --- | --- | --- | --- | --- | --- | --- | --- | --- |
| 300 | 36% | 36% | 50% | 31% | 34% | 28% | 37% | 26% |
| 600 | 56% | 57% | 74% | 42% | 45% | 41% | 45% | 36% |

No bar covers anharmonicity beyond the quasi-harmonic level or the functional's error. The potential has no spins, so magnetic order, its heat capacity and its coupling to the lattice are left out. In F1 56% of the rms force at 600 K isn't harmonic, so its values at that temperature and above are rough. For K in F1 50% of the rms force isn't harmonic at 300 K, so that element's motion is rough from there. No separate long-range electric term is added to the phonons, so the splitting of longitudinal from transverse optical modes is missing at Γ and rough near it. Values above room temperature assume that the phase survives.

## Thermal conductivity of the lattice of polymorph F1

The phonons here are calculated in the learned interatomic potential that was used for the structure search.

Phonons carry heat in two ways. Each mode travels as a particle until it is scattered, which gives κ = Σ c·v·v·τ/V from its heat capacity c, group velocity v and lifetime τ. Where branches lie closer together than their widths, heat also passes between them like a wave. That second part, the coherence, comes from the terms of the Green–Kubo formula that join two different branches at one wave vector, each weighted by a Lorentzian of their difference in frequency with the sum of their widths. It is negligible in simple crystals, but its share grows with temperature, and it can dominate in large or soft cells. Both need the modes' widths, and so the cubic part of the energy.

Polymorph F1's values are those of ordering F2-14 (P1, 40 atoms) alone. It stands for 100% of the weight at 300 K, which is its own and that of any other orderings that weren't calculated and are assigned to it. It is periodic, so disorder among the sites isn't included.

### Polymorph F1

The structure (40 atoms in the primitive cell) is at rest in the potential, and its harmonic constants come from a supercell of 400 atoms.

#### How anharmonic it is

Six supercells were drawn at each temperature from the harmonic phonons' own distribution of displacements, with zero-point motion and without modes under 0.3 THz. The measure is the rms of the force that the harmonic constants miss, over the rms of the whole force. Perturbation theory is taken here to be rough where that passes 0.4.

| T (K) | All atoms | F | K | Mn | Co | Cu | Zn | Pt |
| --- | --- | --- | --- | --- | --- | --- | --- | --- |
| 100 | 0.223 | 0.216 | 0.290 | 0.263 | 0.227 | 0.220 | 0.262 | 0.172 |
| 300 | 0.358 | 0.358 | 0.496 | 0.310 | 0.336 | 0.280 | 0.372 | 0.257 |
| 600 | 0.564 | 0.569 | 0.737 | 0.423 | 0.446 | 0.408 | 0.445 | 0.360 |

#### Third-order force constants

Each atom of the primitive cell was moved by ±0.03 Å along each axis, together with each atom within 5.31 Å of it, in a supercell of 160 atoms. That took 70,416 supercells. From the force F on a third atom, Φ = −[F(+,+) − F(+,−) − F(−,+) + F(−,−)]/(4h²), where h is the step. The constants were kept for the 46,780 ordered sets of three atoms, the first in the primitive cell, that all lie within that range of one another. They should not depend on the order of the three, and averaging over the orders changed them by 1.12%. They should also sum to zero over any one atom, since moving the whole crystal costs nothing. The cut-off breaks that rule slightly, and restoring it changed them by 0.73%.

#### Widths

A mode decays into two others, or merges with one, at a rate given by the golden rule, and its width is that rate over 2π. The sum runs over a mesh of 105 wave vectors, of which 53 are distinct, with tetrahedra for the conservation of energy. Natural isotopes add a width that doesn't depend on temperature. Widths here are full widths in THz, and a lifetime is τ = 1/(2π × width). These are the optical modes at Γ. The rule fails for a mode that is wider than its frequency, and overstates the isotopes' width in a flat branch. No separate long-range electric term is added to the phonons, so the splitting of longitudinal from transverse optical modes is missing at Γ and rough near it.

| Mode | THz | Width at 100 K | 300 K | 600 K | From isotopes | Lifetime at 300 K (ps) |
| --- | --- | --- | --- | --- | --- | --- |
| 4 | 1.13 | 0.2476 | 0.8531 | overdamped | 0.0000 | 0.187 |
| 5 | 1.32 | 0.2011 | 0.6988 | overdamped | 0.0000 | 0.228 |
| 6 | 1.40 | 0.0505 | 0.1884 | 0.3865 | 0.0000 | 0.845 |
| 7 | 1.66 | 0.1999 | 0.6946 | 1.4111 | 0.0000 | 0.229 |
| 8 | 1.83 | 0.0820 | 0.2949 | 0.6020 | 0.0000 | 0.540 |
| 9 | 1.88 | 0.0753 | 0.2711 | 0.5537 | 0.0000 | 0.587 |
| 10 | 2.04 | 0.0501 | 0.1811 | 0.3711 | 0.0001 | 0.878 |
| 11 | 2.13 | 0.0739 | 0.2677 | 0.5479 | 0.0000 | 0.594 |
| 12 | 2.19 | 0.0329 | 0.1199 | 0.2455 | 0.0001 | 1.33 |
| 13 | 2.28 | 0.1212 | 0.4063 | 0.8233 | 0.0001 | 0.392 |
| 14 | 2.41 | 0.0655 | 0.2279 | 0.4636 | 0.0001 | 0.698 |
| 15 | 2.48 | 0.0603 | 0.2075 | 0.4224 | 0.0002 | 0.766 |
| 16 | 2.61 | 0.2052 | 0.6670 | 1.3473 | 0.0001 | 0.239 |
| 17 | 2.66 | 0.0517 | 0.1819 | 0.3707 | 0.0002 | 0.874 |
| 18 | 2.84 | 0.1148 | 0.3853 | 0.7815 | 0.0005 | 0.413 |
| 19 | 2.90 | 0.0593 | 0.2129 | 0.4359 | 0.0007 | 0.745 |
| 20 | 3.00 | 0.1013 | 0.3417 | 0.6929 | 0.0011 | 0.464 |
| 21 | 3.01 | 0.0708 | 0.2528 | 0.5164 | 0.0011 | 0.627 |
| 22 | 3.12 | 0.0821 | 0.2867 | 0.5847 | 0.0010 | 0.553 |
| 23 | 3.16 | 0.0881 | 0.3118 | 0.6383 | 0.0005 | 0.510 |
| 24 | 3.20 | 0.0906 | 0.3108 | 0.6323 | 0.0015 | 0.509 |
| 25 | 3.27 | 0.0822 | 0.2901 | 0.5926 | 0.0007 | 0.547 |
| 26 | 3.28 | 0.0700 | 0.2472 | 0.5048 | 0.0008 | 0.642 |
| 27 | 3.37 | 0.0961 | 0.3266 | 0.6641 | 0.0016 | 0.485 |
| 28 | 3.41 | 0.0748 | 0.2614 | 0.5329 | 0.0009 | 0.607 |
| 29 | 3.48 | 0.0806 | 0.2856 | 0.5842 | 0.0015 | 0.554 |
| 30 | 3.51 | 0.0726 | 0.2505 | 0.5104 | 0.0012 | 0.632 |
| 31 | 3.54 | 0.0683 | 0.2362 | 0.4810 | 0.0022 | 0.668 |
| 32 | 3.64 | 0.1287 | 0.4126 | 0.8331 | 0.0013 | 0.385 |
| 33 | 3.72 | 0.1000 | 0.3403 | 0.6921 | 0.0015 | 0.466 |
| 34 | 3.76 | 0.0606 | 0.2133 | 0.4349 | 0.0014 | 0.741 |
| 35 | 3.80 | 0.1032 | 0.3427 | 0.6951 | 0.0009 | 0.463 |
| 36 | 3.91 | 0.0843 | 0.2747 | 0.5558 | 0.0019 | 0.576 |
| 37 | 3.95 | 0.1086 | 0.3520 | 0.7116 | 0.0012 | 0.451 |
| 38 | 4.00 | 0.1037 | 0.3376 | 0.6829 | 0.0013 | 0.470 |
| 39 | 4.05 | 0.0842 | 0.2798 | 0.5680 | 0.0013 | 0.566 |
| 40 | 4.12 | 0.1218 | 0.3904 | 0.7886 | 0.0011 | 0.407 |
| 41 | 4.21 | 0.0895 | 0.2993 | 0.6083 | 0.0009 | 0.530 |
| 42 | 4.30 | 0.0971 | 0.3317 | 0.6772 | 0.0010 | 0.478 |
| 43 | 4.33 | 0.1151 | 0.3685 | 0.7447 | 0.0017 | 0.430 |
| 44 | 4.44 | 0.1254 | 0.3940 | 0.7947 | 0.0008 | 0.403 |
| 45 | 4.46 | 0.1101 | 0.3683 | 0.7505 | 0.0011 | 0.431 |
| 46 | 4.56 | 0.2202 | 0.6626 | 1.3291 | 0.0003 | 0.240 |
| 47 | 4.60 | 0.1455 | 0.4487 | 0.9028 | 0.0005 | 0.354 |
| 48 | 4.64 | 0.1351 | 0.4242 | 0.8560 | 0.0004 | 0.375 |
| 49 | 4.70 | 0.1359 | 0.4260 | 0.8607 | 0.0006 | 0.373 |
| 50 | 4.80 | 0.1505 | 0.4771 | 0.9639 | 0.0005 | 0.333 |
| 51 | 4.90 | 0.1489 | 0.4587 | 0.9234 | 0.0006 | 0.347 |
| 52 | 5.09 | 0.1362 | 0.4201 | 0.8458 | 0.0004 | 0.379 |
| 53 | 5.19 | 0.1586 | 0.5046 | 1.0223 | 0.0016 | 0.314 |
| 54 | 5.24 | 0.1317 | 0.3979 | 0.7991 | 0.0003 | 0.400 |
| 55 | 5.27 | 0.1728 | 0.5183 | 1.0405 | 0.0007 | 0.307 |
| 56 | 5.32 | 0.1607 | 0.4858 | 0.9766 | 0.0007 | 0.327 |
| 57 | 5.42 | 0.1848 | 0.5568 | 1.1185 | 0.0005 | 0.286 |
| 58 | 5.47 | 0.1652 | 0.4995 | 1.0033 | 0.0004 | 0.318 |
| 59 | 5.54 | 0.1324 | 0.4003 | 0.8050 | 0.0004 | 0.397 |
| 60 | 5.60 | 0.1272 | 0.3824 | 0.7687 | 0.0005 | 0.416 |
| 61 | 5.62 | 0.1278 | 0.3876 | 0.7800 | 0.0004 | 0.410 |
| 62 | 5.71 | 0.1544 | 0.4603 | 0.9241 | 0.0007 | 0.345 |
| 63 | 5.73 | 0.1362 | 0.4052 | 0.8142 | 0.0004 | 0.392 |
| 64 | 5.79 | 0.2079 | 0.6191 | 1.2409 | 0.0001 | 0.257 |
| 65 | 5.90 | 0.1447 | 0.4464 | 0.9014 | 0.0017 | 0.355 |
| 66 | 5.93 | 0.1604 | 0.4808 | 0.9671 | 0.0016 | 0.330 |
| 67 | 6.04 | 0.1510 | 0.4587 | 0.9264 | 0.0015 | 0.346 |
| 68 | 6.05 | 0.1777 | 0.5202 | 1.0437 | 0.0005 | 0.306 |
| 69 | 6.21 | 0.1646 | 0.4953 | 0.9969 | 0.0004 | 0.321 |
| 70 | 6.23 | 0.1472 | 0.4395 | 0.8827 | 0.0006 | 0.362 |
| 71 | 6.27 | 0.1348 | 0.4087 | 0.8242 | 0.0012 | 0.388 |
| 72 | 6.41 | 0.1392 | 0.4139 | 0.8330 | 0.0012 | 0.383 |
| 73 | 6.50 | 0.1473 | 0.4317 | 0.8661 | 0.0007 | 0.368 |
| 74 | 6.60 | 0.2002 | 0.5692 | 1.1354 | 0.0003 | 0.279 |
| 75 | 6.62 | 0.1595 | 0.4607 | 0.9226 | 0.0004 | 0.345 |
| 76 | 6.74 | 0.1898 | 0.5459 | 1.0933 | 0.0013 | 0.291 |
| 77 | 6.84 | 0.1787 | 0.5148 | 1.0319 | 0.0007 | 0.309 |
| 78 | 7.01 | 0.1286 | 0.3628 | 0.7249 | 0.0011 | 0.437 |
| 79 | 7.09 | 0.1342 | 0.3972 | 0.8006 | 0.0019 | 0.399 |
| 80 | 7.16 | 0.1440 | 0.4161 | 0.8350 | 0.0003 | 0.382 |
| 81 | 7.22 | 0.1437 | 0.4230 | 0.8509 | 0.0011 | 0.375 |
| 82 | 7.28 | 0.1221 | 0.3352 | 0.6678 | 0.0003 | 0.474 |
| 83 | 7.37 | 0.1519 | 0.4120 | 0.8186 | 0.0002 | 0.386 |
| 84 | 7.42 | 0.2244 | 0.6199 | 1.2351 | 0.0002 | 0.257 |
| 85 | 7.57 | 0.1914 | 0.5171 | 1.0266 | 0.0007 | 0.307 |
| 86 | 7.69 | 0.1736 | 0.4715 | 0.9375 | 0.0001 | 0.337 |
| 87 | 7.75 | 0.1723 | 0.4528 | 0.8964 | 0.0002 | 0.351 |
| 88 | 7.82 | 0.2441 | 0.6921 | 1.3865 | 0.0002 | 0.230 |
| 89 | 7.89 | 0.2395 | 0.6652 | 1.3277 | 0.0009 | 0.239 |
| 90 | 8.09 | 0.1997 | 0.5864 | 1.1820 | 0.0004 | 0.271 |
| 91 | 8.18 | 0.1649 | 0.4802 | 0.9682 | 0.0013 | 0.331 |
| 92 | 8.33 | 0.1874 | 0.5588 | 1.1331 | 0.0007 | 0.284 |
| 93 | 8.45 | 0.1936 | 0.5098 | 1.0117 | 0.0005 | 0.312 |
| 94 | 8.62 | 0.1932 | 0.5122 | 1.0175 | 0.0004 | 0.310 |
| 95 | 8.72 | 0.2492 | 0.6713 | 1.3379 | 0.0008 | 0.237 |
| 96 | 8.87 | 0.2173 | 0.6380 | 1.2916 | 0.0011 | 0.249 |
| 97 | 9.00 | 0.1880 | 0.5226 | 1.0466 | 0.0017 | 0.304 |
| 98 | 9.49 | 0.2645 | 0.7349 | 1.4715 | 0.0001 | 0.217 |
| 99 | 9.75 | 0.1987 | 0.5014 | 0.9890 | 0.0002 | 0.317 |
| 100 | 10.05 | 0.3070 | 0.8965 | 1.8097 | 0.0000 | 0.178 |
| 101 | 10.45 | 0.2551 | 0.7672 | 1.5559 | 0.0000 | 0.207 |
| 102 | 11.23 | 0.2197 | 0.6609 | 1.3447 | 0.0000 | 0.241 |
| 103 | 11.63 | 0.3211 | 0.8699 | 1.7344 | 0.0009 | 0.183 |
| 104 | 12.41 | 0.2689 | 0.7086 | 1.4081 | 0.0001 | 0.225 |
| 105 | 12.84 | 0.4931 | 1.1288 | 2.1883 | 0.0015 | 0.141 |
| 106 | 13.22 | 0.4019 | 0.9889 | 1.9365 | 0.0000 | 0.161 |
| 107 | 13.28 | 0.2791 | 0.6987 | 1.3757 | 0.0000 | 0.228 |
| 108 | 13.40 | 0.3985 | 0.9652 | 1.8855 | 0.0002 | 0.165 |
| 109 | 13.68 | 0.3706 | 0.9081 | 1.7758 | 0.0002 | 0.175 |
| 110 | 14.57 | 0.2859 | 0.6661 | 1.2933 | 0.0000 | 0.239 |
| 111 | 14.87 | 0.3034 | 0.6785 | 1.3072 | 0.0000 | 0.235 |
| 112 | 15.19 | 0.4247 | 0.8544 | 1.6103 | 0.0000 | 0.186 |
| 113 | 15.60 | 0.4206 | 0.8494 | 1.6002 | 0.0001 | 0.187 |
| 114 | 15.90 | 0.2561 | 0.5210 | 0.9837 | 0.0000 | 0.305 |
| 115 | 15.94 | 0.0964 | 0.2489 | 0.4914 | 0.0001 | 0.639 |
| 116 | 16.47 | 0.1687 | 0.3499 | 0.6630 | 0.0032 | 0.451 |
| 117 | 16.62 | 0.2890 | 0.5664 | 1.0594 | 0.0001 | 0.281 |
| 118 | 16.93 | 0.1771 | 0.3572 | 0.6716 | 0.0010 | 0.444 |
| 119 | 17.22 | 0.1143 | 0.2271 | 0.4253 | 0.0057 | 0.684 |
| 120 | 17.93 | 0.1293 | 0.2653 | 0.4988 | 0.0048 | 0.589 |

Over the whole mesh at 300 K, with the branches numbered by frequency and the means weighted by heat capacity:

| Branch | Mean THz | Heat capacity (kJ/(m³ K)) | Mean speed (km/s) | Mean width (THz) | Particle conductivity (mW/(m K)) |
| --- | --- | --- | --- | --- | --- |
| 1 | 0.98 | 24.9 | 1.224 | 0.2285 | 21.2 |
| 2 | 1.28 | 24.9 | 1.541 | 0.2375 | 40.7 |
| 3 | 1.45 | 24.8 | 1.335 | 0.3011 | 11.1 |
| 4 | 1.60 | 25.0 | 1.140 | 0.3000 | 7.2 |
| 5 | 1.74 | 25.0 | 1.024 | 0.3266 | 5.3 |
| 6 | 1.87 | 25.0 | 0.991 | 0.3037 | 5.5 |
| 7 | 1.98 | 25.0 | 0.891 | 0.3090 | 5.0 |
| 8 | 2.10 | 24.9 | 0.908 | 0.2848 | 4.7 |
| 9 | 2.21 | 24.9 | 0.945 | 0.2484 | 6.9 |
| 10 | 2.32 | 24.9 | 0.833 | 0.2716 | 4.7 |
| 11 | 2.42 | 24.9 | 0.697 | 0.2755 | 3.4 |
| 12 | 2.52 | 24.8 | 0.656 | 0.2860 | 2.6 |
| 13 | 2.60 | 24.8 | 0.685 | 0.3013 | 2.6 |
| 14 | 2.67 | 24.8 | 0.635 | 0.2964 | 2.3 |
| 15 | 2.75 | 24.8 | 0.610 | 0.3217 | 2.2 |
| 16 | 2.82 | 24.8 | 0.594 | 0.3203 | 2.0 |
| 17 | 2.89 | 24.7 | 0.586 | 0.3296 | 1.8 |
| 18 | 2.95 | 24.7 | 0.504 | 0.3175 | 1.5 |
| 19 | 3.02 | 24.7 | 0.458 | 0.3176 | 1.1 |
| 20 | 3.08 | 24.7 | 0.413 | 0.3180 | 0.9 |
| 21 | 3.14 | 24.7 | 0.411 | 0.3194 | 0.9 |
| 22 | 3.19 | 24.6 | 0.407 | 0.3138 | 0.9 |
| 23 | 3.24 | 24.6 | 0.379 | 0.3197 | 0.8 |
| 24 | 3.29 | 24.6 | 0.370 | 0.3218 | 0.7 |
| 25 | 3.35 | 24.6 | 0.358 | 0.3239 | 0.7 |
| 26 | 3.40 | 24.6 | 0.339 | 0.3288 | 0.6 |
| 27 | 3.46 | 24.6 | 0.343 | 0.3287 | 0.6 |
| 28 | 3.50 | 24.5 | 0.277 | 0.3478 | 0.4 |
| 29 | 3.55 | 24.5 | 0.339 | 0.3235 | 0.6 |
| 30 | 3.60 | 24.5 | 0.340 | 0.3328 | 0.6 |
| 31 | 3.65 | 24.5 | 0.342 | 0.3660 | 0.5 |
| 32 | 3.70 | 24.5 | 0.340 | 0.3557 | 0.5 |
| 33 | 3.75 | 24.4 | 0.346 | 0.3538 | 0.6 |
| 34 | 3.79 | 24.4 | 0.355 | 0.3362 | 0.6 |
| 35 | 3.84 | 24.4 | 0.356 | 0.3492 | 0.6 |
| 36 | 3.89 | 24.4 | 0.342 | 0.3438 | 0.6 |
| 37 | 3.94 | 24.4 | 0.406 | 0.3424 | 0.9 |
| 38 | 4.01 | 24.3 | 0.417 | 0.3566 | 0.8 |
| 39 | 4.07 | 24.3 | 0.367 | 0.3596 | 0.6 |
| 40 | 4.14 | 24.3 | 0.431 | 0.3722 | 0.8 |
| 41 | 4.22 | 24.2 | 0.467 | 0.3839 | 0.9 |
| 42 | 4.29 | 24.2 | 0.495 | 0.3887 | 1.0 |
| 43 | 4.36 | 24.2 | 0.416 | 0.4138 | 0.7 |
| 44 | 4.42 | 24.2 | 0.456 | 0.4245 | 0.7 |
| 45 | 4.49 | 24.1 | 0.433 | 0.4352 | 0.7 |
| 46 | 4.55 | 24.1 | 0.442 | 0.4588 | 0.6 |
| 47 | 4.62 | 24.1 | 0.383 | 0.4681 | 0.5 |
| 48 | 4.69 | 24.0 | 0.418 | 0.4777 | 0.6 |
| 49 | 4.75 | 24.0 | 0.490 | 0.4795 | 0.8 |
| 50 | 4.82 | 24.0 | 0.450 | 0.4922 | 0.6 |
| 51 | 4.89 | 23.9 | 0.478 | 0.4775 | 0.8 |
| 52 | 4.98 | 23.9 | 0.504 | 0.4871 | 0.8 |
| 53 | 5.05 | 23.9 | 0.520 | 0.4740 | 0.9 |
| 54 | 5.12 | 23.8 | 0.535 | 0.4566 | 1.0 |
| 55 | 5.20 | 23.8 | 0.509 | 0.4478 | 0.9 |
| 56 | 5.27 | 23.7 | 0.427 | 0.4682 | 0.6 |
| 57 | 5.33 | 23.7 | 0.404 | 0.4817 | 0.5 |
| 58 | 5.39 | 23.7 | 0.392 | 0.4788 | 0.5 |
| 59 | 5.45 | 23.6 | 0.439 | 0.4781 | 0.6 |
| 60 | 5.53 | 23.6 | 0.333 | 0.4858 | 0.4 |
| 61 | 5.60 | 23.6 | 0.380 | 0.4661 | 0.5 |
| 62 | 5.67 | 23.5 | 0.365 | 0.4491 | 0.4 |
| 63 | 5.75 | 23.5 | 0.399 | 0.4635 | 0.5 |
| 64 | 5.83 | 23.4 | 0.415 | 0.4676 | 0.6 |
| 65 | 5.90 | 23.4 | 0.502 | 0.4713 | 0.8 |
| 66 | 5.99 | 23.3 | 0.457 | 0.4929 | 0.7 |
| 67 | 6.06 | 23.3 | 0.466 | 0.4871 | 0.7 |
| 68 | 6.13 | 23.3 | 0.437 | 0.4813 | 0.6 |
| 69 | 6.22 | 23.2 | 0.452 | 0.4500 | 0.7 |
| 70 | 6.29 | 23.2 | 0.453 | 0.4537 | 0.7 |
| 71 | 6.37 | 23.1 | 0.571 | 0.4556 | 1.1 |
| 72 | 6.45 | 23.1 | 0.585 | 0.4622 | 1.1 |
| 73 | 6.53 | 23.0 | 0.514 | 0.4515 | 0.9 |
| 74 | 6.60 | 23.0 | 0.452 | 0.4645 | 0.7 |
| 75 | 6.68 | 22.9 | 0.494 | 0.4557 | 0.8 |
| 76 | 6.75 | 22.9 | 0.583 | 0.4530 | 1.1 |
| 77 | 6.83 | 22.8 | 0.516 | 0.4662 | 0.8 |
| 78 | 6.93 | 22.8 | 0.483 | 0.4551 | 0.8 |
| 79 | 7.02 | 22.7 | 0.445 | 0.4445 | 0.7 |
| 80 | 7.11 | 22.6 | 0.445 | 0.4559 | 0.6 |
| 81 | 7.21 | 22.6 | 0.574 | 0.4582 | 1.1 |
| 82 | 7.31 | 22.5 | 0.438 | 0.4641 | 0.6 |
| 83 | 7.40 | 22.4 | 0.438 | 0.4642 | 0.6 |
| 84 | 7.48 | 22.4 | 0.544 | 0.4741 | 0.9 |
| 85 | 7.57 | 22.3 | 0.593 | 0.4898 | 1.1 |
| 86 | 7.68 | 22.2 | 0.508 | 0.5192 | 0.8 |
| 87 | 7.80 | 22.2 | 0.618 | 0.4823 | 1.2 |
| 88 | 7.94 | 22.1 | 0.748 | 0.5186 | 1.7 |
| 89 | 8.07 | 22.0 | 0.603 | 0.5571 | 1.0 |
| 90 | 8.22 | 21.8 | 0.568 | 0.5467 | 0.8 |
| 91 | 8.36 | 21.7 | 0.644 | 0.5433 | 1.2 |
| 92 | 8.51 | 21.6 | 0.705 | 0.5336 | 1.3 |
| 93 | 8.65 | 21.5 | 0.632 | 0.5029 | 1.1 |
| 94 | 8.77 | 21.4 | 0.689 | 0.5110 | 1.3 |
| 95 | 8.86 | 21.4 | 0.614 | 0.4974 | 1.0 |
| 96 | 8.99 | 21.3 | 0.522 | 0.5235 | 0.7 |
| 97 | 9.15 | 21.1 | 0.740 | 0.5867 | 1.3 |
| 98 | 9.45 | 20.9 | 0.755 | 0.6438 | 1.4 |
| 99 | 9.70 | 20.7 | 1.256 | 0.7875 | 3.2 |
| 100 | 10.16 | 20.3 | 0.734 | 0.8433 | 0.9 |
| 101 | 10.74 | 19.8 | 0.963 | 0.7916 | 1.5 |
| 102 | 11.32 | 19.3 | 0.696 | 0.7696 | 1.0 |
| 103 | 11.73 | 18.9 | 1.117 | 0.7961 | 2.7 |
| 104 | 12.24 | 18.5 | 1.646 | 0.8441 | 3.8 |
| 105 | 12.45 | 18.3 | 1.628 | 0.7948 | 4.3 |
| 106 | 12.87 | 17.9 | 0.923 | 0.8248 | 1.3 |
| 107 | 13.11 | 17.7 | 0.977 | 0.7835 | 1.5 |
| 108 | 13.50 | 17.3 | 0.539 | 0.7649 | 0.6 |
| 109 | 13.91 | 16.9 | 1.118 | 0.7568 | 2.0 |
| 110 | 14.79 | 16.1 | 1.042 | 0.8195 | 1.4 |
| 111 | 15.11 | 15.8 | 0.783 | 0.7092 | 0.8 |
| 112 | 15.40 | 15.5 | 0.897 | 0.8087 | 1.0 |
| 113 | 15.57 | 15.4 | 0.588 | 0.7931 | 0.4 |
| 114 | 15.82 | 15.2 | 0.388 | 0.7184 | 0.2 |
| 115 | 16.13 | 14.9 | 0.714 | 0.4207 | 1.2 |
| 116 | 16.52 | 14.5 | 0.608 | 0.4471 | 0.9 |
| 117 | 16.78 | 14.3 | 0.580 | 0.4456 | 0.8 |
| 118 | 17.03 | 14.0 | 0.476 | 0.3362 | 0.6 |
| 119 | 17.25 | 13.8 | 0.512 | 0.2654 | 0.9 |
| 120 | 17.80 | 13.3 | 0.443 | 0.3068 | 0.5 |

The heat capacity comes to 2.69 MJ/(m³ K), and the last column to 0.225 W/(m K). The mean mode moves at 0.59 km/s and has a width of 0.45 THz, against a mean spacing between branches of 18.01/120 = 0.15 THz. Weighted by the particle conductivity, the median speed is 1.30 km/s, the median lifetime 0.53 ps and the median mean free path 0.55 nm.

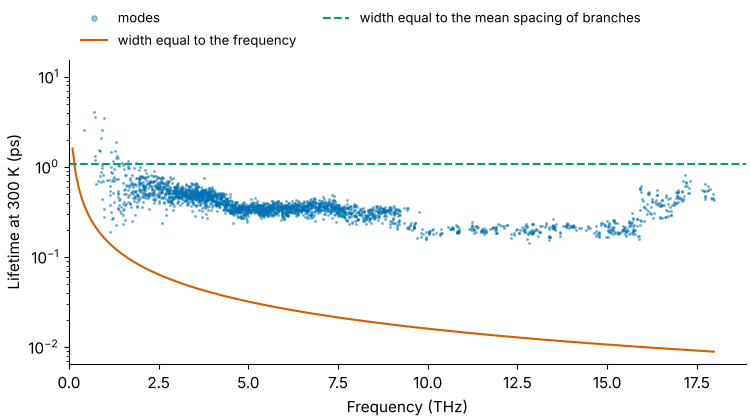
The lifetimes at 300 K of 2,500 modes of F1, picked at random from the mesh's distinct wave vectors. Modes below the dashed line overlap their neighbours, as do some above it where branches crowd. Below the solid line a mode would hardly oscillate, and none of those drawn lies there.

#### The conductivity

Conductivities are in W/(m K). x, y and z are the Cartesian axes in which the conventional cell's unit vectors are a = (1.000, −0.001, 0.003), b = (0.013, 1.000, −0.002), c = (0.030, 0.005, 1.000).

| T (K) | xx | yy | zz | yz | xz | xy | Mean as particles | Mean between branches | Mean in total | Width ÷ frequency, capped at 100%, mean by heat capacity |
| --- | --- | --- | --- | --- | --- | --- | --- | --- | --- | --- |
| 50 | 1.318 | 1.732 | 1.002 | 0.008 | −0.022 | 0.081 | 1.190 | 0.160 | 1.351 | 1.5% |
| 100 | 0.975 | 1.296 | 0.850 | 0.005 | −0.032 | 0.041 | 0.567 | 0.473 | 1.040 | 3.1% |
| 150 | 0.944 | 1.293 | 0.884 | 0.003 | −0.037 | 0.033 | 0.402 | 0.639 | 1.040 | 4.6% |
| 200 | 0.930 | 1.288 | 0.904 | 0.002 | −0.037 | 0.031 | 0.318 | 0.723 | 1.041 | 6.1% |
| 300 | 0.894 | 1.241 | 0.912 | 0.001 | −0.036 | 0.029 | 0.225 | 0.790 | 1.016 | 8.9% |
| 400 | 0.856 | 1.183 | 0.901 | 0.001 | −0.033 | 0.027 | 0.174 | 0.806 | 0.980 | 11.8% |
| 500 | 0.821 | 1.129 | 0.884 | 0.001 | −0.032 | 0.026 | 0.141 | 0.804 | 0.945 | 14.6% |
| 600 | 0.790 | 1.082 | 0.866 | 0.001 | −0.030 | 0.025 | 0.119 | 0.794 | 0.912 | 17.5% |
| 750 | 0.748 | 1.021 | 0.838 | 0.001 | −0.027 | 0.024 | 0.096 | 0.774 | 0.869 | 21.8% |
| 900 | 0.713 | 0.970 | 0.811 | 0.001 | −0.025 | 0.022 | 0.080 | 0.751 | 0.831 | 26.0% |

At 300 K the principal values are 0.865, 0.939 and 1.24, and the terms between branches give 78% of the mean. From 300 to 600 K the mean goes as T to the power −0.15, where particles with a classical heat capacity would give −1. The value at 50 K hangs on few modes, and is the least sure.

With the heat capacity C, the mean conductivity gives the diffusivity κ/C, which sets how fast a change of temperature spreads, and the effusivity √(κC), which sets how much heat a surface takes up.

| T (K) | κ (W/(m K)) | C (MJ/(m³ K)) | Diffusivity (mm²/s) | Effusivity (W √s/(m² K)) |
| --- | --- | --- | --- | --- |
| 100 | 1.04 | 1.60 | 0.649 | 1290 |
| 300 | 1.02 | 2.69 | 0.378 | 1650 |
| 600 | 0.912 | 2.93 | 0.312 | 1630 |

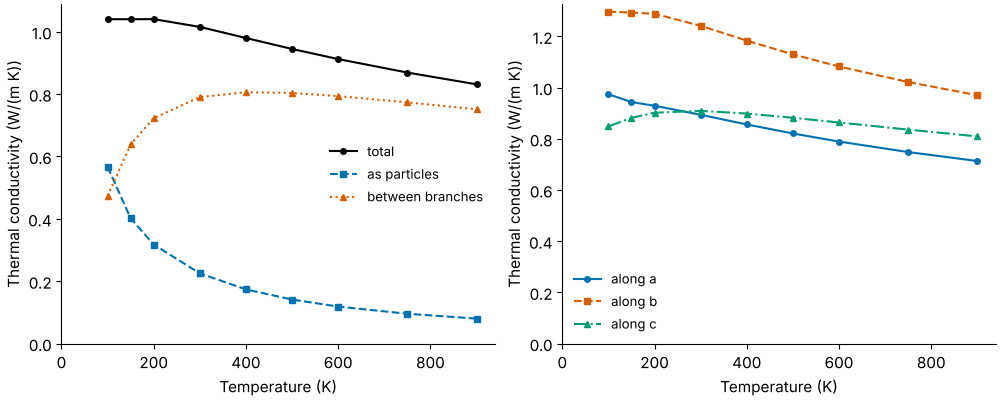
The lattice's thermal conductivity of F1, from the first run (on a mesh, with Lorentzian lines), as the mean over directions with its two parts (left), and in total along the conventional cell's axes (right).

#### Which phonons carry it

| Frequency (THz) | Particle conductivity at 300 K (mW/(m K)) |
| --- | --- |
| 0.00 to 0.90 | 37.9 |
| 0.90 to 1.80 | 47.0 |
| 1.80 to 2.70 | 38.3 |
| 2.70 to 3.60 | 16.2 |
| 3.60 to 4.50 | 10.4 |
| 4.50 to 5.40 | 9.1 |
| 5.40 to 6.30 | 6.9 |
| 6.30 to 7.20 | 9.2 |
| 7.20 to 8.10 | 8.2 |
| 8.10 to 9.00 | 7.6 |
| 9.00 to 9.90 | 5.3 |
| 9.90 to 10.80 | 2.6 |
| 10.80 to 11.70 | 2.0 |
| 11.70 to 12.60 | 8.8 |
| 12.60 to 13.50 | 4.7 |
| 13.50 to 14.40 | 2.3 |
| 14.40 to 15.30 | 2.4 |
| 15.30 to 16.20 | 2.1 |
| 16.20 to 17.10 | 2.5 |
| 17.10 to 18.01 | 1.6 |

| Mean free path up to (nm) | Share of the particle conductivity |
| --- | --- |
| 0.12 | 2.4% |
| 0.24 | 17.2% |
| 0.48 | 43.9% |
| 0.96 | 64.7% |
| 1.9 | 76.0% |
| 3.9 | 84.0% |
| 7.7 | 88.7% |
| 15 | 96.2% |

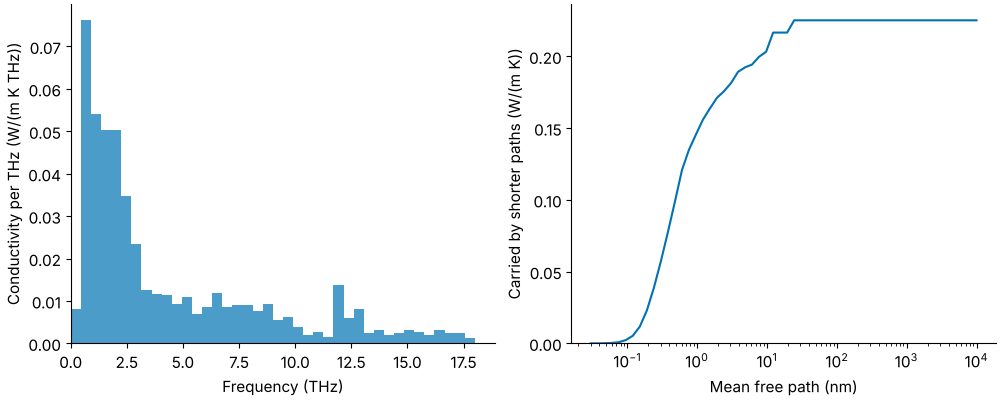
Which phonons of F1 carry the particle part of the conductivity at 300 K, by frequency (left) and accumulated over mean free path (right). Half of it comes from under 2.4 THz, and half from paths shorter than 0.55 nm.

Walls a distance L apart add a rate of about v/L to each mode. This is the mean conductivity with them, taking the terms between branches as unchanged, beside that of an isotopically pure crystal.

| T (K) | Large crystal | L = 10 nm | L = 30 nm | L = 100 nm | L = 1,000 nm | No isotopes |
| --- | --- | --- | --- | --- | --- | --- |
| 100 | 1.04 | 0.844 | 0.929 | 0.991 | 1.03 | 1.04 |
| 300 | 1.02 | 0.985 | 1.00 | 1.01 | 1.02 | 1.02 |
| 600 | 0.912 | 0.903 | 0.909 | 0.911 | 0.912 | 0.913 |

#### Convergence

At 300 K, as means over directions in W/(m K):

| Run | Wave vectors | Range of the constants (Å) | As particles | Between branches | Total |
| --- | --- | --- | --- | --- | --- |
| Main | 105 | 5.31 | 0.225 | 0.790 | 1.016 |
| Coarser mesh | 40 | 5.31 | 0.195 | 0.802 | 0.997 |
| Coarser mesh and shorter range | 40 | 4.36 | 0.191 | 0.801 | 0.993 |

The runs' differences give an error bar on the mean at 300 K. Where the finer mesh gives more, what a mesh misses is taken to go as its spacing.

| Source | Arithmetic | Change (W/(m K)) |
| --- | --- | --- |
| Mesh, carried on to an endless one | (1.016 − 0.997)/(∛(105/40) − 1) | 0.050 |
| Range of the constants | 0.993 − 0.997 | −0.004 |

The root of the sum of their squares is 0.050 W/(m K).

A finite mesh misses the longest sound waves, and relaxation times treat collisions that keep the crystal momentum as if they resisted the flow. Both tend to make the value too low, and leaving out four-phonon scattering and defects makes it too high.

### The polymorph's values

At 300 K the mean is 1.02 ± 0.05 W/(m K). That bar is the mean's alone, and covers the mesh and the range of the third-order constants, but those constants weren't tested against DFT for F1. It doesn't cover the harmonic supercell's size, four-phonon scattering, the shift of frequencies with temperature or defects, which may matter more.

At 300 K F1 conducts 0.894, 1.24 and 0.909 W/(m K) along its conventional axes a, b and c. Half of its particle part comes from mean free paths under 0.55 nm, and grains of 30 nm would bring the mean down to 1.00 W/(m K).

In F1 the modes' widths at 300 K average 9% of their frequencies, counting none as over 100%, and modes wider than their frequency hold 0.0% of the heat capacity. The theory takes the widths to be small, so the value is far rougher than its bar. The potential has no spins, so magnetic order, its heat capacity and its coupling to the lattice are left out. In F1 56% of the rms force at 600 K isn't harmonic, so its values at that temperature and above are rough. For K in F1 50% of the rms force isn't harmonic at 300 K, so that element's motion is rough from there. No separate long-range electric term is added to the phonons, so the splitting of longitudinal from transverse optical modes is missing at Γ and rough near it. The values are for a perfect crystal, and assume that the phase survives at each temperature.

The mesh misses the longest sound waves, which its part of the bar doesn't cover. In other structures that left the conductivity too low as a rule, most of all when cold. The Lorentzian lines also overstate the terms between branches, by up to 3% of the mean at 300 K in a rough test with damped oscillators, and by more when hot.



Further known sources of error: the mesh of k-points or wave vectors.

## Powder patterns and thermal motion of polymorph F1

DFT here is VASP in r²SCAN+rVV10.

The phonons here are calculated in the learned interatomic potential that was used for the structure search.

A powder pattern is how a laboratory would recognise the phase. The lines' places follow from the cell by Bragg's law, λ = 2d sin θ, and their strengths from the structure factor F = Σ f·exp(−2π² g·U·g)·exp(2πi g·r), summed over the atoms. Here g is the reciprocal vector of length 1/d, r an atom's place, U its tensor of mean square displacements, and f its scattering strength. For X-rays f starts at the atomic number and falls with sin θ/λ, and for neutrons it's a fixed length, which doesn't grow with the atomic number. Both come from standard tables for neutral, natural atoms. The wavelength is set to λ = 1.5406 Å (copper Kα₁) throughout.

Polymorph F1's values are those of ordering F2-14 (P1, 40 atoms) alone. It stands for 100% of the weight at 300 K, which is its own and that of any other orderings that weren't calculated and are assigned to it. It is periodic, so disorder among the sites isn't included.

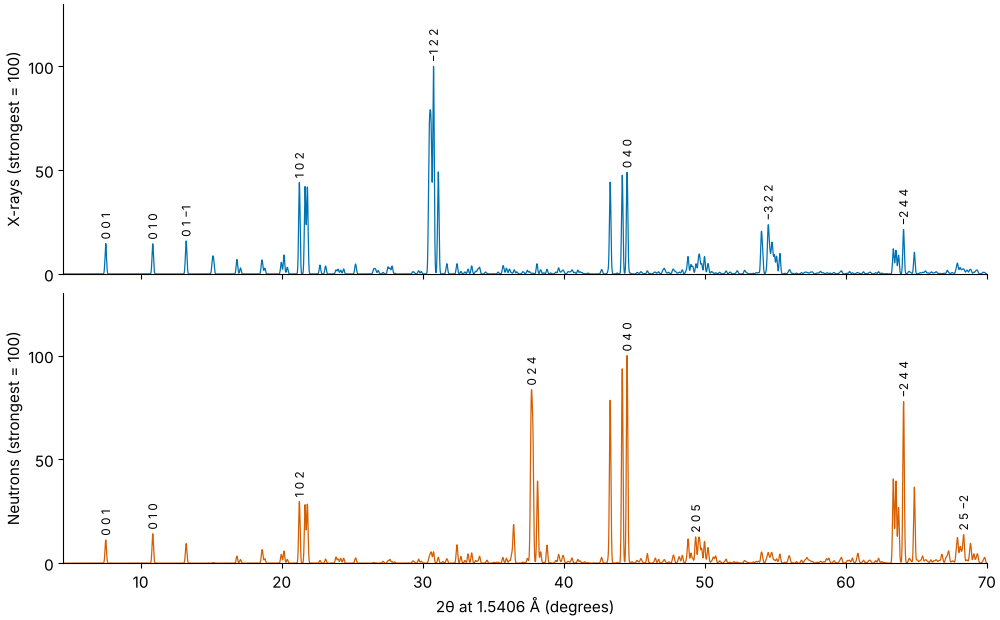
The calculated powder pattern of F1, for X-rays (top) and neutrons (bottom). Lines are given a full width of 0.12°, and some strong peaks are labelled, in the conventional cell of F1, by the reflection that adds the most at their top.

### Polymorph F1

DFT's static cell, in P1, has a = 5.790, b = 8.036 and c = 11.716 Å, with α = 89.6°, β = 88.5° and γ = 89.1°. The thermal strain comes from the learned potential's phonons in twelve strained cells. To first order it is the elastic compliance times Σ E·γ/V, where E is a mode's energy with its zero-point part, γ its Grüneisen tensor and V the volume. At 300 K that gives 0.80%, 1.27% and 0.16% along a, b and c. The cell then has a = 5.837, b = 8.139 and c = 11.734 Å, with α = 89.9°, β = 88.9° and γ = 90.7°, which is 2.3% larger in volume. The fractional coordinates are left as DFT's.

#### Thermal motion

An atom of mass m has U = Σ E·e·e*/(m·ω²), averaged over the mesh's wave vectors and summed over the branches, where E is a mode's energy with its zero-point part and e the atom's part of its eigenvector. These come from the learned potential's harmonic phonons, on a mesh of 10×8×6. A finite mesh misses a little of the longest waves' motion. At 300 K the distinct sites have the following, in Å², with B = 8π²U for the mean.

| Element and Wyckoff letter | x | y | z | Least U | Middle | Greatest | Mean U | B |
| --- | --- | --- | --- | --- | --- | --- | --- | --- |
| F a | 0.2387 | 0.4889 | 0.1257 | 0.0074 | 0.0183 | 0.0205 | 0.0154 | 1.22 |
| F a | 0.8428 | 0.0184 | 0.6382 | 0.0076 | 0.0349 | 0.0464 | 0.0297 | 2.34 |
| F a | 0.7494 | 0.4993 | 0.6205 | 0.0091 | 0.0188 | 0.0258 | 0.0179 | 1.41 |
| F a | 0.9684 | 0.2531 | 0.2574 | 0.0111 | 0.0227 | 0.0256 | 0.0198 | 1.56 |
| F a | 0.2605 | 0.4678 | 0.6183 | 0.0066 | 0.0265 | 0.0356 | 0.0229 | 1.81 |
| F a | 0.7581 | 0.0110 | 0.1182 | 0.0068 | 0.0210 | 0.0233 | 0.0170 | 1.35 |
| F a | 0.7355 | 0.4888 | 0.1270 | 0.0077 | 0.0213 | 0.0232 | 0.0174 | 1.38 |
| F a | 0.3349 | 0.0250 | 0.6476 | 0.0124 | 0.0205 | 0.0293 | 0.0207 | 1.64 |
| F a | 0.2572 | 0.0099 | 0.1239 | 0.0090 | 0.0212 | 0.0214 | 0.0172 | 1.36 |
| F a | 0.5449 | 0.2453 | 0.4826 | 0.0082 | 0.0370 | 0.0559 | 0.0337 | 2.66 |
| F a | 0.0359 | 0.7555 | 0.7403 | 0.0084 | 0.0278 | 0.0343 | 0.0235 | 1.85 |
| F a | 0.5008 | 0.7476 | 0.0119 | 0.0071 | 0.0207 | 0.0260 | 0.0179 | 1.42 |
| F a | 0.4573 | 0.7522 | 0.5149 | 0.0082 | 0.0396 | 0.0601 | 0.0360 | 2.84 |
| F a | 0.9814 | 0.7439 | 0.2336 | 0.0103 | 0.0227 | 0.0285 | 0.0205 | 1.62 |
| F a | 0.4964 | 0.2512 | 0.9933 | 0.0072 | 0.0204 | 0.0260 | 0.0179 | 1.41 |
| F a | 0.0238 | 0.2471 | 0.7752 | 0.0080 | 0.0255 | 0.0375 | 0.0237 | 1.87 |
| F a | 0.2416 | 0.9843 | 0.8846 | 0.0070 | 0.0221 | 0.0284 | 0.0192 | 1.52 |
| F a | 0.7551 | 0.5107 | 0.8787 | 0.0071 | 0.0196 | 0.0213 | 0.0160 | 1.26 |
| F a | 0.1589 | 0.9877 | 0.3620 | 0.0073 | 0.0292 | 0.0337 | 0.0234 | 1.85 |
| F a | 0.7423 | 0.5256 | 0.3770 | 0.0067 | 0.0245 | 0.0319 | 0.0211 | 1.66 |
| F a | 0.7374 | 0.9870 | 0.8796 | 0.0082 | 0.0211 | 0.0227 | 0.0173 | 1.37 |
| F a | 0.2659 | 0.5132 | 0.8774 | 0.0074 | 0.0235 | 0.0257 | 0.0189 | 1.49 |
| F a | 0.6697 | 0.9737 | 0.3505 | 0.0132 | 0.0196 | 0.0286 | 0.0205 | 1.62 |
| F a | 0.2458 | 0.4995 | 0.3760 | 0.0113 | 0.0166 | 0.0233 | 0.0171 | 1.35 |
| K a | 0.4766 | 0.2440 | 0.2438 | 0.0151 | 0.0163 | 0.0226 | 0.0180 | 1.42 |
| K a | 0.0128 | 0.2455 | 0.4954 | 0.0171 | 0.0187 | 0.0238 | 0.0199 | 1.57 |
| K a | 0.5224 | 0.7581 | 0.7573 | 0.0151 | 0.0180 | 0.0228 | 0.0187 | 1.47 |
| K a | 0.9947 | 0.7487 | 0.0019 | 0.0147 | 0.0166 | 0.0173 | 0.0162 | 1.28 |
| K a | 0.9869 | 0.7550 | 0.4988 | 0.0177 | 0.0201 | 0.0259 | 0.0212 | 1.68 |
| K a | 0.4638 | 0.7425 | 0.2422 | 0.0142 | 0.0171 | 0.0222 | 0.0178 | 1.41 |
| K a | 0.0028 | 0.2502 | 0.0048 | 0.0149 | 0.0163 | 0.0176 | 0.0162 | 1.28 |
| K a | 0.5357 | 0.2528 | 0.7607 | 0.0144 | 0.0182 | 0.0235 | 0.0187 | 1.48 |
| Mn a | 0.0142 | 0.5005 | 0.7506 | 0.0063 | 0.0074 | 0.0078 | 0.0072 | 0.57 |
| Co a | 0.4983 | 0.9990 | 0.0018 | 0.0064 | 0.0066 | 0.0071 | 0.0067 | 0.53 |
| Co a | 0.5002 | 0.4986 | 0.4976 | 0.0058 | 0.0075 | 0.0086 | 0.0073 | 0.58 |
| Cu a | 0.9685 | 0.9975 | 0.2399 | 0.0062 | 0.0080 | 0.0091 | 0.0078 | 0.62 |
| Cu a | 0.0319 | 0.0021 | 0.7616 | 0.0066 | 0.0073 | 0.0098 | 0.0079 | 0.62 |
| Zn a | 0.9846 | 0.4988 | 0.2491 | 0.0064 | 0.0084 | 0.0090 | 0.0080 | 0.63 |
| Zn a | 0.4988 | 0.4996 | 0.0025 | 0.0066 | 0.0069 | 0.0070 | 0.0068 | 0.54 |
| Pt a | 0.5021 | 0.9989 | 0.4993 | 0.0070 | 0.0075 | 0.0132 | 0.0092 | 0.73 |

| T (K) | Mean U of F | Mean U of K | Mean U of Mn | Mean U of Co | Mean U of Cu | Mean U of Zn | Mean U of Pt |
| --- | --- | --- | --- | --- | --- | --- | --- |
| 0 | 0.0051 | 0.0039 | 0.0018 | 0.0017 | 0.0017 | 0.0017 | 0.0011 |
| 100 | 0.0085 | 0.0070 | 0.0029 | 0.0028 | 0.0031 | 0.0029 | 0.0032 |
| 200 | 0.0146 | 0.0125 | 0.0050 | 0.0048 | 0.0054 | 0.0051 | 0.0062 |
| 300 | 0.0210 | 0.0183 | 0.0072 | 0.0070 | 0.0078 | 0.0074 | 0.0092 |
| 400 | 0.0276 | 0.0243 | 0.0094 | 0.0092 | 0.0103 | 0.0097 | 0.0122 |
| 600 | 0.0410 | 0.0362 | 0.0140 | 0.0136 | 0.0154 | 0.0145 | 0.0183 |
| 900 | 0.0612 | 0.0541 | 0.0209 | 0.0204 | 0.0230 | 0.0216 | 0.0274 |

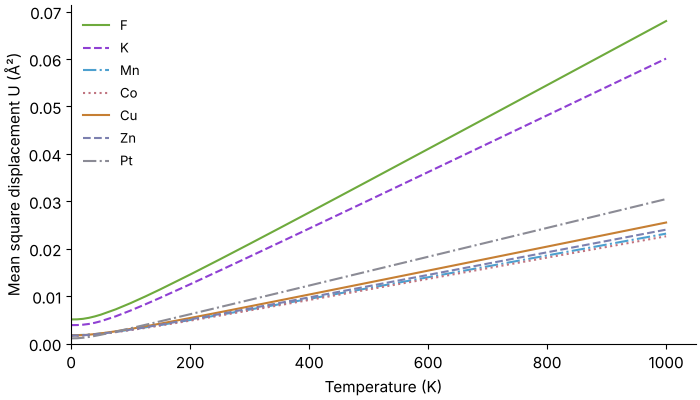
The harmonic mean square displacement along one direction in F1, averaged over directions and over each element's atoms. What remains at 0 K is zero-point motion.

#### The strongest X-ray line, worked through

For 2 0 0, d = 2.9178 Å, so 2θ = 30.61° and sin θ/λ = 0.1714 per Å. Each element's sum is over its atoms in the calculated cell of 40, and holds their phases and thermal factors.

| Element | f (electrons) | Sum, real part | Imaginary part |
| --- | --- | --- | --- |
| F | 7.20 | −6.312 | 0.213 |
| K | 14.60 | 7.359 | −0.049 |
| Mn | 20.00 | 0.968 | 0.175 |
| Co | 22.11 | 1.967 | −0.019 |
| Cu | 24.58 | 1.809 | 0.004 |
| Zn | 25.32 | 1.947 | −0.203 |
| Pt | 68.61 | 0.981 | 0.025 |

Adding f times each sum gives |F| = 285.9 electrons. The line's strength is |F|² times the number of equivalent reflections, 2, times the Lorentz and polarisation factor (1 + cos²2θ)/(sin²θ·cos θ) = 25.9. Neutrons have the same form without the factor 1 + cos²2θ.

#### Lines

From 2θ = 3.1° to 70°, 245 distinct reflections reach 1% of the strongest for X-rays or for neutrons. These are the 150 strongest. Reflections that overlap are listed apart.

| h k l | d (Å) | 2θ (°) | Equivalents | X-ray F (electrons) | X-ray strength (strongest = 100) | Neutron F (fm) | Neutron strength (strongest = 100) |
| --- | --- | --- | --- | --- | --- | --- | --- |
| 0 0 1 | 11.7324 | 7.53 | 2 | 36.0 | 28.2 | 10.9 | 11.4 |
| 0 1 0 | 8.1383 | 10.86 | 2 | 51.9 | 28.0 | 17.7 | 14.5 |
| 0 1 1 | 6.6942 | 13.22 | 2 | 46.8 | 15.3 | 12.3 | 4.8 |
| 0 1 −1 | 6.6799 | 13.24 | 2 | 48.6 | 16.5 | 13.0 | 5.3 |
| 0 0 2 | 5.8662 | 15.09 | 2 | 44.4 | 10.5 | 0.9 | 0.0 |
| 1 0 0 | 5.8357 | 15.17 | 2 | 47.9 | 12.1 | 3.4 | 0.3 |
| 1 0 1 | 5.2643 | 16.83 | 2 | 56.2 | 13.5 | 13.3 | 3.5 |
| 1 0 −1 | 5.1866 | 17.08 | 2 | 36.7 | 5.6 | 9.6 | 1.8 |
| 1 −1 0 | 4.7713 | 18.58 | 2 | 41.5 | 6.0 | 9.6 | 1.5 |
| 0 1 2 | 4.7640 | 18.61 | 2 | 36.7 | 4.7 | 14.1 | 3.2 |
| 0 1 −2 | 4.7536 | 18.65 | 2 | 35.7 | 4.4 | 13.6 | 2.9 |
| 1 1 0 | 4.7141 | 18.81 | 2 | 39.7 | 5.4 | 11.7 | 2.1 |
| 1 −1 1 | 4.4414 | 19.98 | 2 | 59.6 | 10.7 | 17.6 | 4.3 |
| 1 1 1 | 4.3992 | 20.17 | 2 | 60.6 | 10.8 | 16.4 | 3.7 |
| −1 1 1 | 4.3985 | 20.17 | 2 | 47.8 | 6.7 | 12.8 | 2.3 |
| 1 1 −1 | 4.3496 | 20.40 | 2 | 46.3 | 6.2 | 11.8 | 1.9 |
| 1 0 2 | 4.1763 | 21.26 | 2 | 179.4 | 85.0 | 49.5 | 30.3 |
| 1 0 −2 | 4.0992 | 21.66 | 2 | 178.1 | 80.6 | 49.0 | 28.6 |
| 0 2 0 | 4.0692 | 21.82 | 2 | 179.1 | 80.2 | 49.6 | 28.9 |
| 0 0 3 | 3.9108 | 22.72 | 2 | 59.7 | 8.2 | 11.0 | 1.3 |
| 0 2 1 | 3.8472 | 23.10 | 2 | 43.0 | 4.1 | 10.0 | 1.1 |
| 0 2 −1 | 3.8418 | 23.13 | 2 | 40.3 | 3.6 | 10.0 | 1.0 |
| 1 −1 2 | 3.7270 | 23.86 | 2 | 42.1 | 3.7 | 17.5 | 3.0 |
| 1 1 2 | 3.7044 | 24.00 | 2 | 46.3 | 4.4 | 14.3 | 2.0 |
| −1 1 2 | 3.6766 | 24.19 | 2 | 41.9 | 3.5 | 15.8 | 2.4 |
| 1 1 −2 | 3.6456 | 24.40 | 2 | 48.5 | 4.7 | 16.0 | 2.4 |
| 0 1 3 | 3.5281 | 25.22 | 2 | 54.8 | 5.6 | 12.6 | 1.4 |
| 0 1 −3 | 3.5218 | 25.27 | 2 | 49.9 | 4.6 | 12.6 | 1.4 |
| 1 −2 0 | 3.3579 | 26.52 | 2 | 49.8 | 4.1 | 6.6 | 0.4 |
| 0 2 2 | 3.3471 | 26.61 | 2 | 38.9 | 2.5 | 1.0 | 0.0 |
| 0 2 −2 | 3.3399 | 26.67 | 2 | 43.4 | 3.1 | 2.4 | 0.0 |
| 1 2 0 | 3.3181 | 26.85 | 2 | 44.7 | 3.2 | 2.0 | 0.0 |
| 1 −2 1 | 3.2359 | 27.54 | 2 | 64.4 | 6.4 | 12.2 | 1.1 |
| 1 0 −3 | 3.2211 | 27.67 | 2 | 45.4 | 3.1 | 10.2 | 0.8 |
| −1 2 1 | 3.2208 | 27.67 | 2 | 37.5 | 2.1 | 11.9 | 1.1 |
| 1 2 1 | 3.2033 | 27.83 | 2 | 69.8 | 7.3 | 10.0 | 0.7 |
| −1 1 3 | 3.0042 | 29.71 | 2 | 48.4 | 3.1 | 17.2 | 1.9 |
| 1 1 −3 | 2.9859 | 29.90 | 2 | 41.7 | 2.2 | 12.2 | 1.0 |
| 0 0 4 | 2.9331 | 30.45 | 2 | 279.4 | 96.6 | 18.9 | 2.2 |
| 1 −2 2 | 2.9254 | 30.53 | 2 | 281.9 | 97.8 | 21.1 | 2.8 |
| 2 0 0 | 2.9178 | 30.61 | 2 | 285.9 | 100.0 | 27.1 | 4.5 |
| 1 2 2 | 2.9036 | 30.77 | 2 | 276.1 | 92.3 | 18.6 | 2.1 |
| −1 2 2 | 2.9032 | 30.77 | 2 | 286.8 | 99.5 | 23.8 | 3.4 |
| 1 2 −2 | 2.8728 | 31.11 | 2 | 283.0 | 94.7 | 22.1 | 2.9 |
| 2 0 −1 | 2.8193 | 31.71 | 2 | 78.5 | 7.0 | 13.7 | 1.1 |
| 0 1 4 | 2.7614 | 32.40 | 2 | 45.9 | 2.3 | 18.8 | 2.0 |
| 2 −1 0 | 2.7578 | 32.44 | 2 | 69.5 | 5.2 | 31.4 | 5.4 |
| 0 1 −4 | 2.7573 | 32.44 | 2 | 49.5 | 2.6 | 20.1 | 2.2 |
| 2 1 0 | 2.7356 | 32.71 | 2 | 47.0 | 2.3 | 24.5 | 3.3 |
| 2 −1 1 | 2.6948 | 33.22 | 2 | 65.8 | 4.4 | 29.3 | 4.5 |
| 2 1 1 | 2.6749 | 33.47 | 2 | 55.9 | 3.2 | 22.3 | 2.6 |
| −2 1 1 | 2.6746 | 33.48 | 2 | 65.5 | 4.3 | 21.7 | 2.4 |
| 2 1 −1 | 2.6534 | 33.75 | 2 | 49.1 | 2.4 | 15.8 | 1.3 |
| 2 0 2 | 2.6321 | 34.03 | 2 | 78.5 | 6.0 | 25.9 | 3.4 |
| 1 2 −3 | 2.5147 | 35.68 | 2 | 55.2 | 2.7 | 12.6 | 0.7 |
| 2 −1 2 | 2.5121 | 35.71 | 2 | 65.8 | 3.8 | 11.6 | 0.6 |
| 2 1 2 | 2.4968 | 35.94 | 2 | 78.6 | 5.3 | 23.0 | 2.4 |
| −1 1 4 | 2.4834 | 36.14 | 2 | 64.7 | 3.6 | 15.8 | 1.1 |
| 1 1 −4 | 2.4723 | 36.31 | 2 | 23.0 | 0.4 | 21.9 | 2.2 |
| 0 3 2 | 2.4644 | 36.43 | 2 | 4.2 | 0.0 | 43.6 | 8.5 |
| 2 1 −2 | 2.4621 | 36.46 | 2 | 11.0 | 0.1 | 49.2 | 10.8 |
| 0 3 −2 | 2.4601 | 36.49 | 2 | 66.6 | 3.7 | 15.9 | 1.1 |
| 1 3 1 | 2.4012 | 37.42 | 2 | 65.7 | 3.4 | 23.5 | 2.3 |
| 2 −2 0 | 2.3856 | 37.68 | 2 | 19.9 | 0.3 | 105.7 | 46.8 |
| 0 2 4 | 2.3820 | 37.74 | 2 | 21.8 | 0.4 | 107.4 | 48.2 |
| 0 2 −4 | 2.3768 | 37.82 | 2 | 28.6 | 0.6 | 112.7 | 52.9 |
| 2 0 3 | 2.3598 | 38.10 | 2 | 111.5 | 9.4 | 32.0 | 4.2 |
| 2 2 0 | 2.3571 | 38.15 | 2 | 7.2 | 0.0 | 95.8 | 37.6 |
| 2 −2 1 | 2.3442 | 38.37 | 2 | 69.2 | 3.6 | 35.8 | 5.2 |
| 2 2 1 | 2.3182 | 38.81 | 2 | 75.4 | 4.1 | 39.5 | 6.2 |
| 2 0 −3 | 2.3180 | 38.82 | 2 | 15.3 | 0.2 | 25.9 | 2.7 |
| 2 −1 3 | 2.2719 | 39.64 | 2 | 77.2 | 4.1 | 29.3 | 3.3 |
| 0 1 5 | 2.2560 | 39.93 | 2 | 56.7 | 2.2 | 26.2 | 2.6 |
| 2 −2 2 | 2.2207 | 40.59 | 2 | 64.3 | 2.7 | 22.9 | 1.9 |
| 1 −1 5 | 2.1173 | 42.67 | 2 | 68.6 | 2.8 | 26.3 | 2.3 |
| 2 0 4 | 2.0882 | 43.29 | 2 | 381.8 | 83.3 | 155.9 | 79.4 |
| 2 0 −4 | 2.0496 | 44.15 | 2 | 406.2 | 90.2 | 173.7 | 95.4 |
| 0 4 0 | 2.0346 | 44.49 | 2 | 412.8 | 91.6 | 179.1 | 100.0 |
| 2 3 0 | 1.9743 | 45.93 | 2 | 65.6 | 2.1 | 38.0 | 4.3 |
| 2 3 1 | 1.9515 | 46.50 | 2 | 56.7 | 1.6 | 29.2 | 2.5 |
| 1 −2 5 | 1.9314 | 47.01 | 2 | 70.7 | 2.4 | 12.3 | 0.4 |
| 1 2 5 | 1.9272 | 47.12 | 2 | 86.5 | 3.5 | 21.1 | 1.3 |
| 0 1 6 | 1.9023 | 47.77 | 2 | 76.1 | 2.7 | 29.7 | 2.4 |
| 2 3 2 | 1.8793 | 48.40 | 2 | 76.1 | 2.6 | 30.0 | 2.4 |
| 1 0 6 | 1.8646 | 48.80 | 2 | 141.0 | 8.7 | 45.6 | 5.5 |
| 2 −2 4 | 1.8635 | 48.83 | 2 | 135.1 | 7.9 | 39.6 | 4.2 |
| 2 3 −2 | 1.8631 | 48.84 | 2 | 11.7 | 0.1 | 32.8 | 2.9 |
| 3 0 2 | 1.8567 | 49.02 | 2 | 137.7 | 8.2 | 41.7 | 4.6 |
| 2 2 4 | 1.8522 | 49.15 | 2 | 125.9 | 6.8 | 29.4 | 2.3 |
| 2 0 5 | 1.8454 | 49.34 | 2 | 68.5 | 2.0 | 60.7 | 9.6 |
| 1 0 −6 | 1.8438 | 49.39 | 2 | 137.5 | 8.0 | 42.0 | 4.6 |
| −2 2 4 | 1.8383 | 49.55 | 2 | 150.1 | 9.5 | 54.2 | 7.6 |
| 3 0 −2 | 1.8362 | 49.61 | 2 | 141.2 | 8.4 | 45.3 | 5.3 |
| 1 −4 2 | 1.8345 | 49.66 | 2 | 143.5 | 8.6 | 47.8 | 5.9 |
| −1 4 2 | 1.8301 | 49.78 | 2 | 148.7 | 9.2 | 52.3 | 7.0 |
| 1 4 2 | 1.8237 | 49.97 | 2 | 141.4 | 8.3 | 44.7 | 5.1 |
| 2 2 −4 | 1.8228 | 50.00 | 2 | 143.4 | 8.5 | 48.1 | 5.9 |
| 1 4 −2 | 1.8148 | 50.23 | 2 | 146.4 | 8.7 | 50.7 | 6.5 |
| 2 −1 5 | 1.8022 | 50.61 | 2 | 10.4 | 0.0 | 30.5 | 2.3 |
| 2 1 5 | 1.7973 | 50.76 | 2 | 7.4 | 0.0 | 29.7 | 2.2 |
| 3 −2 1 | 1.7483 | 52.29 | 2 | 80.0 | 2.4 | 12.2 | 0.4 |
| 3 2 1 | 1.7318 | 52.82 | 2 | 92.3 | 3.1 | 19.2 | 0.9 |
| 3 −2 2 | 1.6965 | 54.01 | 2 | 215.0 | 16.0 | 24.7 | 1.4 |
| 1 −2 6 | 1.6963 | 54.01 | 2 | 223.4 | 17.3 | 28.9 | 1.9 |
| 1 2 6 | 1.6939 | 54.10 | 2 | 223.5 | 17.2 | 31.5 | 2.2 |
| −1 2 6 | 1.6833 | 54.47 | 2 | 227.3 | 17.5 | 28.5 | 1.8 |
| 3 2 2 | 1.6819 | 54.51 | 2 | 210.4 | 15.0 | 24.2 | 1.3 |
| −3 2 2 | 1.6817 | 54.52 | 2 | 226.4 | 17.4 | 32.0 | 2.3 |
| 2 −4 0 | 1.6790 | 54.62 | 2 | 226.2 | 17.3 | 27.8 | 1.7 |
| 1 2 −6 | 1.6755 | 54.74 | 2 | 230.6 | 17.9 | 32.8 | 2.4 |
| 0 4 4 | 1.6736 | 54.81 | 2 | 230.6 | 17.8 | 33.3 | 2.4 |
| 0 4 −4 | 1.6700 | 54.94 | 2 | 225.4 | 16.9 | 26.2 | 1.5 |
| 3 2 −2 | 1.6657 | 55.09 | 2 | 221.1 | 16.2 | 30.4 | 2.0 |
| 2 4 0 | 1.6590 | 55.33 | 2 | 234.8 | 18.1 | 43.5 | 4.1 |
| 2 −1 6 | 1.6080 | 57.25 | 2 | 17.4 | 0.1 | 33.7 | 2.3 |
| 0 5 2 | 1.5693 | 58.79 | 2 | 13.0 | 0.0 | 34.2 | 2.3 |
| 0 0 8 | 1.4666 | 63.37 | 2 | 299.0 | 21.6 | 150.7 | 40.0 |
| 2 0 7 | 1.4652 | 63.44 | 2 | 94.3 | 2.1 | 33.1 | 1.9 |
| 2 −4 4 | 1.4627 | 63.56 | 2 | 298.2 | 21.4 | 150.6 | 39.8 |
| 4 0 0 | 1.4589 | 63.74 | 2 | 267.6 | 17.1 | 123.7 | 26.7 |
| 2 4 4 | 1.4518 | 64.09 | 2 | 275.0 | 17.8 | 129.1 | 28.9 |
| −2 4 4 | 1.4516 | 64.10 | 2 | 309.2 | 22.5 | 158.9 | 43.8 |
| 4 0 1 | 1.4511 | 64.13 | 2 | 68.9 | 1.1 | 69.0 | 8.2 |
| 2 4 −4 | 1.4364 | 64.86 | 2 | 296.1 | 20.1 | 148.2 | 37.4 |
| 2 3 6 | 1.3993 | 66.80 | 2 | 9.1 | 0.0 | 46.0 | 3.5 |
| 1 1 −8 | 1.3939 | 67.09 | 2 | 10.2 | 0.0 | 37.5 | 2.3 |
| 3 0 6 | 1.3921 | 67.19 | 2 | 106.8 | 2.4 | 29.6 | 1.4 |
| −2 3 6 | 1.3903 | 67.29 | 2 | 4.4 | 0.0 | 40.1 | 2.6 |
| 0 2 8 | 1.3807 | 67.82 | 2 | 119.9 | 3.0 | 46.0 | 3.4 |
| 2 3 −6 | 1.3795 | 67.89 | 2 | 67.2 | 0.9 | 42.0 | 2.8 |
| 3 −4 2 | 1.3793 | 67.90 | 2 | 116.3 | 2.8 | 41.4 | 2.7 |
| 4 −2 0 | 1.3789 | 67.92 | 2 | 110.6 | 2.5 | 33.9 | 1.8 |
| 0 2 −8 | 1.3787 | 67.94 | 2 | 123.7 | 3.2 | 53.1 | 4.5 |
| 1 −4 6 | 1.3759 | 68.09 | 2 | 116.7 | 2.8 | 43.3 | 3.0 |
| 4 0 3 | 1.3753 | 68.12 | 2 | 110.6 | 2.5 | 47.6 | 3.6 |
| 1 4 6 | 1.3733 | 68.23 | 2 | 123.7 | 3.2 | 50.0 | 4.0 |
| −3 4 2 | 1.3718 | 68.32 | 2 | 117.5 | 2.8 | 41.7 | 2.8 |
| 2 −4 5 | 1.3712 | 68.36 | 2 | 39.4 | 0.3 | 50.8 | 4.1 |
| 2 5 −2 | 1.3710 | 68.37 | 2 | 8.1 | 0.0 | 60.8 | 5.9 |
| −1 4 6 | 1.3704 | 68.40 | 2 | 112.7 | 2.6 | 34.7 | 1.9 |
| 4 2 0 | 1.3678 | 68.55 | 2 | 104.4 | 2.2 | 25.8 | 1.0 |
| 3 0 −6 | 1.3664 | 68.63 | 2 | 103.3 | 2.2 | 23.9 | 0.9 |
| 3 4 2 | 1.3637 | 68.78 | 2 | 119.4 | 2.9 | 44.7 | 3.1 |
| 2 4 5 | 1.3627 | 68.84 | 2 | 51.6 | 0.5 | 57.6 | 5.2 |
| 1 4 −6 | 1.3620 | 68.88 | 2 | 116.5 | 2.7 | 42.6 | 2.8 |
| 4 −1 3 | 1.3586 | 69.08 | 2 | 82.3 | 1.4 | 52.5 | 4.3 |
| 0 6 0 | 1.3564 | 69.21 | 2 | 106.1 | 2.3 | 25.5 | 1.0 |
| 3 4 −2 | 1.3546 | 69.31 | 2 | 116.8 | 2.7 | 41.8 | 2.7 |
| 4 1 3 | 1.3536 | 69.37 | 2 | 61.8 | 0.8 | 38.3 | 2.3 |
| 2 −5 3 | 1.3455 | 69.85 | 2 | 67.4 | 0.9 | 38.5 | 2.3 |

### Limits

As a test, six supercells were drawn from the harmonic phonons' own distribution of displacements, with zero-point motion. This is the rms force that the harmonic constants miss in them, as a share of the whole, at the first of 100, 300 and 600 K where it passes 40%. A large share need not shift an element's mean frequency much.

| T (K) | All atoms of F1 | F | K | Mn | Co | Cu | Zn | Pt |
| --- | --- | --- | --- | --- | --- | --- | --- | --- |
| 300 | 36% | 36% | 50% | 31% | 34% | 28% | 37% | 26% |
| 600 | 56% | 57% | 74% | 42% | 45% | 41% | 45% | 36% |

Texture, absorption, anomalous scattering and diffuse scattering are left out. Each ordering is periodic, so lines that come only from its order would be weaker, broader or absent in a disordered sample. The neutron pattern is the nuclei's alone, with no magnetic lines. In F1 56% of the rms force at 600 K isn't harmonic, so its values at that temperature and above are rough. For K in F1 50% of the rms force isn't harmonic at 300 K, so that element's motion is rough from there. No separate long-range electric term is added to the phonons, so the splitting of longitudinal from transverse optical modes is missing at Γ and rough near it. Fluorescence from Co and Mn would raise the background at this wavelength (copper Kα₁).

## Local structure and the atoms' vibrations of polymorph F1

The phonons here are calculated in the learned interatomic potential that was used for the structure search.

Total scattering and X-ray absorption fine structure see distances between atoms, blurred by vibration. Neighbours tend to move together, so the blur is less than their separate motions would give. For two atoms joined by the unit vector d, the mean square relative displacement is σ² = d·U₁·d + d·U₂·d − 2⟨(d·u₁)(d·u₂)⟩, where U is an atom's own mean square displacement and the last term is summed over all the phonons with their phases.

Polymorph F1's values are those of ordering F2-14 (P1, 40 atoms) alone. It stands for 100% of the weight at 300 K, which is its own and that of any other orderings that weren't calculated and are assigned to it. It is periodic, so disorder among the sites isn't included.

### Polymorph F1

The phonons are the learned potential's, from a supercell of 400 atoms and a mesh of 10×8×6 wave vectors. Distances are those of its static structure, with no thermal expansion.

#### Near contacts

Each row is a set of contacts that symmetry makes equal, in the first shell of its two elements. Two elements are listed if their shortest distance is within 1.25 times the larger of their nearest-neighbour distances. A shell ends at the widest gap in their distances that begins within 1.35 times the shortest. σ² is in Å². The last column is the share of the two atoms' separate motion at 300 K that their moving together removes.

| Pair | Length (Å) | In the primitive cell | σ² at 20 K | σ² at 100 K | σ² at 200 K | σ² at 300 K | σ² at 450 K | σ² at 600 K | Correlation |
| --- | --- | --- | --- | --- | --- | --- | --- | --- | --- |
| K–F | 2.540 | 1 | 0.0055 | 0.0063 | 0.0089 | 0.0121 | 0.0173 | 0.0227 | 66% |
| K–F | 2.553 | 1 | 0.0056 | 0.0064 | 0.0090 | 0.0124 | 0.0177 | 0.0232 | 63% |
| K–F | 2.590 | 1 | 0.0066 | 0.0081 | 0.0123 | 0.0172 | 0.0249 | 0.0328 | 64% |
| K–F | 2.595 | 1 | 0.0068 | 0.0086 | 0.0133 | 0.0187 | 0.0271 | 0.0358 | 64% |
| K–F | 2.618 | 1 | 0.0067 | 0.0085 | 0.0130 | 0.0183 | 0.0265 | 0.0350 | 60% |
| K–F | 2.641 | 1 | 0.0070 | 0.0090 | 0.0140 | 0.0198 | 0.0288 | 0.0380 | 55% |
| K–F | 2.644 | 1 | 0.0075 | 0.0098 | 0.0156 | 0.0221 | 0.0324 | 0.0428 | 53% |
| K–F | 2.681 | 1 | 0.0077 | 0.0098 | 0.0154 | 0.0219 | 0.0319 | 0.0422 | 46% |
| K–F | 2.685 | 1 | 0.0087 | 0.0130 | 0.0219 | 0.0316 | 0.0466 | 0.0618 | 52% |
| K–F | 2.710 | 1 | 0.0080 | 0.0104 | 0.0166 | 0.0236 | 0.0345 | 0.0456 | 41% |
| K–F | 2.714 | 1 | 0.0076 | 0.0098 | 0.0156 | 0.0221 | 0.0323 | 0.0427 | 41% |
| K–F | 2.718 | 1 | 0.0082 | 0.0116 | 0.0190 | 0.0272 | 0.0400 | 0.0529 | 40% |
| K–F | 2.721 | 1 | 0.0079 | 0.0104 | 0.0168 | 0.0239 | 0.0349 | 0.0462 | 41% |
| K–F | 2.723 | 1 | 0.0081 | 0.0109 | 0.0177 | 0.0252 | 0.0370 | 0.0489 | 38% |
| K–F | 2.729 | 1 | 0.0080 | 0.0104 | 0.0166 | 0.0237 | 0.0346 | 0.0458 | 37% |
| K–F | 2.753 | 1 | 0.0084 | 0.0113 | 0.0184 | 0.0264 | 0.0387 | 0.0512 | 33% |
| K–F | 2.753 | 1 | 0.0077 | 0.0099 | 0.0157 | 0.0222 | 0.0325 | 0.0429 | 36% |
| K–F | 2.760 | 1 | 0.0088 | 0.0121 | 0.0199 | 0.0286 | 0.0421 | 0.0557 | 31% |
| K–F | 2.771 | 1 | 0.0080 | 0.0107 | 0.0173 | 0.0246 | 0.0361 | 0.0477 | 31% |
| K–F | 2.786 | 1 | 0.0084 | 0.0115 | 0.0188 | 0.0269 | 0.0395 | 0.0522 | 28% |
| K–F | 2.789 | 1 | 0.0083 | 0.0109 | 0.0177 | 0.0253 | 0.0370 | 0.0490 | 30% |
| K–F | 2.790 | 1 | 0.0086 | 0.0119 | 0.0196 | 0.0282 | 0.0415 | 0.0549 | 26% |
| K–F | 2.792 | 1 | 0.0102 | 0.0165 | 0.0286 | 0.0417 | 0.0617 | 0.0818 | 38% |
| K–F | 2.796 | 1 | 0.0091 | 0.0127 | 0.0213 | 0.0306 | 0.0451 | 0.0597 | 25% |
| K–F | 2.806 | 1 | 0.0092 | 0.0132 | 0.0223 | 0.0321 | 0.0473 | 0.0627 | 28% |
| K–F | 2.807 | 1 | 0.0086 | 0.0115 | 0.0187 | 0.0268 | 0.0394 | 0.0521 | 26% |
| K–F | 2.808 | 1 | 0.0095 | 0.0137 | 0.0232 | 0.0335 | 0.0494 | 0.0654 | 27% |
| K–F | 2.809 | 1 | 0.0081 | 0.0110 | 0.0179 | 0.0255 | 0.0374 | 0.0495 | 22% |
| K–F | 2.810 | 1 | 0.0086 | 0.0117 | 0.0192 | 0.0276 | 0.0405 | 0.0536 | 28% |
| K–F | 2.810 | 1 | 0.0095 | 0.0142 | 0.0242 | 0.0350 | 0.0517 | 0.0685 | 26% |
| K–F | 2.812 | 1 | 0.0093 | 0.0135 | 0.0228 | 0.0329 | 0.0485 | 0.0643 | 30% |
| K–F | 2.815 | 1 | 0.0094 | 0.0135 | 0.0228 | 0.0329 | 0.0485 | 0.0643 | 29% |
| K–F | 2.815 | 1 | 0.0107 | 0.0178 | 0.0312 | 0.0455 | 0.0674 | 0.0895 | 35% |
| K–F | 2.815 | 1 | 0.0082 | 0.0116 | 0.0191 | 0.0274 | 0.0402 | 0.0532 | 27% |
| K–F | 2.818 | 1 | 0.0086 | 0.0119 | 0.0196 | 0.0281 | 0.0413 | 0.0547 | 25% |
| K–F | 2.824 | 1 | 0.0084 | 0.0117 | 0.0193 | 0.0277 | 0.0407 | 0.0539 | 20% |
| K–F | 2.830 | 1 | 0.0094 | 0.0144 | 0.0245 | 0.0355 | 0.0523 | 0.0694 | 17% |
| K–F | 2.840 | 1 | 0.0101 | 0.0161 | 0.0280 | 0.0408 | 0.0603 | 0.0800 | 11% |
| K–F | 2.844 | 1 | 0.0094 | 0.0139 | 0.0235 | 0.0340 | 0.0501 | 0.0663 | 20% |
| K–F | 2.846 | 1 | 0.0103 | 0.0159 | 0.0275 | 0.0400 | 0.0591 | 0.0784 | 24% |
| K–F | 2.849 | 1 | 0.0092 | 0.0132 | 0.0222 | 0.0320 | 0.0471 | 0.0624 | 15% |
| K–F | 2.861 | 1 | 0.0092 | 0.0131 | 0.0220 | 0.0317 | 0.0467 | 0.0618 | 16% |
| K–F | 2.864 | 1 | 0.0104 | 0.0163 | 0.0283 | 0.0411 | 0.0608 | 0.0807 | 14% |
| K–F | 2.871 | 1 | 0.0093 | 0.0136 | 0.0229 | 0.0330 | 0.0487 | 0.0645 | 18% |
| K–F | 2.872 | 1 | 0.0090 | 0.0133 | 0.0225 | 0.0325 | 0.0478 | 0.0634 | 18% |
| K–F | 2.872 | 1 | 0.0095 | 0.0139 | 0.0235 | 0.0339 | 0.0500 | 0.0663 | 14% |
| K–F | 2.874 | 1 | 0.0113 | 0.0205 | 0.0367 | 0.0538 | 0.0799 | 0.1061 | 16% |
| K–F | 2.875 | 1 | 0.0095 | 0.0140 | 0.0238 | 0.0344 | 0.0508 | 0.0673 | 12% |
| K–F | 2.876 | 1 | 0.0102 | 0.0160 | 0.0277 | 0.0402 | 0.0595 | 0.0789 | 15% |
| K–F | 2.883 | 1 | 0.0091 | 0.0128 | 0.0214 | 0.0309 | 0.0455 | 0.0602 | 16% |
| K–F | 2.889 | 1 | 0.0093 | 0.0136 | 0.0230 | 0.0333 | 0.0490 | 0.0650 | 10% |
| K–F | 2.890 | 1 | 0.0100 | 0.0153 | 0.0262 | 0.0381 | 0.0563 | 0.0746 | 11% |
| K–F | 2.891 | 1 | 0.0095 | 0.0145 | 0.0248 | 0.0359 | 0.0530 | 0.0702 | 15% |
| K–F | 2.892 | 1 | 0.0103 | 0.0159 | 0.0276 | 0.0401 | 0.0593 | 0.0786 | 11% |
| K–F | 2.896 | 1 | 0.0094 | 0.0140 | 0.0239 | 0.0345 | 0.0509 | 0.0675 | 9% |
| K–F | 2.897 | 1 | 0.0101 | 0.0155 | 0.0268 | 0.0389 | 0.0575 | 0.0763 | 9% |
| K–F | 2.904 | 1 | 0.0093 | 0.0134 | 0.0225 | 0.0324 | 0.0478 | 0.0633 | 13% |
| K–F | 2.906 | 1 | 0.0102 | 0.0157 | 0.0270 | 0.0393 | 0.0580 | 0.0770 | 9% |
| K–F | 2.910 | 1 | 0.0098 | 0.0151 | 0.0260 | 0.0377 | 0.0556 | 0.0738 | 9% |
| K–F | 2.911 | 1 | 0.0104 | 0.0161 | 0.0280 | 0.0407 | 0.0602 | 0.0798 | 10% |
| K–F | 2.913 | 1 | 0.0102 | 0.0156 | 0.0269 | 0.0391 | 0.0578 | 0.0766 | 9% |
| K–F | 2.915 | 1 | 0.0100 | 0.0161 | 0.0279 | 0.0405 | 0.0599 | 0.0795 | 5% |
| K–F | 2.920 | 1 | 0.0123 | 0.0235 | 0.0427 | 0.0628 | 0.0933 | 0.1240 | −6% |
| K–F | 2.926 | 1 | 0.0098 | 0.0153 | 0.0263 | 0.0382 | 0.0564 | 0.0748 | 4% |
| K–F | 2.928 | 1 | 0.0125 | 0.0240 | 0.0436 | 0.0642 | 0.0954 | 0.1268 | 10% |
| K–F | 2.942 | 1 | 0.0109 | 0.0173 | 0.0303 | 0.0442 | 0.0654 | 0.0868 | 8% |
| K–F | 2.947 | 1 | 0.0096 | 0.0148 | 0.0253 | 0.0367 | 0.0543 | 0.0719 | 5% |
| K–F | 2.951 | 1 | 0.0112 | 0.0192 | 0.0341 | 0.0499 | 0.0740 | 0.0982 | 4% |
| K–F | 2.960 | 1 | 0.0099 | 0.0151 | 0.0259 | 0.0375 | 0.0554 | 0.0735 | 5% |
| K–F | 2.961 | 1 | 0.0114 | 0.0193 | 0.0343 | 0.0502 | 0.0745 | 0.0989 | 3% |
| K–F | 2.966 | 1 | 0.0108 | 0.0173 | 0.0302 | 0.0441 | 0.0652 | 0.0866 | 10% |
| K–F | 2.969 | 1 | 0.0109 | 0.0187 | 0.0330 | 0.0482 | 0.0715 | 0.0949 | 0% |
| K–F | 2.991 | 1 | 0.0124 | 0.0233 | 0.0423 | 0.0621 | 0.0923 | 0.1227 | 9% |
| K–F | 2.992 | 1 | 0.0116 | 0.0195 | 0.0346 | 0.0506 | 0.0751 | 0.0997 | 4% |
| K–F | 2.993 | 1 | 0.0102 | 0.0161 | 0.0280 | 0.0407 | 0.0603 | 0.0799 | −1% |
| K–F | 2.995 | 1 | 0.0109 | 0.0177 | 0.0311 | 0.0454 | 0.0673 | 0.0893 | 0% |
| K–F | 3.005 | 1 | 0.0099 | 0.0151 | 0.0259 | 0.0375 | 0.0555 | 0.0735 | 1% |
| K–F | 3.010 | 1 | 0.0123 | 0.0234 | 0.0424 | 0.0623 | 0.0926 | 0.1231 | 6% |
| K–F | 3.016 | 1 | 0.0122 | 0.0218 | 0.0392 | 0.0575 | 0.0854 | 0.1134 | −2% |
| K–F | 3.039 | 1 | 0.0101 | 0.0158 | 0.0274 | 0.0399 | 0.0589 | 0.0782 | −2% |
| K–F | 3.075 | 1 | 0.0121 | 0.0223 | 0.0403 | 0.0592 | 0.0879 | 0.1168 | −11% |
| K–F | 3.090 | 1 | 0.0142 | 0.0300 | 0.0557 | 0.0823 | 0.1226 | 0.1630 | −20% |
| K–F | 3.115 | 1 | 0.0100 | 0.0164 | 0.0286 | 0.0416 | 0.0615 | 0.0816 | −2% |
| K–F | 3.125 | 1 | 0.0096 | 0.0152 | 0.0262 | 0.0380 | 0.0562 | 0.0745 | 0% |
| K–F | 3.146 | 1 | 0.0121 | 0.0230 | 0.0416 | 0.0612 | 0.0909 | 0.1208 | −19% |
| K–F | 3.183 | 1 | 0.0134 | 0.0278 | 0.0512 | 0.0755 | 0.1124 | 0.1495 | −11% |
| K–F | 3.187 | 1 | 0.0109 | 0.0178 | 0.0312 | 0.0456 | 0.0675 | 0.0895 | −1% |
| K–F | 3.194 | 1 | 0.0120 | 0.0229 | 0.0415 | 0.0610 | 0.0907 | 0.1205 | −14% |
| K–F | 3.227 | 1 | 0.0114 | 0.0190 | 0.0337 | 0.0493 | 0.0731 | 0.0970 | −6% |
| K–F | 3.254 | 1 | 0.0132 | 0.0268 | 0.0492 | 0.0725 | 0.1079 | 0.1435 | −12% |
| K–F | 3.273 | 1 | 0.0127 | 0.0252 | 0.0461 | 0.0679 | 0.1010 | 0.1343 | −18% |
| K–F | 3.304 | 1 | 0.0124 | 0.0246 | 0.0450 | 0.0662 | 0.0984 | 0.1308 | −22% |
| K–F | 3.346 | 1 | 0.0111 | 0.0206 | 0.0369 | 0.0542 | 0.0804 | 0.1068 | −7% |
| K–F | 3.420 | 1 | 0.0110 | 0.0204 | 0.0367 | 0.0538 | 0.0799 | 0.1061 | −4% |
| Mn–F | 2.062 | 1 | 0.0031 | 0.0032 | 0.0039 | 0.0048 | 0.0065 | 0.0083 | 69% |
| Mn–F | 2.071 | 1 | 0.0032 | 0.0033 | 0.0040 | 0.0050 | 0.0068 | 0.0087 | 68% |
| Mn–F | 2.078 | 1 | 0.0031 | 0.0032 | 0.0039 | 0.0049 | 0.0066 | 0.0085 | 63% |
| Mn–F | 2.094 | 1 | 0.0033 | 0.0035 | 0.0042 | 0.0054 | 0.0073 | 0.0094 | 60% |
| Mn–F | 2.112 | 1 | 0.0035 | 0.0037 | 0.0046 | 0.0059 | 0.0082 | 0.0105 | 61% |
| Mn–F | 2.188 | 1 | 0.0043 | 0.0049 | 0.0066 | 0.0089 | 0.0125 | 0.0164 | 47% |
| Co–F | 1.968 | 1 | 0.0027 | 0.0028 | 0.0032 | 0.0039 | 0.0052 | 0.0066 | 69% |
| Co–F | 1.969 | 1 | 0.0029 | 0.0029 | 0.0034 | 0.0041 | 0.0054 | 0.0069 | 73% |
| Co–F | 1.973 | 1 | 0.0028 | 0.0029 | 0.0034 | 0.0041 | 0.0054 | 0.0069 | 68% |
| Co–F | 1.978 | 1 | 0.0030 | 0.0031 | 0.0036 | 0.0045 | 0.0060 | 0.0076 | 72% |
| Co–F | 2.032 | 1 | 0.0031 | 0.0033 | 0.0040 | 0.0050 | 0.0067 | 0.0086 | 63% |
| Co–F | 2.036 | 1 | 0.0031 | 0.0033 | 0.0040 | 0.0051 | 0.0069 | 0.0088 | 63% |
| Co–F | 2.054 | 1 | 0.0030 | 0.0033 | 0.0043 | 0.0055 | 0.0075 | 0.0097 | 66% |
| Co–F | 2.056 | 1 | 0.0030 | 0.0034 | 0.0043 | 0.0056 | 0.0077 | 0.0099 | 66% |
| Co–F | 2.060 | 1 | 0.0032 | 0.0034 | 0.0043 | 0.0055 | 0.0075 | 0.0097 | 61% |
| Co–F | 2.068 | 1 | 0.0032 | 0.0035 | 0.0044 | 0.0056 | 0.0077 | 0.0100 | 59% |
| Co–F | 2.098 | 1 | 0.0040 | 0.0044 | 0.0057 | 0.0076 | 0.0106 | 0.0138 | 56% |
| Co–F | 2.098 | 1 | 0.0044 | 0.0048 | 0.0064 | 0.0085 | 0.0121 | 0.0157 | 56% |
| Cu–F | 1.817 | 1 | 0.0021 | 0.0021 | 0.0022 | 0.0024 | 0.0030 | 0.0037 | 82% |
| Cu–F | 1.827 | 1 | 0.0021 | 0.0021 | 0.0023 | 0.0026 | 0.0032 | 0.0039 | 82% |
| Cu–F | 1.886 | 1 | 0.0024 | 0.0025 | 0.0028 | 0.0033 | 0.0043 | 0.0054 | 75% |
| Cu–F | 1.900 | 1 | 0.0025 | 0.0026 | 0.0030 | 0.0035 | 0.0046 | 0.0058 | 74% |
| Cu–F | 1.972 | 1 | 0.0030 | 0.0032 | 0.0040 | 0.0050 | 0.0068 | 0.0088 | 68% |
| Cu–F | 1.988 | 1 | 0.0032 | 0.0035 | 0.0044 | 0.0056 | 0.0077 | 0.0099 | 64% |
| Cu–F | 2.043 | 1 | 0.0037 | 0.0045 | 0.0063 | 0.0084 | 0.0119 | 0.0155 | 54% |
| Cu–F | 2.065 | 1 | 0.0040 | 0.0050 | 0.0071 | 0.0097 | 0.0138 | 0.0181 | 50% |
| Cu–F | 2.148 | 1 | 0.0043 | 0.0054 | 0.0079 | 0.0109 | 0.0157 | 0.0205 | 40% |
| Cu–F | 2.179 | 1 | 0.0043 | 0.0056 | 0.0085 | 0.0118 | 0.0170 | 0.0223 | 50% |
| Cu–F | 2.205 | 1 | 0.0043 | 0.0053 | 0.0077 | 0.0105 | 0.0151 | 0.0198 | 42% |
| Cu–F | 2.239 | 1 | 0.0044 | 0.0057 | 0.0086 | 0.0119 | 0.0171 | 0.0224 | 48% |
| Zn–F | 1.982 | 1 | 0.0032 | 0.0034 | 0.0042 | 0.0053 | 0.0072 | 0.0093 | 72% |
| Zn–F | 1.989 | 1 | 0.0033 | 0.0035 | 0.0044 | 0.0056 | 0.0077 | 0.0100 | 71% |
| Zn–F | 1.998 | 1 | 0.0030 | 0.0032 | 0.0039 | 0.0050 | 0.0068 | 0.0087 | 64% |
| Zn–F | 2.001 | 1 | 0.0031 | 0.0033 | 0.0040 | 0.0051 | 0.0069 | 0.0089 | 63% |
| Zn–F | 2.019 | 1 | 0.0032 | 0.0034 | 0.0043 | 0.0055 | 0.0075 | 0.0097 | 59% |
| Zn–F | 2.021 | 1 | 0.0033 | 0.0035 | 0.0044 | 0.0056 | 0.0077 | 0.0099 | 61% |
| Zn–F | 2.023 | 1 | 0.0033 | 0.0036 | 0.0045 | 0.0058 | 0.0079 | 0.0102 | 61% |
| Zn–F | 2.029 | 1 | 0.0034 | 0.0037 | 0.0046 | 0.0060 | 0.0083 | 0.0107 | 57% |
| Zn–F | 2.050 | 1 | 0.0035 | 0.0038 | 0.0048 | 0.0063 | 0.0087 | 0.0112 | 55% |
| Zn–F | 2.057 | 1 | 0.0036 | 0.0040 | 0.0051 | 0.0067 | 0.0094 | 0.0122 | 53% |
| Zn–F | 2.058 | 1 | 0.0037 | 0.0041 | 0.0055 | 0.0073 | 0.0102 | 0.0133 | 57% |
| Zn–F | 2.180 | 1 | 0.0055 | 0.0071 | 0.0110 | 0.0155 | 0.0224 | 0.0296 | 24% |
| Pt–F | 1.970 | 1 | 0.0018 | 0.0018 | 0.0019 | 0.0022 | 0.0027 | 0.0034 | 92% |
| Pt–F | 1.976 | 1 | 0.0019 | 0.0019 | 0.0020 | 0.0023 | 0.0028 | 0.0035 | 91% |
| Pt–F | 1.996 | 1 | 0.0019 | 0.0019 | 0.0021 | 0.0024 | 0.0031 | 0.0038 | 85% |
| Pt–F | 1.997 | 1 | 0.0019 | 0.0019 | 0.0021 | 0.0024 | 0.0031 | 0.0038 | 85% |

Where a shell is narrow, a measurement sees its thermal σ² and the static variance of its lengths added together. By kind, and split at any gap of over 0.2 Å, these are:

| Pair | Contacts in the primitive cell | Mean length (Å) | Static variance (Å²) | Thermal σ² at 20 K (Å²) | At 300 K | Range of lengths (Å) | Range of σ² at 300 K |
| --- | --- | --- | --- | --- | --- | --- | --- |
| K–F | 94 | 2.893 | 0.0296 | 0.0097 | 0.0384 | 2.540 to 3.420 | 0.0121 to 0.0823 |
| Mn–F | 6 | 2.101 | 0.0018 | 0.0034 | 0.0058 | 2.062 to 2.188 | 0.0048 to 0.0089 |
| Co–F | 12 | 2.032 | 0.0022 | 0.0032 | 0.0054 | 1.968 to 2.098 | 0.0039 to 0.0085 |
| Cu–F | 12 | 2.022 | 0.0200 | 0.0034 | 0.0071 | 1.817 to 2.239 | 0.0024 to 0.0119 |
| Zn–F | 12 | 2.034 | 0.0025 | 0.0035 | 0.0066 | 1.982 to 2.180 | 0.0050 to 0.0155 |
| Pt–F | 4 | 1.985 | 0.0001 | 0.0019 | 0.0023 | 1.970 to 1.997 | 0.0022 to 0.0024 |

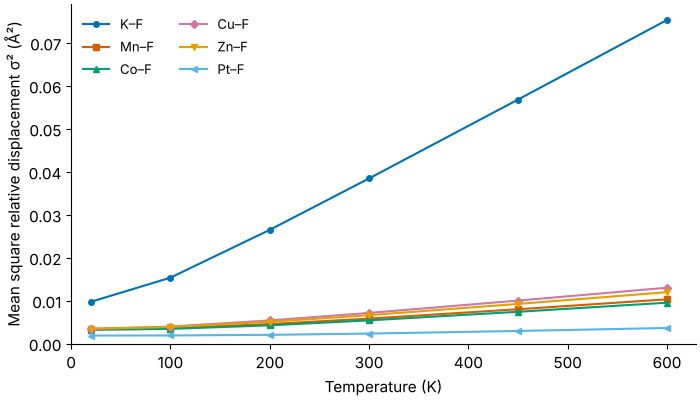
The mean σ² of each kind of near contact in F1. A stiff bond has a small value that rises slowly.

#### Pair distribution

Every pair within 13.5 Å adds a Gaussian of variance σ² at its distance. With ρᵢⱼ(r) the pairs of two elements per Å and per atom, each counted from both of its atoms, ρ the atoms per Å³ and w an element's weight, G(r) = Σ wᵢ·wⱼ·ρᵢⱼ(r)/(⟨w⟩²·r) − 4πr·ρ. Here ρ = 1/13.706. For X-rays w is taken as the atomic number, and for neutrons it is the natural element's scattering length in pymatgen's table. That length is negative for Mn, whose pairs with the other elements give negative peaks. At 300 K, in 1/Å²:

| r (Å) | X-rays | neutrons |
| --- | --- | --- |
| 1.20 | −1.10 | −1.10 |
| 1.30 | −1.19 | −1.19 |
| 1.40 | −1.28 | −1.28 |
| 1.50 | −1.38 | −1.38 |
| 1.60 | −1.47 | −1.47 |
| 1.70 | −1.53 | −1.51 |
| 1.80 | −1.06 | −0.69 |
| 1.90 | 0.48 | 0.71 |
| 2.00 | 3.84 | 2.91 |
| 2.10 | 1.04 | −0.01 |
| 2.20 | −1.00 | −1.23 |
| 2.30 | −1.73 | −1.66 |
| 2.40 | −1.87 | −1.77 |
| 2.50 | −1.54 | −1.24 |
| 2.60 | −0.74 | 0.23 |
| 2.70 | 0.22 | 2.54 |
| 2.80 | 0.63 | 4.43 |
| 2.90 | 0.31 | 4.35 |
| 3.00 | −0.53 | 2.35 |
| 3.10 | −1.39 | 0.10 |
| 3.20 | −1.67 | −1.26 |
| 3.30 | −0.83 | −1.62 |
| 3.40 | 1.08 | −1.36 |
| 3.50 | 2.61 | −1.10 |
| 3.60 | 2.33 | −1.22 |
| 3.70 | 0.69 | −1.53 |
| 3.80 | −0.70 | −1.82 |
| 3.90 | −0.13 | −1.37 |
| 4.00 | 1.78 | −0.72 |
| 4.10 | 1.13 | −0.83 |
| 4.20 | −0.56 | −1.00 |
| 4.30 | −0.53 | −0.55 |
| 4.40 | 0.63 | 0.45 |
| 4.50 | 1.44 | 1.26 |
| 4.60 | 1.26 | 1.52 |
| 4.70 | 0.65 | 1.64 |
| 4.80 | 0.09 | 1.95 |
| 4.90 | −0.33 | 2.20 |
| 5.00 | −0.89 | 1.88 |
| 5.10 | −1.71 | 0.86 |
| 5.20 | −2.58 | −0.43 |
| 5.30 | −3.20 | −1.47 |
| 5.40 | −3.37 | −2.00 |
| 5.50 | −2.64 | −1.87 |
| 5.60 | −0.58 | −1.11 |
| 5.70 | 1.81 | −0.25 |
| 5.80 | 2.75 | 0.23 |
| 5.90 | 2.20 | 0.53 |
| 6.00 | 1.57 | 1.08 |
| 6.10 | 1.01 | 1.47 |
| 6.20 | 0.20 | 1.34 |
| 6.30 | −0.52 | 1.01 |
| 6.40 | −0.76 | 0.56 |
| 6.50 | −0.05 | 0.07 |
| 6.60 | 1.50 | −0.35 |
| 6.70 | 2.62 | −0.89 |
| 6.80 | 2.33 | −1.58 |
| 6.90 | 1.48 | −2.07 |
| 7.00 | 1.25 | −1.97 |
| 7.10 | 1.17 | −1.34 |
| 7.20 | 0.57 | −0.52 |
| 7.30 | −0.18 | 0.32 |
| 7.40 | −0.69 | 1.19 |
| 7.50 | −1.13 | 1.88 |
| 7.60 | −1.75 | 2.00 |
| 7.70 | −2.51 | 1.33 |
| 7.80 | −3.19 | 0.08 |
| 7.90 | −3.40 | −1.16 |
| 8.00 | −2.82 | −1.82 |

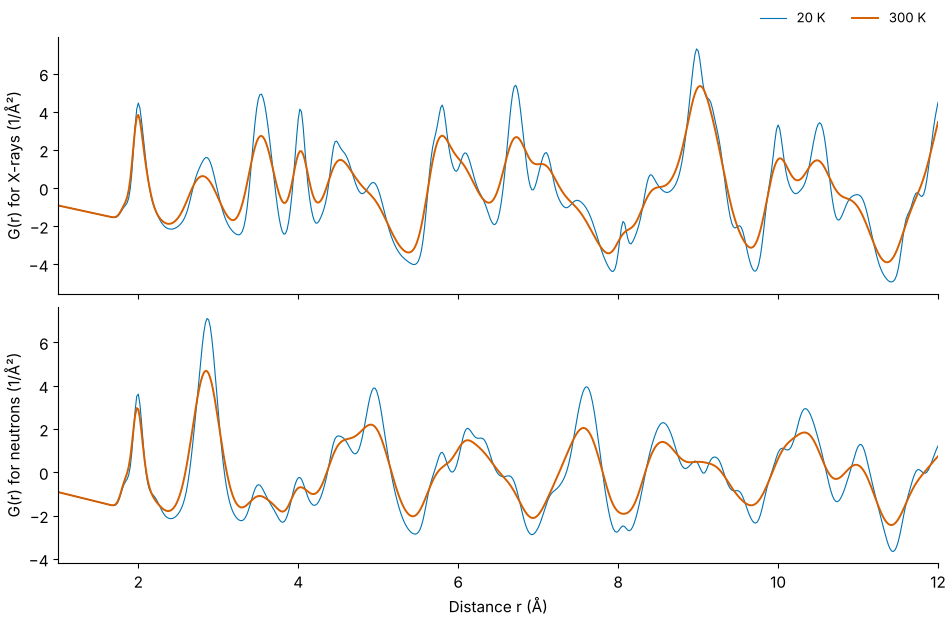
The reduced pair distribution function of F1 at 20 and 300 K, weighted for X-rays and for neutrons. The peaks' widths come from harmonic vibration alone, with no instrument's blur.

#### Kinetic energies and isotopes

An atom's kinetic energy K is half of its share of every mode's energy, and its mean force constant is its mass times its mean square angular frequency. K exceeds the classical 3kT/2 by an amount that, when hot, goes as the force constant over the mass, so among one element's sites the stiffest draws the heavy isotopes most. Modes too soft to count elsewhere are given their classical energy here. For a nominal isotope one unit heavier than the element's mean mass m, whether or not it has one, ln β = (K/kT − 3/2)/(m + 1), to first order in the mass. For the first site below at 300 K that is (44.238/25.852 − 1.5)/(19.00 + 1) = 10.56×10⁻³. Between two phases at equilibrium the difference of their 1000 ln β is the vibrational part of the fractionation, per thousand. In the heaviest elements the nucleus's size matters more.

| Element | Atoms | Nearest neighbour (Å) | K at 20 K (meV) | K at 300 K | K at 600 K | Force constant (N/m) | 1000 ln β at 300 K | At 600 K |
| --- | --- | --- | --- | --- | --- | --- | --- | --- |
| F | 1 | 2.029 | 23.418 | 44.238 | 80.389 | 86 | 10.56 | 2.74 |
| F | 1 | 1.827 | 25.150 | 45.994 | 81.395 | 118 | 13.96 | 3.71 |
| F | 1 | 2.098 | 20.845 | 42.987 | 79.717 | 66 | 8.14 | 2.09 |
| F | 1 | 1.989 | 22.196 | 43.944 | 80.242 | 82 | 9.99 | 2.60 |
| F | 1 | 1.968 | 23.290 | 44.832 | 80.739 | 98 | 11.71 | 3.08 |
| F | 1 | 1.886 | 25.958 | 45.844 | 81.282 | 114 | 13.67 | 3.60 |
| F | 1 | 2.023 | 22.976 | 44.170 | 80.357 | 86 | 10.43 | 2.71 |
| F | 1 | 1.970 | 28.870 | 47.348 | 82.106 | 140 | 16.58 | 4.40 |
| F | 1 | 1.978 | 22.999 | 44.214 | 80.385 | 86 | 10.51 | 2.74 |
| F | 1 | 1.996 | 25.658 | 46.424 | 81.635 | 126 | 14.79 | 3.94 |
| F | 1 | 1.988 | 22.527 | 44.280 | 80.428 | 88 | 10.64 | 2.78 |
| F | 1 | 1.998 | 23.995 | 44.796 | 80.703 | 96 | 11.64 | 3.04 |
| F | 1 | 1.997 | 25.393 | 46.343 | 81.591 | 124 | 14.63 | 3.90 |
| F | 1 | 1.982 | 22.895 | 44.272 | 80.419 | 88 | 10.63 | 2.77 |
| F | 1 | 2.001 | 23.811 | 44.692 | 80.646 | 95 | 11.44 | 2.99 |
| F | 1 | 1.972 | 23.523 | 44.709 | 80.659 | 95 | 11.47 | 3.00 |
| F | 1 | 1.900 | 25.481 | 45.616 | 81.156 | 110 | 13.23 | 3.48 |
| F | 1 | 2.050 | 23.117 | 44.186 | 80.364 | 86 | 10.46 | 2.72 |
| F | 1 | 1.817 | 26.200 | 46.434 | 81.639 | 126 | 14.81 | 3.95 |
| F | 1 | 1.973 | 23.648 | 44.853 | 80.744 | 98 | 11.75 | 3.08 |
| F | 1 | 1.969 | 23.142 | 44.271 | 80.414 | 87 | 10.62 | 2.76 |
| F | 1 | 2.021 | 22.795 | 44.176 | 80.363 | 86 | 10.44 | 2.71 |
| F | 1 | 1.976 | 28.724 | 47.268 | 82.061 | 139 | 16.42 | 4.36 |
| F | 1 | 2.098 | 20.826 | 42.890 | 79.664 | 64 | 7.95 | 2.04 |
| K | 1 | 2.641 | 11.891 | 40.129 | 78.238 | 42 | 1.30 | 0.33 |
| K | 1 | 2.595 | 11.746 | 40.108 | 78.227 | 42 | 1.28 | 0.32 |
| K | 1 | 2.618 | 11.757 | 40.110 | 78.228 | 42 | 1.29 | 0.32 |
| K | 1 | 2.721 | 11.878 | 40.097 | 78.221 | 41 | 1.27 | 0.32 |
| K | 1 | 2.590 | 11.320 | 40.020 | 78.183 | 39 | 1.20 | 0.30 |
| K | 1 | 2.553 | 12.190 | 40.226 | 78.288 | 46 | 1.40 | 0.35 |
| K | 1 | 2.714 | 11.928 | 40.110 | 78.228 | 42 | 1.28 | 0.32 |
| K | 1 | 2.540 | 11.910 | 40.171 | 78.260 | 44 | 1.34 | 0.34 |
| Mn | 1 | 2.062 | 20.768 | 43.011 | 79.732 | 191 | 2.93 | 0.75 |
| Co | 1 | 1.969 | 21.915 | 43.560 | 80.025 | 233 | 3.09 | 0.80 |
| Co | 1 | 1.968 | 20.957 | 43.124 | 79.795 | 211 | 2.80 | 0.72 |
| Cu | 1 | 1.817 | 20.406 | 43.405 | 79.982 | 249 | 2.77 | 0.73 |
| Cu | 1 | 1.827 | 20.872 | 43.606 | 80.084 | 259 | 2.89 | 0.76 |
| Zn | 1 | 1.982 | 18.034 | 42.079 | 79.247 | 177 | 1.92 | 0.49 |
| Zn | 1 | 1.998 | 18.774 | 42.267 | 79.343 | 187 | 2.03 | 0.52 |
| Pt | 1 | 1.970 | 13.467 | 41.522 | 79.000 | 455 | 0.54 | 0.14 |

### Limits

As a test, six supercells were drawn from the harmonic phonons' own distribution of displacements, with zero-point motion. This is the rms force that the harmonic constants miss in them, as a share of the whole, at the first of 100, 300 and 600 K where it passes 40%. A large share need not shift an element's mean frequency much.

| T (K) | All atoms of F1 | F | K | Mn | Co | Cu | Zn | Pt |
| --- | --- | --- | --- | --- | --- | --- | --- | --- |
| 300 | 36% | 36% | 50% | 31% | 34% | 28% | 37% | 26% |
| 600 | 56% | 57% | 74% | 42% | 45% | 41% | 45% | 36% |

The motion is harmonic, so the peaks are symmetric. These values have no error bar of their own. The potential has no spins, so magnetic order, its heat capacity and its coupling to the lattice are left out. In F1 56% of the rms force at 600 K isn't harmonic, so its values at that temperature and above are rough. For K in F1 50% of the rms force isn't harmonic at 300 K, so that element's motion is rough from there. No separate long-range electric term is added to the phonons, so the splitting of longitudinal from transverse optical modes is missing at Γ and rough near it. The K–F shell has no clear end, as the next distance after 3.420 Å is 3.528 Å.

## Carrier masses of K8MnZn2Co2Cu2PtF24 (F1)

The bands are VASP's, in r²SCAN, with a Hubbard U where the polymorph has one.

The values are those of state F2-14, which stands for the polymorph.

### The bands

The cell, in Å, is the one relaxed in r²SCAN+rVV10, with 40 atoms. Tensors below are in its Cartesian frame, directions in square brackets are the nearest short multiples of its vectors, within 8°, and k-points are fractions of its reciprocal vectors.

```
    5.7903     0.0060    -0.0059
    0.1204     8.0354    -0.0015
    0.3103     0.0722    11.7116
```

The density was found in r²SCAN+U without spin–orbit coupling, in VASP, with plane waves to 500 eV on a 5×3×3 mesh. rVV10, which serves the forces, is left out. U − J is 2.1 eV on Mn d, as fixed by matching HSE06's moment in this compound; 2.8 eV on Co d, as fixed by matching HSE06's moment in this compound; 3.3 eV on Cu d, as fixed by matching HSE06's moment in this compound. The moments were started parallel, which needn't be the lowest order, and the cell ended with 13.0 μB. The relaxed orderings of this polymorph have up to 14 in as many atoms, but this ordering had no larger a moment when it was relaxed than it has here. That state is kept at every temperature. That parts the two spins' edges by 108 meV for holes and 453 meV for electrons. Once heat disorders the moments both spins would count alike, which can double a band's effective density of states and add up to (k/e) ln 2 to the size of its Seebeck coefficient.

VASP printed these iterations, with the energy, its change and the residuals:

```
       N       E                     dE             d eps       ncg     rms          rms(c)
DAV:   1     0.976228645864E+04    0.97623E+04   -0.15327E+05 28725   0.246E+03
DAV:   2     0.226323348647E+04   -0.74991E+04   -0.69999E+04 30555   0.107E+03
DAV:   3    -0.462233570746E+02   -0.23095E+04   -0.21241E+04 43065   0.639E+02
DAV:   4    -0.489235206465E+03   -0.44301E+03   -0.41883E+03 44070   0.302E+02
DAV:   5    -0.539158940774E+03   -0.49924E+02   -0.48392E+02 44160   0.110E+02
DAV:   6    -0.546408277187E+03   -0.72493E+01   -0.70288E+01 44130   0.438E+01    0.810E+01
DAV:   7    -0.382422158036E+03    0.16399E+03   -0.13913E+02 39810   0.120E+02    0.720E+01
DAV:   8    -0.380044006568E+03    0.23782E+01   -0.11732E+02 40305   0.151E+02    0.490E+01
DAV:   9    -0.375630856540E+03    0.44132E+01   -0.28510E+01 41820   0.548E+01    0.406E+01
DAV:  10    -0.372230741369E+03    0.34001E+01   -0.87286E+00 42360   0.458E+01    0.320E+01
DAV:  11    -0.373637852446E+03   -0.14071E+01   -0.22396E+01 43125   0.420E+01    0.268E+01
DAV:  12    -0.373965136232E+03   -0.32728E+00   -0.50377E+00 39405   0.430E+01    0.216E+01
DAV:  13    -0.374549168597E+03   -0.58403E+00   -0.28494E+00 41295   0.355E+01    0.131E+01
DAV:  14    -0.375787525808E+03   -0.12384E+01   -0.44003E+00 42990   0.314E+01    0.820E+00
DAV:  15    -0.376510465962E+03   -0.72294E+00   -0.11294E+00 42120   0.208E+01    0.391E+00
DAV:  16    -0.376601167726E+03   -0.90702E-01   -0.40725E-01 43410   0.128E+01    0.238E+00
DAV:  17    -0.376660042182E+03   -0.58874E-01   -0.16551E-01 44130   0.845E+00    0.148E+00
DAV:  18    -0.376686044680E+03   -0.26002E-01   -0.61261E-02 42990   0.531E+00    0.125E+00
DAV:  19    -0.376718732131E+03   -0.32687E-01   -0.26350E-02 42915   0.305E+00    0.113E+00
DAV:  20    -0.376743629995E+03   -0.24898E-01   -0.23269E-02 41595   0.392E+00    0.961E-01
DAV:  21    -0.376756896478E+03   -0.13266E-01   -0.19611E-02 42855   0.319E+00    0.831E-01
DAV:  22    -0.376770026028E+03   -0.13130E-01   -0.10523E-02 38730   0.253E+00    0.685E-01
DAV:  23    -0.376791791306E+03   -0.21765E-01   -0.20485E-02 41745   0.381E+00    0.532E-01
DAV:  24    -0.376811093588E+03   -0.19302E-01   -0.33540E-02 42225   0.404E+00    0.401E-01
DAV:  25    -0.376818976721E+03   -0.78831E-02   -0.13205E-02 43365   0.128E+00    0.294E-01
DAV:  26    -0.376823894420E+03   -0.49177E-02   -0.55991E-03 35445   0.164E+00    0.213E-01
DAV:  27    -0.376826620490E+03   -0.27261E-02   -0.42845E-03 33375   0.917E-01    0.174E-01
DAV:  28    -0.376827926765E+03   -0.13063E-02   -0.12060E-03 29595   0.487E-01    0.149E-01
DAV:  29    -0.376830008337E+03   -0.20816E-02   -0.13114E-03 28980   0.730E-01    0.134E-01
DAV:  30    -0.376831992874E+03   -0.19845E-02   -0.18154E-03 27990   0.732E-01    0.127E-01
DAV:  31    -0.376834223805E+03   -0.22309E-02   -0.27174E-03 32760   0.989E-01    0.121E-01
DAV:  32    -0.376836030004E+03   -0.18062E-02   -0.21490E-03 29580   0.771E-01    0.106E-01
DAV:  33    -0.376837531769E+03   -0.15018E-02   -0.17700E-03 29280   0.797E-01    0.101E-01
DAV:  34    -0.376838856546E+03   -0.13248E-02   -0.18497E-03 30285   0.711E-01    0.910E-02
DAV:  35    -0.376839787449E+03   -0.93090E-03   -0.88460E-04 24480   0.513E-01    0.803E-02
DAV:  36    -0.376840660391E+03   -0.87294E-03   -0.11624E-03 26700   0.650E-01    0.821E-02
DAV:  37    -0.376841252218E+03   -0.59183E-03   -0.69590E-04 26190   0.323E-01    0.668E-02
DAV:  38    -0.376841728410E+03   -0.47619E-03   -0.35748E-04 22440   0.370E-01    0.648E-02
DAV:  39    -0.376842221108E+03   -0.49270E-03   -0.56286E-04 24615   0.392E-01    0.681E-02
DAV:  40    -0.376842557692E+03   -0.33658E-03   -0.43072E-04 24885   0.233E-01    0.636E-02
DAV:  41    -0.376843388028E+03   -0.83034E-03   -0.15908E-03 26970   0.883E-01    0.823E-02
DAV:  42    -0.376843900839E+03   -0.51281E-03   -0.66916E-04 26310   0.200E-01    0.602E-02
DAV:  43    -0.376844094608E+03   -0.19377E-03   -0.16536E-04 19425   0.156E-01    0.561E-02
DAV:  44    -0.376844571933E+03   -0.47733E-03   -0.71282E-04 23310   0.528E-01    0.760E-02
DAV:  45    -0.376845165777E+03   -0.59384E-03   -0.92393E-04 24285   0.588E-01    0.846E-02
DAV:  46    -0.376845680340E+03   -0.51456E-03   -0.57775E-04 23775   0.413E-01    0.804E-02
DAV:  47    -0.376845915320E+03   -0.23498E-03   -0.58000E-04 24705   0.128E-01    0.698E-02
DAV:  48    -0.376846166082E+03   -0.25076E-03   -0.14363E-04 19320   0.263E-01    0.711E-02
DAV:  49    -0.376846504509E+03   -0.33843E-03   -0.31713E-04 20970   0.354E-01    0.730E-02
DAV:  50    -0.376846697247E+03   -0.19274E-03   -0.28060E-04 19380   0.156E-01    0.654E-02
DAV:  51    -0.376847236315E+03   -0.53907E-03   -0.11215E-03 24855   0.713E-01    0.775E-02
DAV:  52    -0.376847078829E+03    0.15749E-03   -0.29624E-04 21870   0.382E-01    0.590E-02
DAV:  53    -0.376846815567E+03    0.26326E-03   -0.15627E-04 19185   0.251E-01    0.599E-02
DAV:  54    -0.376846480505E+03    0.33506E-03   -0.17457E-04 18495   0.300E-01    0.629E-02
DAV:  55    -0.376845772624E+03    0.70788E-03   -0.69317E-04 23415   0.529E-01    0.736E-02
DAV:  56    -0.376846128160E+03   -0.35554E-03   -0.90484E-05 19005   0.169E-01    0.641E-02
DAV:  57    -0.376844437355E+03    0.16908E-02   -0.17733E-03 24300   0.102E+00    0.868E-02
DAV:  58    -0.376843798122E+03    0.63923E-03   -0.14031E-03 25155   0.667E-01    0.850E-02
DAV:  59    -0.376843654877E+03    0.14325E-03   -0.34450E-04 22680   0.315E-01    0.752E-02
DAV:  60    -0.376844723226E+03   -0.10683E-02   -0.20109E-03 25080   0.109E+00    0.941E-02
DAV:  61    -0.376845083431E+03   -0.36021E-03   -0.34179E-04 23160   0.847E-02    0.686E-02
DAV:  62    -0.376845003147E+03    0.80284E-04   -0.63869E-05 16410   0.213E-01    0.669E-02
DAV:  63    -0.376845569646E+03   -0.56650E-03   -0.54942E-04 19785   0.578E-01    0.742E-02
DAV:  64    -0.376845113976E+03    0.45567E-03   -0.30012E-04 19740   0.446E-01    0.783E-02
DAV:  65    -0.376844761743E+03    0.35223E-03   -0.18426E-04 18705   0.275E-01    0.916E-02
DAV:  66    -0.376844833792E+03   -0.72049E-04   -0.33914E-05 14190   0.110E-01    0.101E-01
DAV:  67    -0.376844640659E+03    0.19313E-03   -0.43780E-05 13815   0.197E-01    0.102E-01
DAV:  68    -0.376844664050E+03   -0.23391E-04   -0.37775E-05 14445   0.659E-02    0.106E-01
DAV:  69    -0.376844515313E+03    0.14874E-03   -0.62118E-05 14295   0.165E-01    0.106E-01
DAV:  70    -0.376844265421E+03    0.24989E-03   -0.15559E-04 17760   0.189E-01    0.109E-01
DAV:  71    -0.376844460013E+03   -0.19459E-03   -0.30506E-05 13830   0.172E-01    0.109E-01
DAV:  72    -0.376844299340E+03    0.16067E-03   -0.17345E-05 13110   0.147E-01    0.111E-01
DAV:  73    -0.376844348269E+03   -0.48929E-04   -0.38086E-05 14490   0.771E-02    0.114E-01
DAV:  74    -0.376844327679E+03    0.20590E-04   -0.26695E-05 13365   0.787E-02    0.113E-01
DAV:  75    -0.376844049602E+03    0.27808E-03   -0.87469E-05 15090   0.198E-01    0.113E-01
DAV:  76    -0.376843869685E+03    0.17992E-03   -0.69961E-05 15570   0.141E-01    0.114E-01
DAV:  77    -0.376844011410E+03   -0.14173E-03   -0.21316E-05 13110   0.131E-01    0.114E-01
DAV:  78    -0.376844149103E+03   -0.13769E-03   -0.46212E-05 14205   0.109E-01    0.114E-01
DAV:  79    -0.376844151559E+03   -0.24560E-05   -0.37557E-05 14010   0.604E-02
   1 F= -.37684415E+03 E0= -.37684415E+03  d E =-.523272E-11  mag=    13.0000
```

Transport needs the bands' slopes within a few kT of each edge, which a uniform mesh smooths over where a valley is narrow. So the levels were found on an 8×6×4 mesh. No band bends sharply enough near an edge to need a finer spacing there. The mesh has 100 distinct k-points. 13 valence and 4 conduction levels come within 1.2 eV of the edges, and BoltzTraP2 fitted each by a Fourier series that reaches 89 Å in real space. The density, the levels and the fit took 7993 s on 60 CPUs (Intel Xeon).

These are the levels in eV that VASP returned at those k-points, beginning with the nearest to either edge. V1 is the highest valence level and C1 the lowest conduction level.

| k | V3 | V2 | V1 | C1 | C2 | C3 |
| --- | --- | --- | --- | --- | --- | --- |
| (0.5, 0, 0) | 2.7575 | 3.0204 | 3.1321 | 4.7690 | 4.9213 | 5.0822 |
| (0.5, 0, 0.25) | 2.7572 | 3.0208 | 3.1303 | 4.7628 | 4.9100 | 5.0956 |
| (0.25, 0, 0) | 2.7174 | 2.9945 | 3.1218 | 4.7343 | 4.9647 | 5.1175 |
| (0.375, 0, 0.25) | 2.7441 | 3.0123 | 3.1289 | 4.7593 | 4.9268 | 5.0991 |
| (0.5, 0, 0.5) | 2.7569 | 3.0212 | 3.1285 | 4.7564 | 4.9007 | 5.1074 |
| (0.375, 0, 0) | 2.7472 | 3.0130 | 3.1282 | 4.7484 | 4.9505 | 5.0860 |
| (0.375, 0, 0.5) | 2.7433 | 3.0126 | 3.1271 | 4.7479 | 4.9308 | 5.1033 |
| (0.25, 0, −0.25) | 2.7127 | 2.9933 | 3.1224 | 4.7373 | 4.9656 | 5.1160 |
| (0.375, 0, −0.25) | 2.7465 | 3.0132 | 3.1264 | 4.7381 | 4.9527 | 5.0909 |
| (0.25, 0, 0.25) | 2.7155 | 2.9942 | 3.1216 | 4.7417 | 4.9512 | 5.1257 |
| (0.25, 0, 0.5) | 2.7108 | 2.9930 | 3.1222 | 4.7448 | 4.9518 | 5.1245 |
| (0.25, 0.167, 0) | 2.6884 | 2.9948 | 3.1098 | 4.7448 | 4.9857 | 5.1683 |
| (0.5, 0.167, 0) | 2.7294 | 3.0210 | 3.1192 | 4.7762 | 4.9403 | 5.1348 |
| (0.125, 0, 0) | 2.6861 | 2.9749 | 3.1190 | 4.7511 | 4.9361 | 5.1618 |
| (0.125, 0, −0.25) | 2.6796 | 2.9740 | 3.1189 | 4.7615 | 4.9242 | 5.1681 |
| (0, 0, 0) | 2.6797 | 2.9664 | 3.1186 | 4.7689 | 4.9139 | 5.1795 |
| (0.5, 0.167, 0.25) | 2.7294 | 3.0213 | 3.1176 | 4.7694 | 4.9305 | 5.1474 |
| (0.5, 0.167, −0.25) | 2.7292 | 3.0213 | 3.1176 | 4.7693 | 4.9317 | 5.1465 |
| (0.375, 0.167, −0.25) | 2.7185 | 3.0137 | 3.1139 | 4.7467 | 4.9707 | 5.1449 |
| (0.25, −0.167, 0) | 2.6844 | 2.9950 | 3.1120 | 4.7468 | 4.9849 | 5.1627 |
| (0.375, −0.167, 0) | 2.7163 | 3.0137 | 3.1170 | 4.7582 | 4.9682 | 5.1359 |
| (0.375, −0.167, 0.25) | 2.7144 | 3.0130 | 3.1169 | 4.7696 | 4.9455 | 5.1480 |
| (0.375, −0.167, −0.25) | 2.7162 | 3.0138 | 3.1153 | 4.7482 | 4.9699 | 5.1411 |
| (0.5, 0.167, 0.5) | 2.7294 | 3.0217 | 3.1160 | 4.7625 | 4.9234 | 5.1580 |
| (0.25, 0.167, −0.25) | 2.6847 | 2.9936 | 3.1099 | 4.7485 | 4.9853 | 5.1677 |
| (0.125, 0, 0.25) | 2.6868 | 2.9762 | 3.1152 | 4.7486 | 4.9279 | 5.1728 |
| (0.375, 0.167, 0.25) | 2.7170 | 3.0129 | 3.1155 | 4.7681 | 4.9451 | 5.1529 |
| (0.375, 0.167, 0) | 2.7189 | 3.0134 | 3.1154 | 4.7570 | 4.9680 | 5.1404 |
| (0.375, −0.167, 0.5) | 2.7142 | 3.0131 | 3.1153 | 4.7585 | 4.9488 | 5.1526 |
| (0, 0, 0.25) | 2.6747 | 2.9675 | 3.1149 | 4.7711 | 4.9011 | 5.1919 |
| (0.125, 0, 0.5) | 2.6805 | 2.9753 | 3.1149 | 4.7591 | 4.9165 | 5.1787 |
| (0.375, 0.167, 0.5) | 2.7165 | 3.0130 | 3.1139 | 4.7568 | 4.9494 | 5.1570 |
| (0.25, −0.167, −0.25) | 2.6809 | 2.9937 | 3.1119 | 4.7506 | 4.9842 | 5.1620 |
| (0.25, 0.167, 0.25) | 2.6874 | 2.9945 | 3.1085 | 4.7530 | 4.9713 | 5.1768 |
| (0, 0, 0.5) | 2.6702 | 2.9685 | 3.1111 | 4.7734 | 4.8890 | 5.2035 |
| (0.25, −0.167, 0.25) | 2.6835 | 2.9947 | 3.1109 | 4.7551 | 4.9704 | 5.1713 |
| (0.25, −0.167, 0.5) | 2.6798 | 2.9934 | 3.1108 | 4.7592 | 4.9694 | 5.1707 |
| (0.25, 0.167, 0.5) | 2.6837 | 2.9933 | 3.1087 | 4.7569 | 4.9706 | 5.1763 |
| (0.125, −0.167, 0) | 2.6585 | 2.9751 | 3.1086 | 4.7659 | 4.9577 | 5.2066 |
| (0.125, −0.167, −0.25) | 2.6517 | 2.9741 | 3.1077 | 4.7763 | 4.9464 | 5.2120 |
| (0, 0.167, 0) | 2.6622 | 2.9664 | 3.1070 | 4.7837 | 4.9364 | 5.2266 |
| (0.125, 0.167, 0) | 2.6619 | 2.9749 | 3.1070 | 4.7636 | 4.9599 | 5.2098 |
| (0.125, 0.167, −0.25) | 2.6552 | 2.9742 | 3.1061 | 4.7741 | 4.9481 | 5.2157 |
| (0.125, −0.167, 0.25) | 2.6583 | 2.9766 | 3.1046 | 4.7631 | 4.9500 | 5.2175 |
| (0.125, −0.167, 0.5) | 2.6517 | 2.9755 | 3.1035 | 4.7735 | 4.9391 | 5.2225 |
| (0.125, 0.167, 0.25) | 2.6619 | 2.9764 | 3.1028 | 4.7609 | 4.9526 | 5.2201 |
| (0, 0.167, −0.25) | 2.6553 | 2.9676 | 3.1031 | 4.7847 | 4.9249 | 5.2356 |
| (0, 0.167, 0.25) | 2.6552 | 2.9675 | 3.1030 | 4.7842 | 4.9261 | 5.2355 |
| (0.125, 0.167, 0.5) | 2.6554 | 2.9755 | 3.1019 | 4.7714 | 4.9412 | 5.2256 |
| (0.375, 0.333, −0.25) | 2.6496 | 3.0150 | 3.0917 | 4.7633 | 5.0060 | 5.2065 |
| (0.375, −0.333, −0.25) | 2.6472 | 3.0151 | 3.0931 | 4.7643 | 5.0052 | 5.2052 |
| (0, 0.167, 0.5) | 2.6488 | 2.9687 | 3.0990 | 4.7852 | 4.9154 | 5.2338 |
| (0.25, 0.333, 0) | 2.6190 | 2.9958 | 3.0883 | 4.7653 | 5.0253 | 5.2075 |
| (0.25, −0.333, 0) | 2.6147 | 2.9960 | 3.0905 | 4.7669 | 5.0247 | 5.2059 |
| (0.5, 0.333, 0) | 2.6614 | 3.0224 | 3.0952 | 4.7885 | 4.9781 | 5.2069 |
| (0.375, −0.333, 0) | 2.6464 | 3.0150 | 3.0942 | 4.7740 | 5.0036 | 5.2059 |
| (0.5, 0.333, −0.25) | 2.6624 | 3.0228 | 3.0941 | 4.7810 | 4.9725 | 5.2069 |
| (0.5, 0.333, 0.25) | 2.6626 | 3.0228 | 3.0940 | 4.7810 | 4.9716 | 5.2068 |
| (0.25, 0.333, −0.25) | 2.6170 | 2.9945 | 3.0874 | 4.7704 | 5.0222 | 5.2063 |
| (0.375, 0.5, −0.25) | 2.6074 | 3.0158 | 3.0819 | 4.7711 | 5.0234 | 5.1873 |
| (0.375, −0.333, 0.25) | 2.6473 | 3.0143 | 3.0929 | 4.7856 | 4.9829 | 5.2061 |
| (0.375, 0.333, 0) | 2.6492 | 3.0148 | 3.0928 | 4.7731 | 5.0036 | 5.2070 |
| (0.5, 0.333, 0.5) | 2.6636 | 3.0231 | 3.0928 | 4.7734 | 4.9667 | 5.2068 |
| (0.25, −0.333, −0.25) | 2.6129 | 2.9947 | 3.0896 | 4.7721 | 5.0213 | 5.2045 |
| (0.375, −0.333, 0.5) | 2.6481 | 3.0144 | 3.0918 | 4.7751 | 4.9858 | 5.2054 |
| (0.375, 0.333, 0.25) | 2.6500 | 3.0142 | 3.0914 | 4.7845 | 4.9825 | 5.2070 |
| (0.375, 0.333, 0.5) | 2.6504 | 3.0143 | 3.0903 | 4.7737 | 4.9862 | 5.2065 |
| (0.25, 0.333, 0.25) | 2.6203 | 2.9956 | 3.0853 | 4.7750 | 5.0100 | 5.2073 |
| (0.25, 0.5, 0) | 2.5789 | 2.9965 | 3.0787 | 4.7752 | 5.0444 | 5.1896 |
| (0.25, −0.333, 0.25) | 2.6161 | 2.9958 | 3.0876 | 4.7765 | 5.0095 | 5.2057 |
| (0.25, −0.333, 0.5) | 2.6143 | 2.9944 | 3.0866 | 4.7821 | 5.0058 | 5.2044 |
| (0.125, −0.333, 0) | 2.6128 | 2.9757 | 3.0861 | 4.7897 | 5.0029 | 5.2085 |
| (0.5, 0.5, 0.5) | 2.6238 | 3.0240 | 3.0820 | 4.7784 | 4.9876 | 5.1876 |
| (0.25, 0.333, 0.5) | 2.6183 | 2.9944 | 3.0844 | 4.7803 | 5.0066 | 5.2061 |
| (0.125, 0.333, 0) | 2.6156 | 2.9754 | 3.0843 | 4.7879 | 5.0045 | 5.2097 |
| (0.5, 0.5, 0) | 2.6199 | 3.0232 | 3.0840 | 4.7941 | 4.9970 | 5.1878 |
| (0.125, −0.333, −0.25) | 2.6040 | 2.9747 | 3.0836 | 4.8001 | 4.9917 | 5.2067 |
| (0.375, 0.5, 0) | 2.6062 | 3.0157 | 3.0827 | 4.7807 | 5.0215 | 5.1878 |
| (0, 0.333, 0) | 2.6383 | 2.9667 | 3.0834 | 4.8097 | 4.9820 | 5.2108 |
| (0.25, 0.5, −0.25) | 2.5774 | 2.9952 | 3.0774 | 4.7811 | 5.0400 | 5.1886 |
| (0.5, 0.5, 0.25) | 2.6219 | 3.0236 | 3.0830 | 4.7863 | 4.9920 | 5.1877 |
| (0.375, 0.5, 0.5) | 2.6098 | 3.0151 | 3.0799 | 4.7818 | 5.0045 | 5.1873 |
| (0.125, 0.333, −0.25) | 2.6072 | 2.9747 | 3.0821 | 4.7984 | 4.9929 | 5.2080 |
| (0.125, −0.333, 0.25) | 2.6098 | 2.9773 | 3.0810 | 4.7862 | 4.9965 | 5.2075 |
| (0.375, 0.5, 0.25) | 2.6086 | 3.0150 | 3.0808 | 4.7922 | 5.0014 | 5.1879 |
| (0.125, 0.333, 0.25) | 2.6128 | 2.9771 | 3.0792 | 4.7845 | 4.9984 | 5.2089 |
| (0.25, 0.5, 0.25) | 2.5813 | 2.9964 | 3.0749 | 4.7853 | 5.0289 | 5.1893 |
| (0, 0.333, −0.25) | 2.6278 | 2.9681 | 3.0787 | 4.8079 | 4.9738 | 5.2092 |
| (0.125, −0.333, 0.5) | 2.6015 | 2.9763 | 3.0785 | 4.7964 | 4.9857 | 5.2057 |
| (0, 0.333, 0.25) | 2.6276 | 2.9679 | 3.0784 | 4.8075 | 4.9748 | 5.2092 |
| (0.125, 0.333, 0.5) | 2.6048 | 2.9763 | 3.0769 | 4.7949 | 4.9872 | 5.2072 |
| (0, 0.333, 0.5) | 2.6174 | 2.9693 | 3.0736 | 4.8055 | 4.9673 | 5.2076 |
| (0.125, 0.5, 0) | 2.5978 | 2.9759 | 3.0736 | 4.7996 | 5.0257 | 5.1937 |
| (0.25, 0.5, 0.5) | 2.5798 | 2.9950 | 3.0735 | 4.7915 | 5.0242 | 5.1883 |
| (0, 0.5, 0) | 2.6313 | 2.9670 | 3.0712 | 4.8212 | 5.0047 | 5.1964 |
| (0.125, 0.5, −0.25) | 2.5880 | 2.9751 | 3.0705 | 4.8100 | 5.0142 | 5.1924 |
| (0.125, 0.5, 0.25) | 2.5929 | 2.9776 | 3.0679 | 4.7957 | 5.0200 | 5.1930 |
| (0, 0.5, 0.25) | 2.6197 | 2.9684 | 3.0657 | 4.8180 | 4.9983 | 5.1950 |
| (0.125, 0.5, 0.5) | 2.5834 | 2.9768 | 3.0646 | 4.8059 | 5.0089 | 5.1916 |
| (0, 0.5, 0.5) | 2.6082 | 2.9698 | 3.0602 | 4.8146 | 4.9925 | 5.1937 |

BoltzTraP2 returned 3.1321 eV for the valence band's top and 4.7322 eV for the conduction band's bottom. Their difference is a gap of 1.600 eV, against 0.607 eV in the run that relaxed the cell, which had rVV10 and other settings, and no Hubbard term. The gap is left as it is, with no hybrid's correction.

A series can swing between its points, so 40 further k-points beside the edges were calculated and kept out of the fit:

| k | V1 calculated | V1 fitted | C1 calculated | C1 fitted |
| --- | --- | --- | --- | --- |
| (0.246, 0.007, 0.018) | 3.1215 | 3.1215 | 4.7346 | 4.7346 |
| (0.27, −0.019, 0.013) | 3.1226 | 3.1226 | 4.7350 | 4.7350 |
| (0.262, 0.047, −0.048) | 3.1210 | 3.1211 | 4.7342 | 4.7341 |
| (0.301, −0.038, −0.088) | 3.1236 | 3.1236 | 4.7343 | 4.7341 |
| (0.246, 0.007, 0.268) | 3.1213 | 3.1213 | 4.7420 | 4.7420 |
| (0.27, −0.019, 0.263) | 3.1229 | 3.1229 | 4.7440 | 4.7442 |
| (0.262, 0.047, 0.202) | 3.1209 | 3.1209 | 4.7416 | 4.7418 |
| (0.301, −0.038, 0.162) | 3.1244 | 3.1244 | 4.7447 | 4.7453 |
| (0.246, 0.007, −0.482) | 3.1220 | 3.1220 | 4.7447 | 4.7447 |
| (0.27, −0.019, −0.487) | 3.1232 | 3.1232 | 4.7441 | 4.7441 |
| (0.262, 0.047, 0.452) | 3.1213 | 3.1213 | 4.7459 | 4.7459 |
| (0.301, −0.038, 0.412) | 3.1244 | 3.1244 | 4.7481 | 4.7482 |
| (0.246, 0.007, −0.232) | 3.1222 | 3.1222 | 4.7371 | 4.7372 |
| (0.27, −0.019, −0.237) | 3.1229 | 3.1229 | 4.7352 | 4.7350 |
| (0.262, 0.047, −0.298) | 3.1215 | 3.1214 | 4.7382 | 4.7382 |
| (0.301, −0.038, −0.338) | 3.1237 | 3.1236 | 4.7374 | 4.7371 |
| (0.371, 0.007, 0.018) | 3.1281 | 3.1281 | 4.7488 | 4.7487 |
| (0.395, −0.019, 0.013) | 3.1293 | 3.1292 | 4.7539 | 4.7539 |
| (0.387, 0.047, −0.048) | 3.1272 | 3.1271 | 4.7486 | 4.7488 |
| (0.426, −0.038, −0.088) | 3.1294 | 3.1293 | 4.7552 | 4.7559 |
| (0.371, 0.007, 0.268) | 3.1286 | 3.1286 | 4.7587 | 4.7587 |
| (0.395, −0.019, 0.263) | 3.1295 | 3.1294 | 4.7626 | 4.7620 |
| (0.387, 0.047, 0.202) | 3.1282 | 3.1281 | 4.7616 | 4.7613 |
| (0.426, −0.038, 0.162) | 3.1303 | 3.1302 | 4.7671 | 4.7659 |
| (0.371, 0.007, −0.232) | 3.1263 | 3.1263 | 4.7377 | 4.7376 |
| (0.395, −0.019, −0.237) | 3.1271 | 3.1271 | 4.7416 | 4.7421 |
| (0.387, 0.047, −0.298) | 3.1254 | 3.1254 | 4.7406 | 4.7410 |
| (0.426, −0.038, −0.338) | 3.1272 | 3.1272 | 4.7474 | 4.7485 |
| (0.496, 0.007, 0.018) | 3.1321 | 3.1321 | 4.7690 | 4.7690 |
| (−0.48, −0.019, 0.013) | 3.1318 | 3.1317 | 4.7681 | 4.7681 |
| (−0.488, 0.047, −0.048) | 3.1309 | 3.1309 | 4.7697 | 4.7694 |
| (−0.449, −0.038, −0.088) | 3.1308 | 3.1306 | 4.7678 | 4.7670 |
| (0.496, 0.007, 0.268) | 3.1301 | 3.1301 | 4.7627 | 4.7626 |
| (−0.48, −0.019, 0.263) | 3.1296 | 3.1296 | 4.7588 | 4.7595 |
| (−0.488, 0.047, 0.202) | 3.1295 | 3.1295 | 4.7633 | 4.7636 |
| (−0.449, −0.038, 0.162) | 3.1292 | 3.1291 | 4.7564 | 4.7574 |
| (0.496, 0.007, −0.482) | 3.1285 | 3.1285 | 4.7564 | 4.7564 |
| (−0.48, −0.019, −0.487) | 3.1283 | 3.1283 | 4.7564 | 4.7564 |
| (−0.488, 0.047, 0.452) | 3.1274 | 3.1274 | 4.7566 | 4.7568 |
| (−0.449, −0.038, 0.412) | 3.1273 | 3.1273 | 4.7517 | 4.7525 |

Over all the bands, weighted by how near each level is to its edge, the root mean square miss is 0.3 meV. The series overshoots the calculated edges by 2 meV at most.

### Valleys and band edges

A valley is a minimum of a band's distance from the gap. Minima with a barrier of under 15 meV between them count as one valley, which is placed at a point of symmetry if it holds one, and its depth is that of its lowest point. These lie within 0.3 eV of their edge. Copies are those that symmetry makes, less any that are joined in that way, and more copies or bands hold more carriers at the same energy. Each band here holds one electron to a cell, since the two spins are counted apart.

| Carriers | k | Depth (eV) | Copies | Bands |
| --- | --- | --- | --- | --- |
| holes | (0.5, 0, 0) | 0.000 | 1 | 1 |
| holes | (0.5, 0.5, 0.5) | 0.108 | 1 | 1 |
| electrons | (0.306, 0, −0.167) | 0.000 | 2 | 1 |
| electrons | (0, 0, 0.5) | 0.157 | 1 | 1 |
| electrons | (0.5, 0, 0.5) | 0.168 | 1 | 1 |

The highest valence band is 0.07 eV wide among the calculated points, and the lowest conduction band 0.09 eV.

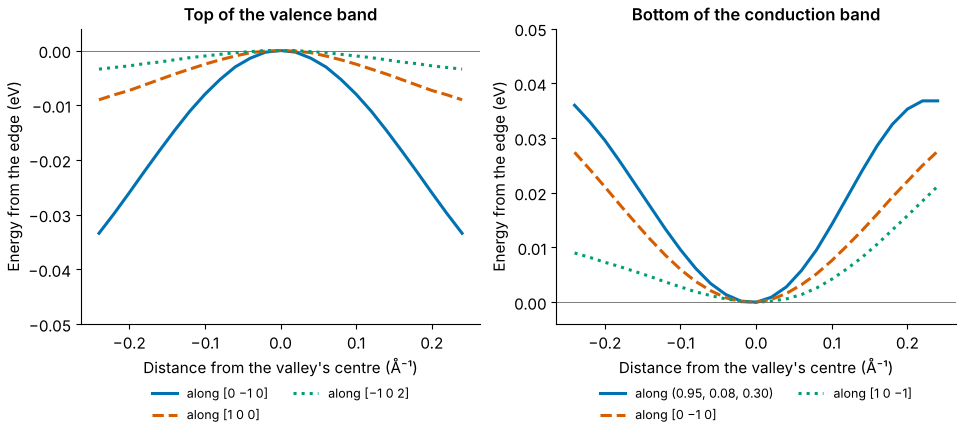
The interpolated bands of K8MnZn2Co2Cu2PtF24 (F1) near each edge, in r²SCAN+U, along the three principal axes of that side's conductivity. Thick lines are the band at the edge, and thin ones any of the next three that come into view. The two panels have their own scales.

The band at the holes' edge, in eV from that edge, through k = (0.5, 0, 0):

| Distance (Å⁻¹) | Along [0 −1 0] | Along [1 0 0] | Along [−1 0 2] |
| --- | --- | --- | --- |
| −0.24 | −0.0334 | −0.0090 | −0.0034 |
| −0.22 | −0.0298 | −0.0081 | −0.0031 |
| −0.20 | −0.0260 | −0.0073 | −0.0028 |
| −0.18 | −0.0221 | −0.0063 | −0.0024 |
| −0.16 | −0.0183 | −0.0053 | −0.0021 |
| −0.14 | −0.0146 | −0.0043 | −0.0017 |
| −0.12 | −0.0111 | −0.0034 | −0.0013 |
| −0.10 | −0.0080 | −0.0025 | −0.0010 |
| −0.08 | −0.0053 | −0.0017 | −0.0007 |
| −0.06 | −0.0030 | −0.0010 | −0.0004 |
| −0.04 | −0.0014 | −0.0004 | −0.0002 |
| −0.02 | −0.0003 | −0.0001 | 0.0000 |
| 0.00 | 0.0000 | 0.0000 | 0.0000 |
| 0.02 | −0.0003 | −0.0001 | 0.0000 |
| 0.04 | −0.0014 | −0.0004 | −0.0002 |
| 0.06 | −0.0030 | −0.0010 | −0.0004 |
| 0.08 | −0.0053 | −0.0017 | −0.0007 |
| 0.10 | −0.0080 | −0.0025 | −0.0010 |
| 0.12 | −0.0111 | −0.0034 | −0.0013 |
| 0.14 | −0.0146 | −0.0043 | −0.0017 |
| 0.16 | −0.0183 | −0.0053 | −0.0021 |
| 0.18 | −0.0221 | −0.0063 | −0.0024 |
| 0.20 | −0.0260 | −0.0073 | −0.0028 |
| 0.22 | −0.0298 | −0.0081 | −0.0031 |
| 0.24 | −0.0334 | −0.0090 | −0.0034 |

Its rise is its mean move away from the gap at ±0.04 Å⁻¹, and a parabola has m/mₑ = 3.81 eV Å² × k² over that rise. These masses are the fitted series' at this one point, and the next section's average over all the warm carriers.

| Along | Rise (meV) | Mass (mₑ) |
| --- | --- | --- |
| [0 −1 0] | 1.40 | 4.4 |
| [1 0 0] | 0.40 | 15 |
| [−1 0 2] | 0.20 | flat |

The band at the electrons' edge, in eV from that edge, through k = (0.306, 0, −0.167):

| Distance (Å⁻¹) | Along (0.95, 0.08, 0.30) | Along [0 −1 0] | Along [1 0 −1] |
| --- | --- | --- | --- |
| −0.24 | 0.0360 | 0.0274 | 0.0090 |
| −0.22 | 0.0330 | 0.0243 | 0.0082 |
| −0.20 | 0.0296 | 0.0211 | 0.0073 |
| −0.18 | 0.0257 | 0.0178 | 0.0065 |
| −0.16 | 0.0216 | 0.0146 | 0.0056 |
| −0.14 | 0.0175 | 0.0115 | 0.0047 |
| −0.12 | 0.0134 | 0.0086 | 0.0037 |
| −0.10 | 0.0096 | 0.0060 | 0.0028 |
| −0.08 | 0.0062 | 0.0038 | 0.0019 |
| −0.06 | 0.0034 | 0.0021 | 0.0012 |
| −0.04 | 0.0014 | 0.0008 | 0.0006 |
| −0.02 | 0.0002 | 0.0001 | 0.0002 |
| 0.00 | 0.0000 | 0.0000 | 0.0000 |
| 0.02 | 0.0009 | 0.0005 | 0.0002 |
| 0.04 | 0.0028 | 0.0016 | 0.0006 |
| 0.06 | 0.0058 | 0.0032 | 0.0014 |
| 0.08 | 0.0096 | 0.0052 | 0.0026 |
| 0.10 | 0.0142 | 0.0076 | 0.0042 |
| 0.12 | 0.0191 | 0.0103 | 0.0061 |
| 0.14 | 0.0240 | 0.0131 | 0.0082 |
| 0.16 | 0.0286 | 0.0161 | 0.0106 |
| 0.18 | 0.0325 | 0.0192 | 0.0132 |
| 0.20 | 0.0353 | 0.0221 | 0.0158 |
| 0.22 | 0.0368 | 0.0250 | 0.0185 |
| 0.24 | 0.0368 | 0.0276 | 0.0212 |

Its rises and masses are found in the same way.

| Along | Rise (meV) | Mass (mₑ) |
| --- | --- | --- |
| (0.95, 0.08, 0.30) | 2.10 | 2.9 |
| [0 −1 0] | 1.20 | 5.1 |
| [1 0 −1] | 0.60 | 10 |

### Effective masses

The mass that counts for conduction averages over every valley and band that the carriers occupy. With one time τ between collisions, σ = ne²τ/m, so the calculated σ/τ and n give the tensor 1/m without any knowledge of τ.

For holes at 300 K, BoltzTraP2 returned these densities and conductivities, with σ/τ in 10¹⁶ S/(m s):

| Fermi level into the band (eV) | Holes per cm³ | xx | xy | xz | yy | yz | zz |
| --- | --- | --- | --- | --- | --- | --- | --- |
| −0.280 | 1.26×10¹⁶ | 0.0002 | 0.0000 | 0.0000 | 0.0029 | 0.0000 | 0.0001 |
| −0.260 | 2.74×10¹⁶ | 0.0005 | 0.0001 | 0.0000 | 0.0063 | 0.0000 | 0.0001 |
| −0.240 | 5.94×10¹⁶ | 0.0010 | 0.0001 | 0.0001 | 0.0136 | 0.0000 | 0.0003 |
| −0.220 | 1.29×10¹⁷ | 0.0023 | 0.0003 | 0.0002 | 0.0295 | 0.0000 | 0.0006 |
| −0.200 | 2.79×10¹⁷ | 0.0049 | 0.0006 | 0.0004 | 0.0639 | 0.0000 | 0.0013 |
| −0.180 | 6.05×10¹⁷ | 0.0107 | 0.0014 | 0.0009 | 0.1386 | 0.0000 | 0.0028 |
| −0.160 | 1.31×10¹⁸ | 0.0231 | 0.0029 | 0.0020 | 0.3001 | 0.0000 | 0.0061 |
| −0.140 | 2.84×10¹⁸ | 0.0500 | 0.0063 | 0.0044 | 0.6493 | −0.0001 | 0.0133 |
| −0.120 | 6.14×10¹⁸ | 0.1079 | 0.0137 | 0.0095 | 1.4016 | −0.0001 | 0.0287 |
| −0.100 | 1.32×10¹⁹ | 0.2319 | 0.0296 | 0.0204 | 3.0115 | −0.0002 | 0.0618 |
| −0.080 | 2.84×10¹⁹ | 0.4933 | 0.0637 | 0.0432 | 6.4058 | −0.0005 | 0.1317 |
| −0.060 | 6.00×10¹⁹ | 1.0283 | 0.1354 | 0.0894 | 13.3415 | −0.0011 | 0.2753 |

Between those rows, the 1.0×10¹⁷ holes per cm³ of a net doping of 10¹⁷ have this σ/τ, in the same unit:

```
    0.001764     0.000223     0.000156
    0.000223     0.022909    -0.000002
    0.000156    -0.000002     0.000469
```

Dividing by ne²/mₑ = 0.2818, also in that unit, gives 1/m in 1/mₑ:

```
    0.00626     0.00079     0.00055
    0.00079     0.08130    -0.00001
    0.00055    -0.00001     0.00167
```

Its principal masses are 12 along [0 1 0], over 30 along [1 0 0] and over 30 along [−1 0 2]. The conductivity mass of grains side by side is their harmonic mean, 33.6 mₑ, which says only that the band is flat and its carriers are localised. The Fermi level lies 0.227 eV from the edge, inside the gap, where one parabolic band of free electrons would hold 3.92×10¹⁵ per cm³. The density-of-states mass is therefore (1.00×10¹⁷/3.92×10¹⁵)^(2/3) = 8.66 mₑ.

With four different tenths of the k-points left out of the fit, though never the two at the edges, the conductivity mass is 33.64, 33.63, 33.66 and 33.65. Its largest change, 0.041 mₑ, is taken as the error from the sampling.

For electrons at 300 K, BoltzTraP2 returned these densities and conductivities, with σ/τ in 10¹⁶ S/(m s):

| Fermi level into the band (eV) | Electrons per cm³ | xx | xy | xz | yy | yz | zz |
| --- | --- | --- | --- | --- | --- | --- | --- |
| −0.270 | 1.39×10¹⁶ | 0.0028 | 0.0000 | 0.0007 | 0.0025 | 0.0000 | 0.0009 |
| −0.250 | 3.02×10¹⁶ | 0.0060 | 0.0001 | 0.0015 | 0.0054 | 0.0000 | 0.0019 |
| −0.230 | 6.54×10¹⁶ | 0.0130 | 0.0002 | 0.0032 | 0.0118 | 0.0000 | 0.0040 |
| −0.210 | 1.42×10¹⁷ | 0.0283 | 0.0004 | 0.0069 | 0.0256 | 0.0001 | 0.0087 |
| −0.190 | 3.07×10¹⁷ | 0.0613 | 0.0009 | 0.0149 | 0.0555 | 0.0001 | 0.0189 |
| −0.170 | 6.66×10¹⁷ | 0.1327 | 0.0019 | 0.0322 | 0.1203 | 0.0003 | 0.0410 |
| −0.150 | 1.44×10¹⁸ | 0.2873 | 0.0040 | 0.0697 | 0.2605 | 0.0007 | 0.0887 |
| −0.130 | 3.12×10¹⁸ | 0.6212 | 0.0087 | 0.1507 | 0.5633 | 0.0015 | 0.1917 |
| −0.110 | 6.75×10¹⁸ | 1.3393 | 0.0187 | 0.3248 | 1.2147 | 0.0031 | 0.4131 |
| −0.090 | 1.45×10¹⁹ | 2.8693 | 0.0399 | 0.6955 | 2.6040 | 0.0067 | 0.8846 |
| −0.070 | 3.11×10¹⁹ | 6.0666 | 0.0840 | 1.4687 | 5.5125 | 0.0141 | 1.8681 |
| −0.050 | 6.55×10¹⁹ | 12.4817 | 0.1706 | 3.0149 | 11.3708 | 0.0285 | 3.8342 |

Between those rows, the 1.0×10¹⁷ electrons per cm³ of a net doping of 10¹⁷ have this σ/τ, in the same unit:

```
    0.019925     0.000279     0.004835
    0.000279     0.018061     0.000047
    0.004835     0.000047     0.006150
```

Dividing by ne²/mₑ = 0.2818, also in that unit, gives 1/m in 1/mₑ:

```
    0.07071     0.00099     0.01716
    0.00099     0.06409     0.00017
    0.01716     0.00017     0.02182
```

Its principal masses are 13 along (0.95, 0.08, 0.30), 16 along [0 1 0] and over 30 along [−1 0 1]. The conductivity mass of grains side by side is their harmonic mean, 19.2 mₑ. The Fermi level lies 0.219 eV from the edge, inside the gap, where one parabolic band of free electrons would hold 5.23×10¹⁵ per cm³. The density-of-states mass is therefore (1.00×10¹⁷/5.23×10¹⁵)^(2/3) = 7.15 mₑ.

With four different tenths of the k-points left out of the fit, though never the two at the edges, the conductivity mass is 19.42, 19.18, 19.20 and 19.27. Its largest change, 0.26 mₑ, is taken as the error from the sampling. BoltzTraP2's four fits and sums, for both carriers, took 17 s on 4 CPUs (AMD EPYC).

Hotter carriers reach further from the edge, where a band is no longer a parabola and other valleys begin:

| Carriers | T (K) | Lightest | Middle | Heaviest | Conductivity mass | Density-of-states mass |
| --- | --- | --- | --- | --- | --- | --- |
| holes | 300 | 12.3 | over 30 | over 30 | over 30 | 8.66 |
| holes | 600 | 25.6 | over 30 | over 30 | over 30 | 6.43 |
| holes | 900 | over 30 | over 30 | over 30 | over 30 | 5.21 |
| electrons | 300 | 13.1 | 15.6 | over 30 | 19.2 | 7.15 |
| electrons | 600 | 24.7 | 27.7 | over 30 | over 30 | 5.46 |
| electrons | 900 | over 30 | over 30 | over 30 | over 30 | 4.41 |

### The undoped crystal

A band holds carriers as N = 2(m kT/2πħ²)^(3/2) levels at its edge would, with m the density-of-states mass above. Heat then excites nᵢ = √(N_c N_v) exp(−E_g/2kT) of each kind. The gap is 1.600 eV, as these bands have it, and is kept at its value for atoms at rest.

| T (K) | N_c (per cm³) | N_v (per cm³) | E_g/2kT | nᵢ (per cm³) | Fermi level above the valence top (eV) |
| --- | --- | --- | --- | --- | --- |
| 300 | 4.80×10²⁰ | 6.39×10²⁰ | 30.95 | 2.01×10⁷ | 0.804 |
| 600 | 9.05×10²⁰ | 1.16×10²¹ | 15.47 | 1.95×10¹⁴ | 0.806 |
| 900 | 1.21×10²¹ | 1.55×10²¹ | 10.32 | 4.53×10¹⁶ | 0.810 |

### Limits

A mass's error bar is its largest change when a tenth of the k-points is left out of the fit. That covers the sampling alone, and not the functional or the model. Any open shell's filling is the one in which the run settled, and wasn't compared with others. No Boltzmann mobility is given. Moments that heat has disordered would scatter the carriers and change their bands, which this calculation leaves out. Whether the crystal can be doped is a question for its defects.

## Molecular dynamics of K8MnZn2Co2Cu2PtF24, polymorph F1

Classical molecular dynamics in a learned interatomic potential, by velocity Verlet with stochastic rescaling of the velocities and of the cell, which sample the constant-temperature, constant-pressure ensemble. It asks whether the structure survives heat, where it melts, and how its atoms move. The nuclei are classical, which overstates the heat capacity and the expansion of light or stiffly bound atoms near room temperature, and understates their motion. The potential has no explicit electrons or spins. The runs last tens of picoseconds in small boxes, so surviving them shows that nothing happens quickly, and says nothing of slow decomposition.

Polymorph F1 has several orderings. Only F2-14 was run, and it stands for orderings that have 100% of the weight at 300 K. No run is long enough for the orderings to come to equilibrium, so each keeps the one that it began with unless atoms are seen to move.

### The box

Relaxed again in the learned potential, the cell has 40 atoms, with a = 5.800, b = 8.061 and c = 11.734 Å, α = 89.8°, β = 88.1° and γ = 89.3°. Its volume is 13.706 Å³ per atom, 0.6% more than in r²SCAN+rVV10. This is the smallest cell with its shortest edges, and all directions below refer to it.

| Atom | Element | x | y | z |
| --- | --- | --- | --- | --- |
| 1 | F | 0.2335 | 0.4914 | 0.1240 |
| 2 | F | 0.8757 | 0.0155 | 0.6310 |
| 3 | F | 0.7491 | 0.4978 | 0.6242 |
| 4 | F | 0.9668 | 0.2532 | 0.2514 |
| 5 | F | 0.2574 | 0.4786 | 0.6175 |
| 6 | F | 0.7621 | 0.0072 | 0.1154 |
| 7 | F | 0.7295 | 0.4926 | 0.1282 |
| 8 | F | 0.3662 | 0.0145 | 0.6546 |
| 9 | F | 0.2576 | 0.0077 | 0.1257 |
| 10 | F | 0.5267 | 0.2450 | 0.4848 |
| 11 | F | 0.0348 | 0.7557 | 0.7485 |
| 12 | F | 0.4960 | 0.7472 | 0.0092 |
| 13 | F | 0.4787 | 0.7526 | 0.5126 |
| 14 | F | 0.9752 | 0.7447 | 0.2336 |
| 15 | F | 0.4988 | 0.2516 | 0.9964 |
| 16 | F | 0.0288 | 0.2454 | 0.7730 |
| 17 | F | 0.2355 | 0.9890 | 0.8876 |
| 18 | F | 0.7584 | 0.5077 | 0.8808 |
| 19 | F | 0.1321 | 0.9891 | 0.3662 |
| 20 | F | 0.7485 | 0.5175 | 0.3791 |
| 21 | F | 0.7338 | 0.9905 | 0.8777 |
| 22 | F | 0.2702 | 0.5083 | 0.8763 |
| 23 | F | 0.6431 | 0.9836 | 0.3435 |
| 24 | F | 0.2491 | 0.5005 | 0.3737 |
| 25 | K | 0.4692 | 0.2485 | 0.2427 |
| 26 | K | 0.0074 | 0.2490 | 0.4918 |
| 27 | K | 0.5273 | 0.7530 | 0.7599 |
| 28 | K | 0.9956 | 0.7488 | 0.0014 |
| 29 | K | 0.9946 | 0.7527 | 0.5012 |
| 30 | K | 0.4584 | 0.7421 | 0.2416 |
| 31 | K | 0.0002 | 0.2501 | 0.0046 |
| 32 | K | 0.5394 | 0.2531 | 0.7620 |
| 33 | Mn | 0.0161 | 0.4993 | 0.7516 |
| 34 | Co | 0.4971 | 0.9991 | 0.0018 |
| 35 | Co | 0.5014 | 0.4987 | 0.4979 |
| 36 | Cu | 0.9605 | 0.9978 | 0.2395 |
| 37 | Cu | 0.0394 | 0.0015 | 0.7611 |
| 38 | Zn | 0.9810 | 0.4996 | 0.2477 |
| 39 | Zn | 0.4979 | 0.4996 | 0.0030 |
| 40 | Pt | 0.5038 | 0.9989 | 0.4992 |

It was repeated 3×2×2 times, which gives 480 atoms and a box 16.1 Å wide at its narrowest. The time step was 2 fs, set by the lightest atom.

### Heating until it flows

Three independent runs began at 100 K and were heated at 20 K/ps at zero pressure, with the cell free to change size and shape. The first run's table has every element. Each row is a mean over 2 ps. An element's order is the projection of its 20 strongest Bragg amplitudes on those of the crystal at rest, Re Σ F(hkl) F₀(hkl)* / Σ |F₀(hkl)|². Vibration lowers it gently, and melting takes it to 0. Its move is the mean squared shift, in Å², of its atoms' mean positions since two rows before. The order counts as lost from where its mean over the atoms stays under 0.25, which sliding layers or turning groups can bring about too. The box flows from where every element's move stays over 1.5 Å².

| T (K) | Enthalpy (meV/atom) | V (Å³/atom) | F order | K order | Mn order | Co order | Cu order | Zn order | Pt order | Mean order | F move | K move | Mn move | Co move | Cu move | Zn move | Pt move |
| --- | --- | --- | --- | --- | --- | --- | --- | --- | --- | --- | --- | --- | --- | --- | --- | --- | --- |
| 120 | 0.0 | 13.831 | 0.98 | 0.98 | 1.00 | 1.00 | 1.00 | 1.00 | 1.00 | 0.98 | 0.00 | 0.00 | 0.00 | 0.00 | 0.00 | 0.00 | 0.00 |
| 160 | 11.5 | 13.841 | 0.97 | 0.97 | 1.00 | 1.00 | 1.00 | 0.99 | 1.00 | 0.97 | 0.00 | 0.00 | 0.00 | 0.00 | 0.00 | 0.00 | 0.00 |
| 200 | 20.4 | 13.863 | 0.96 | 0.97 | 1.00 | 0.99 | 0.99 | 0.99 | 1.00 | 0.97 | 0.00 | 0.00 | 0.00 | 0.00 | 0.00 | 0.00 | 0.00 |
| 240 | 32.8 | 13.898 | 0.95 | 0.96 | 1.00 | 0.99 | 0.99 | 0.99 | 1.00 | 0.96 | 0.00 | 0.00 | 0.00 | 0.00 | 0.00 | 0.00 | 0.00 |
| 280 | 43.5 | 13.944 | 0.95 | 0.95 | 1.00 | 0.99 | 0.99 | 0.99 | 0.99 | 0.96 | 0.00 | 0.00 | 0.00 | 0.00 | 0.00 | 0.00 | 0.00 |
| 320 | 53.3 | 13.990 | 0.94 | 0.95 | 0.99 | 0.99 | 0.99 | 0.99 | 0.99 | 0.95 | 0.00 | 0.00 | 0.00 | 0.00 | 0.00 | 0.00 | 0.00 |
| 360 | 61.2 | 14.001 | 0.93 | 0.94 | 0.99 | 0.99 | 0.99 | 0.98 | 0.99 | 0.95 | 0.00 | 0.00 | 0.00 | 0.00 | 0.00 | 0.00 | 0.00 |
| 400 | 73.8 | 14.053 | 0.93 | 0.93 | 0.99 | 0.99 | 0.99 | 0.98 | 0.99 | 0.94 | 0.00 | 0.00 | 0.00 | 0.00 | 0.00 | 0.00 | 0.00 |
| 440 | 83.8 | 14.110 | 0.92 | 0.93 | 0.99 | 0.99 | 0.99 | 0.98 | 0.99 | 0.93 | 0.00 | 0.00 | 0.00 | 0.00 | 0.00 | 0.00 | 0.00 |
| 480 | 93.8 | 14.069 | 0.92 | 0.93 | 0.99 | 0.99 | 0.99 | 0.98 | 0.99 | 0.93 | 0.00 | 0.00 | 0.00 | 0.00 | 0.00 | 0.00 | 0.00 |
| 520 | 104.3 | 14.166 | 0.90 | 0.91 | 0.99 | 0.98 | 0.99 | 0.97 | 0.99 | 0.92 | 0.00 | 0.00 | 0.00 | 0.00 | 0.00 | 0.00 | 0.00 |
| 560 | 114.9 | 14.242 | 0.89 | 0.91 | 0.99 | 0.98 | 0.98 | 0.97 | 0.99 | 0.91 | 0.00 | 0.00 | 0.00 | 0.00 | 0.00 | 0.00 | 0.00 |
| 600 | 123.7 | 14.243 | 0.87 | 0.90 | 0.99 | 0.98 | 0.98 | 0.97 | 0.99 | 0.90 | 0.00 | 0.00 | 0.00 | 0.00 | 0.00 | 0.00 | 0.00 |
| 640 | 134.2 | 14.258 | 0.88 | 0.90 | 0.99 | 0.98 | 0.98 | 0.97 | 0.99 | 0.90 | 0.00 | 0.00 | 0.00 | 0.00 | 0.00 | 0.00 | 0.00 |
| 680 | 145.8 | 14.294 | 0.86 | 0.89 | 0.99 | 0.98 | 0.98 | 0.96 | 0.99 | 0.89 | 0.01 | 0.00 | 0.00 | 0.00 | 0.00 | 0.00 | 0.00 |
| 720 | 155.5 | 14.364 | 0.85 | 0.88 | 0.99 | 0.98 | 0.98 | 0.96 | 0.99 | 0.88 | 0.01 | 0.00 | 0.00 | 0.00 | 0.00 | 0.00 | 0.00 |
| 760 | 169.6 | 14.369 | 0.84 | 0.87 | 0.98 | 0.98 | 0.98 | 0.96 | 0.99 | 0.88 | 0.01 | 0.00 | 0.00 | 0.00 | 0.00 | 0.00 | 0.00 |
| 800 | 176.8 | 14.421 | 0.84 | 0.87 | 0.98 | 0.98 | 0.98 | 0.97 | 0.99 | 0.87 | 0.01 | 0.00 | 0.00 | 0.00 | 0.00 | 0.00 | 0.00 |
| 840 | 188.3 | 14.490 | 0.82 | 0.88 | 0.98 | 0.98 | 0.98 | 0.96 | 0.98 | 0.86 | 0.01 | 0.00 | 0.00 | 0.00 | 0.00 | 0.00 | 0.00 |
| 880 | 205.5 | 14.614 | 0.81 | 0.85 | 0.98 | 0.97 | 0.97 | 0.95 | 0.98 | 0.85 | 0.01 | 0.00 | 0.00 | 0.00 | 0.00 | 0.00 | 0.00 |
| 920 | 215.9 | 14.627 | 0.80 | 0.85 | 0.98 | 0.97 | 0.97 | 0.95 | 0.98 | 0.84 | 0.01 | 0.01 | 0.00 | 0.00 | 0.00 | 0.00 | 0.00 |
| 960 | 212.9 | 14.582 | 0.79 | 0.84 | 0.98 | 0.96 | 0.97 | 0.95 | 0.97 | 0.84 | 0.01 | 0.00 | 0.00 | 0.00 | 0.00 | 0.00 | 0.00 |
| 1000 | 230.1 | 14.579 | 0.78 | 0.84 | 0.98 | 0.97 | 0.97 | 0.95 | 0.98 | 0.83 | 0.01 | 0.01 | 0.00 | 0.00 | 0.00 | 0.00 | 0.00 |
| 1040 | 243.1 | 14.684 | 0.77 | 0.82 | 0.98 | 0.97 | 0.96 | 0.94 | 0.98 | 0.82 | 0.01 | 0.01 | 0.00 | 0.00 | 0.00 | 0.01 | 0.00 |
| 1080 | 252.8 | 14.786 | 0.76 | 0.82 | 0.97 | 0.96 | 0.96 | 0.92 | 0.98 | 0.81 | 0.01 | 0.01 | 0.00 | 0.00 | 0.00 | 0.01 | 0.00 |
| 1120 | 276.4 | 15.017 | 0.73 | 0.81 | 0.97 | 0.96 | 0.95 | 0.92 | 0.98 | 0.79 | 0.01 | 0.01 | 0.01 | 0.00 | 0.00 | 0.01 | 0.01 |
| 1160 | 283.0 | 15.011 | 0.72 | 0.80 | 0.97 | 0.96 | 0.95 | 0.92 | 0.97 | 0.78 | 0.01 | 0.01 | 0.01 | 0.01 | 0.01 | 0.01 | 0.01 |
| 1200 | 294.1 | 15.007 | 0.72 | 0.79 | 0.97 | 0.95 | 0.96 | 0.92 | 0.97 | 0.78 | 0.01 | 0.01 | 0.01 | 0.00 | 0.01 | 0.01 | 0.01 |
| 1240 | 307.5 | 15.026 | 0.71 | 0.79 | 0.97 | 0.95 | 0.95 | 0.92 | 0.97 | 0.77 | 0.01 | 0.01 | 0.01 | 0.00 | 0.00 | 0.01 | 0.01 |
| 1280 | 325.9 | 15.133 | 0.68 | 0.77 | 0.97 | 0.94 | 0.94 | 0.91 | 0.96 | 0.75 | 0.02 | 0.01 | 0.01 | 0.01 | 0.01 | 0.01 | 0.01 |
| 1320 | 336.2 | 15.312 | 0.68 | 0.77 | 0.96 | 0.94 | 0.94 | 0.89 | 0.97 | 0.75 | 0.02 | 0.01 | 0.01 | 0.01 | 0.01 | 0.01 | 0.01 |
| 1360 | 338.8 | 15.373 | 0.67 | 0.75 | 0.96 | 0.95 | 0.94 | 0.89 | 0.97 | 0.74 | 0.02 | 0.01 | 0.01 | 0.01 | 0.01 | 0.02 | 0.01 |
| 1400 | 360.8 | 15.467 | 0.64 | 0.74 | 0.95 | 0.93 | 0.93 | 0.88 | 0.95 | 0.71 | 0.02 | 0.01 | 0.01 | 0.01 | 0.01 | 0.02 | 0.01 |
| 1440 | 363.6 | 15.442 | 0.64 | 0.74 | 0.96 | 0.93 | 0.92 | 0.89 | 0.95 | 0.71 | 0.02 | 0.01 | 0.01 | 0.01 | 0.01 | 0.02 | 0.01 |
| 1480 | 380.4 | 15.418 | 0.62 | 0.73 | 0.96 | 0.92 | 0.93 | 0.87 | 0.96 | 0.70 | 0.02 | 0.02 | 0.02 | 0.01 | 0.02 | 0.01 | 0.01 |
| 1520 | 393.5 | 15.531 | 0.60 | 0.71 | 0.96 | 0.92 | 0.92 | 0.86 | 0.96 | 0.69 | 0.03 | 0.02 | 0.02 | 0.01 | 0.02 | 0.02 | 0.01 |
| 1560 | 390.1 | 15.613 | 0.62 | 0.72 | 0.94 | 0.93 | 0.93 | 0.88 | 0.95 | 0.70 | 0.03 | 0.02 | 0.01 | 0.01 | 0.02 | 0.03 | 0.02 |
| 1600 | 410.4 | 15.888 | 0.58 | 0.69 | 0.94 | 0.91 | 0.92 | 0.87 | 0.95 | 0.67 | 0.04 | 0.02 | 0.02 | 0.02 | 0.02 | 0.04 | 0.02 |
| 1640 | 439.5 | 16.053 | 0.52 | 0.67 | 0.94 | 0.89 | 0.89 | 0.84 | 0.94 | 0.62 | 0.21 | 0.03 | 0.03 | 0.04 | 0.03 | 0.06 | 0.03 |
| 1680 | 504.8 | 17.096 | 0.33 | 0.53 | 0.87 | 0.81 | 0.79 | 0.67 | 0.88 | 0.47 | 0.76 | 0.13 | 0.12 | 0.17 | 0.14 | 0.26 | 0.14 |
| 1720 | 559.8 | 18.734 | 0.05 | 0.14 | 0.43 | 0.37 | 0.34 | 0.26 | 0.65 | 0.13 | 5.83 | 3.32 | 3.28 | 2.18 | 3.90 | 2.97 | 1.36 |
| 1760 | 609.1 | 20.931 | 0.00 | -0.01 | 0.06 | 0.06 | 0.00 | 0.09 | 0.38 | 0.02 | 16.49 | 15.89 | 16.02 | 9.96 | 14.08 | 11.51 | 4.36 |
| 1800 | 624.2 | 22.085 | 0.00 | 0.01 | 0.12 | 0.01 | 0.02 | -0.01 | 0.08 | 0.01 | 24.29 | 26.47 | 13.81 | 18.56 | 16.01 | 20.61 | 15.46 |
| 1840 | 635.2 | 22.251 | 0.00 | 0.00 | 0.03 | 0.02 | -0.01 | 0.00 | 0.05 | 0.00 | 25.16 | 31.54 | 6.55 | 16.84 | 24.54 | 20.95 | 22.11 |
| 1880 | 646.6 | 22.032 | 0.00 | 0.00 | 0.03 | -0.01 | -0.01 | 0.00 | -0.04 | 0.00 | 24.87 | 29.20 | 15.98 | 14.56 | 26.20 | 11.20 | 15.72 |
| 1920 | 662.3 | 22.705 | 0.00 | 0.00 | -0.02 | 0.00 | 0.00 | -0.02 | -0.01 | 0.00 | 22.91 | 27.32 | 13.17 | 13.26 | 21.61 | 13.48 | 10.34 |
| 1960 | 680.7 | 23.602 | 0.00 | -0.01 | -0.01 | 0.02 | -0.02 | 0.00 | -0.02 | 0.00 | 23.76 | 30.41 | 17.35 | 12.59 | 14.18 | 17.68 | 13.25 |

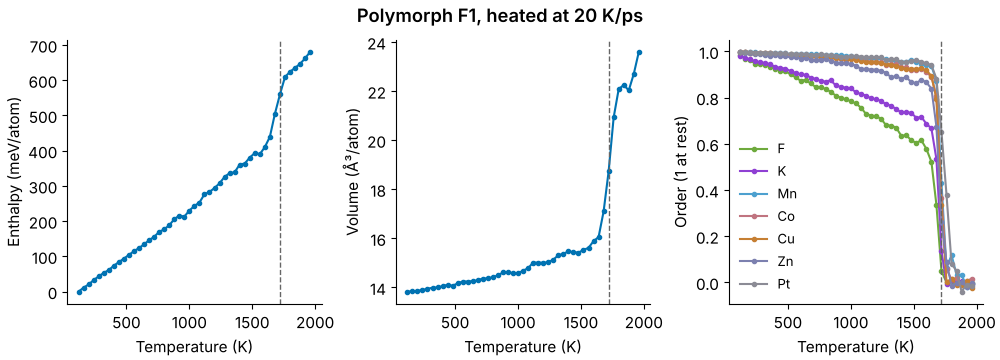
The enthalpy (from the first point), volume and each element's order as polymorph F1 is heated at 20 K/ps in the learned potential. The dashed line, at 1720 K, is where the order's mean over the atoms falls under 0.25 for good.

Heated at 20 K/ps, the crystal lost its order at about 1720 K, and all its atoms flowed from about 1760 K. A perfect crystal with no surface superheats at this rate, so it would melt below where it flowed.

Another run, with the order's mean over the atoms, and the least move among the elements:

| T (K) | Enthalpy (meV/atom) | V (Å³/atom) | Mean order | Move |
| --- | --- | --- | --- | --- |
| 120 | 0.0 | 13.800 | 0.98 | 0.00 |
| 160 | 8.9 | 13.832 | 0.98 | 0.00 |
| 200 | 19.3 | 13.889 | 0.97 | 0.00 |
| 240 | 32.5 | 13.917 | 0.96 | 0.00 |
| 280 | 41.3 | 13.967 | 0.96 | 0.00 |
| 320 | 49.7 | 13.953 | 0.95 | 0.00 |
| 360 | 62.3 | 14.006 | 0.94 | 0.00 |
| 400 | 72.7 | 14.042 | 0.94 | 0.00 |
| 440 | 84.3 | 14.077 | 0.93 | 0.00 |
| 480 | 95.7 | 14.126 | 0.92 | 0.00 |
| 520 | 103.6 | 14.131 | 0.92 | 0.00 |
| 560 | 116.4 | 14.183 | 0.90 | 0.00 |
| 600 | 127.2 | 14.228 | 0.90 | 0.00 |
| 640 | 136.9 | 14.263 | 0.90 | 0.00 |
| 680 | 146.2 | 14.293 | 0.89 | 0.00 |
| 720 | 155.4 | 14.380 | 0.88 | 0.00 |
| 760 | 168.7 | 14.430 | 0.87 | 0.00 |
| 800 | 178.7 | 14.443 | 0.86 | 0.00 |
| 840 | 185.6 | 14.481 | 0.86 | 0.00 |
| 880 | 197.4 | 14.494 | 0.86 | 0.00 |
| 920 | 208.7 | 14.600 | 0.84 | 0.00 |
| 960 | 220.6 | 14.594 | 0.82 | 0.00 |
| 1000 | 240.7 | 14.763 | 0.82 | 0.00 |
| 1040 | 244.9 | 14.826 | 0.81 | 0.00 |
| 1080 | 250.9 | 14.736 | 0.81 | 0.00 |
| 1120 | 272.0 | 14.746 | 0.80 | 0.00 |
| 1160 | 282.5 | 15.053 | 0.78 | 0.00 |
| 1200 | 291.0 | 15.109 | 0.78 | 0.01 |
| 1240 | 305.0 | 14.883 | 0.78 | 0.01 |
| 1280 | 321.8 | 15.155 | 0.75 | 0.01 |
| 1320 | 324.1 | 15.108 | 0.76 | 0.01 |
| 1360 | 344.6 | 15.264 | 0.74 | 0.01 |
| 1400 | 349.2 | 15.362 | 0.73 | 0.01 |
| 1440 | 369.7 | 15.541 | 0.70 | 0.01 |
| 1480 | 372.1 | 15.621 | 0.69 | 0.02 |
| 1520 | 392.9 | 15.640 | 0.68 | 0.01 |
| 1560 | 413.8 | 15.922 | 0.66 | 0.03 |
| 1600 | 425.0 | 16.062 | 0.64 | 0.02 |
| 1640 | 464.9 | 16.688 | 0.54 | 0.07 |
| 1680 | 497.7 | 17.525 | 0.41 | 0.12 |
| 1720 | 553.4 | 19.182 | 0.13 | 1.21 |
| 1760 | 614.3 | 21.019 | 0.02 | 8.11 |
| 1800 | 610.2 | 21.958 | 0.01 | 11.62 |
| 1840 | 635.2 | 22.508 | 0.01 | 12.43 |
| 1880 | 654.5 | 23.153 | 0.00 | 14.88 |
| 1920 | 666.3 | 24.176 | 0.00 | 15.08 |

Another run, with the order's mean over the atoms, and the least move among the elements:

| T (K) | Enthalpy (meV/atom) | V (Å³/atom) | Mean order | Move |
| --- | --- | --- | --- | --- |
| 120 | 0.0 | 13.780 | 0.99 | 0.00 |
| 160 | 9.6 | 13.844 | 0.98 | 0.00 |
| 200 | 19.5 | 13.866 | 0.97 | 0.00 |
| 240 | 30.3 | 13.884 | 0.97 | 0.00 |
| 280 | 39.6 | 13.965 | 0.96 | 0.00 |
| 320 | 48.0 | 13.919 | 0.95 | 0.00 |
| 360 | 61.9 | 14.015 | 0.94 | 0.00 |
| 400 | 71.5 | 14.046 | 0.94 | 0.00 |
| 440 | 85.7 | 14.094 | 0.92 | 0.00 |
| 480 | 94.5 | 14.115 | 0.92 | 0.00 |
| 520 | 106.7 | 14.145 | 0.91 | 0.00 |
| 560 | 115.0 | 14.199 | 0.91 | 0.00 |
| 600 | 129.3 | 14.266 | 0.89 | 0.00 |
| 640 | 140.7 | 14.281 | 0.89 | 0.00 |
| 680 | 148.2 | 14.294 | 0.89 | 0.00 |
| 720 | 159.1 | 14.417 | 0.88 | 0.00 |
| 760 | 170.0 | 14.380 | 0.87 | 0.00 |
| 800 | 185.1 | 14.502 | 0.86 | 0.00 |
| 840 | 192.2 | 14.468 | 0.86 | 0.00 |
| 880 | 197.8 | 14.463 | 0.85 | 0.00 |
| 920 | 219.1 | 14.583 | 0.84 | 0.00 |
| 960 | 220.6 | 14.610 | 0.85 | 0.00 |
| 1000 | 222.8 | 14.550 | 0.84 | 0.00 |
| 1040 | 241.3 | 14.689 | 0.82 | 0.00 |
| 1080 | 255.3 | 14.817 | 0.80 | 0.00 |
| 1120 | 271.4 | 14.891 | 0.80 | 0.00 |
| 1160 | 282.1 | 14.981 | 0.79 | 0.00 |
| 1200 | 294.0 | 15.039 | 0.78 | 0.01 |
| 1240 | 305.4 | 15.073 | 0.76 | 0.01 |
| 1280 | 327.2 | 15.286 | 0.75 | 0.01 |
| 1320 | 339.0 | 15.303 | 0.74 | 0.01 |
| 1360 | 340.8 | 15.199 | 0.74 | 0.01 |
| 1400 | 356.6 | 15.434 | 0.71 | 0.01 |
| 1440 | 355.0 | 15.325 | 0.73 | 0.01 |
| 1480 | 361.9 | 15.350 | 0.72 | 0.01 |
| 1520 | 372.9 | 15.361 | 0.71 | 0.01 |
| 1560 | 401.9 | 15.645 | 0.68 | 0.01 |
| 1600 | 422.8 | 15.995 | 0.65 | 0.02 |
| 1640 | 452.8 | 16.390 | 0.57 | 0.03 |
| 1680 | 476.0 | 16.636 | 0.54 | 0.08 |
| 1720 | 523.1 | 18.238 | 0.26 | 0.84 |
| 1760 | 576.0 | 20.025 | 0.05 | 5.31 |
| 1800 | 634.5 | 21.326 | 0.01 | 11.17 |
| 1840 | 633.4 | 22.354 | 0.00 | 6.91 |
| 1880 | 640.6 | 23.249 | 0.00 | 8.26 |
| 1920 | 667.6 | 24.135 | 0.00 | 10.46 |
| 1960 | 690.3 | 25.149 | 0.01 | 16.49 |

Read in the same way, the runs give:

| Run | Order lost (K) | Flows (K) |
| --- | --- | --- |
| 1 | 1720 | 1760 |
| 2 | 1720 | 1760 |
| 3 | 1760 | 1760 |

Over 3 independent heating runs the order was lost at 1733 ± 20 K. That error is the runs' scatter, and leaves out the potential's own. It is the standard error of the mean, or half the step between rows if that is larger.

### The crystal beside its own melt

A second copy of the box was melted, and cooled to 1240 K. That melt and the crystal were each followed there for 8 ps at zero pressure. The enthalpy is from the crystal at rest. Errors are from five blocks, and are doubled, since blocks so short are correlated.

|  | Enthalpy (meV/atom) | V (Å³/atom) |
| --- | --- | --- |
| Crystal | 337.4 ± 7.2 | 15.083 ± 0.104 |
| Melt | 490.6 ± 6.5 | 20.816 ± 0.461 |

So the heat of melting at that temperature is 490.6 − 337.4 = 153 ± 10 meV per atom, and the volume changes by 20.816/15.083 − 1 = 38%. A melt that is thick at that temperature may not have had time to settle, which those errors leave out.

A surface takes away the barrier to melting, so such a melt was stacked on a slab of the crystal 33.0 Å thick, cut across the b axis where that leaves the least dipole. That gave 1440 atoms, 56.6 Å long, with two interfaces of 437 Å². Copies settled for 4 ps at each temperature and then ran for 40 ps at zero pressure. Melting takes up heat and freezing gives it out, so the enthalpy shows which side grows. The table has it in meV per atom, from the mean of each run's first three values.

| Time (ps) | 1010 K | 1130 K | 1260 K | 1390 K | 1510 K | 1640 K |
| --- | --- | --- | --- | --- | --- | --- |
| 1 | 0.9 | -0.9 | -2.7 | -0.3 | -6.6 | -15.3 |
| 3 | -2.2 | 0.5 | 0.5 | -1.1 | -1.2 | -1.6 |
| 5 | 1.2 | 0.4 | 2.1 | 1.4 | 7.8 | 17.0 |
| 7 | -6.5 | 3.3 | -1.8 | 6.9 | 12.6 | 29.6 |
| 9 | -10.0 | -2.0 | -7.4 | 19.2 | 33.5 | 37.0 |
| 11 | -3.6 | -1.2 | -8.4 | 23.3 | 36.5 | 36.8 |
| 13 | -3.9 | -1.8 | -1.0 | 35.7 | 42.1 | 42.6 |
| 15 | -7.3 | 2.8 | -5.3 | 55.5 | 48.6 | 42.2 |
| 17 | -6.5 | 3.1 | -3.3 | 49.7 | 55.6 | 42.4 |
| 19 | -3.5 | 4.7 | -2.1 | 58.0 | 53.4 | 47.7 |
| 21 | -3.6 | -2.7 | -0.1 | 63.6 | 51.1 | 51.3 |
| 23 | -13.4 | -2.7 | 6.8 | 65.2 | 51.9 | 38.3 |
| 25 | -10.9 | -3.2 | 1.9 | 66.1 | 48.9 | 45.2 |
| 27 | -10.5 | -2.8 | 7.2 | 55.3 | 50.5 | 49.2 |
| 29 | -10.1 | -6.0 | 12.4 | 58.1 | 54.5 | 55.6 |
| 31 | -13.2 | -2.9 | 13.6 | 58.3 | 59.1 | 46.8 |
| 33 | -15.0 | -3.0 | 19.4 | 70.4 | 58.5 | 53.9 |
| 35 | -14.6 | -4.7 | 13.8 | 66.7 | 56.9 | 47.0 |
| 37 | -13.4 | -3.9 | 13.4 | 68.6 | 55.7 | 40.8 |
| 39 | -12.7 | -0.7 | 23.1 | 67.1 | 58.5 | 35.0 |

The mean of the last three values, over the heat of melting of 153 meV per atom, is the run's rise, which is about the share of the box that melted between those times. It misses what melted sooner, so it can be small in a hot run whose slab has gone. Its error is from the scatter between successive values, taken 1.6 times since they are correlated. The table also gives the share of each element's atoms in the slab that ended within 1.5 Å of where they began, and the share of the melt's atoms within 0.7 Å of the crystal's lattice, carried on beyond its faces, at the start and at the end. A run melts if its rise is over 6% and over twice its error. If instead no element kept 30% of its places, its slab counts as gone, by melting while it settled, provided that a colder run melted. Otherwise it has only left its places, as sliding would do too. It grows if half the melt ends on the lattice, or if the enthalpy fell by 6% and the share on the lattice rose by 10 points, since a cold melt also gives out heat by relaxing.

| T (K) | Rise (%) | F kept (%) | K kept (%) | Mn kept (%) | Co kept (%) | Cu kept (%) | Zn kept (%) | Pt kept (%) | Melt on the lattice (%) | Verdict |
| --- | --- | --- | --- | --- | --- | --- | --- | --- | --- | --- |
| 1010 | -9 ± 2 | 90 | 98 | 100 | 100 | 79 | 100 | 92 | 6 to 8 | steady |
| 1130 | -2 ± 2 | 89 | 99 | 100 | 100 | 88 | 100 | 92 | 7 to 12 | steady |
| 1260 | 11 ± 3 | 57 | 69 | 67 | 62 | 73 | 54 | 75 | 4 to 4 | melts |
| 1390 | 44 ± 4 | 1 | 1 | 0 | 0 | 2 | 4 | 4 | 4 to 3 | melts |
| 1510 | 37 ± 3 | 0 | 1 | 0 | 0 | 0 | 0 | 4 | 4 to 3 | melts |
| 1640 | 27 ± 5 | 0 | 0 | 0 | 0 | 0 | 2 | 0 | 4 to 3 | melts |

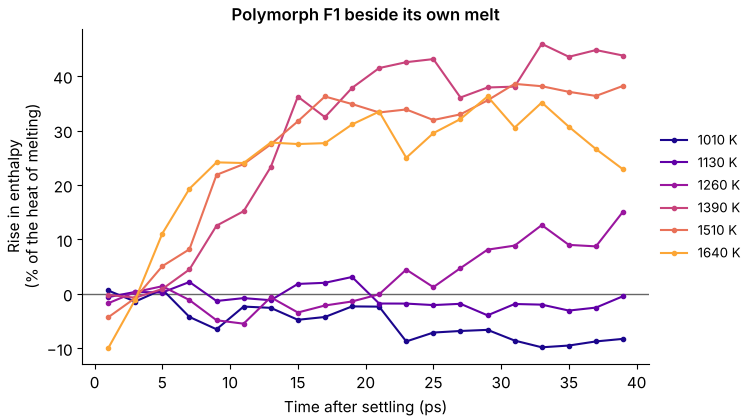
The enthalpy of a box of polymorph F1 and its melt against time, at 6 temperatures, from each run's start and as a share of the heat of melting. A rising line is melting, and a falling one is growth or a relaxing melt. A level line is a slab that neither melts nor grows, or one that has already gone.

Beside its own melt it melted from 1260 K, and at 1130 K did not clearly melt in 40 ps. It was never seen to grow, so the melting point may be well below 1260 K, and below runs in which the slab stood. A complex crystal grows far more slowly than it melts, and a slab this thin can melt a little below the bulk. This is melting to a liquid of the same composition, and a real sample may first split into other compounds, which takes longer than any of these runs.

### Runs at fixed temperatures

Independent runs began from the crystal at rest. Each settled for 10 ps and was measured for 20 ps at zero pressure, and then ran for 20 ps in its mean cell with a weak thermostat, so that the vibrations are undisturbed. The temperatures were chosen from the runs above. The enthalpy is measured from the crystal at rest, and errors are from five blocks.

| T set (K) | T found (K) | Enthalpy (meV/atom) | V (Å³/atom) | a (Å) | b (Å) | c (Å) | α (°) | β (°) | γ (°) |
| --- | --- | --- | --- | --- | --- | --- | --- | --- | --- |
| 300 | 299 | 77.6 ± 0.8 | 13.962 ± 0.006 | 5.843 ± 0.009 | 8.096 ± 0.002 | 11.811 ± 0.011 | 89.96 ± 0.04 | 88.11 ± 0.05 | 89.94 ± 0.11 |
| 500 | 496 | 129.4 ± 0.9 | 14.141 ± 0.008 | 5.876 ± 0.008 | 8.112 ± 0.010 | 11.873 ± 0.006 | 90.10 ± 0.10 | 88.33 ± 0.07 | 90.01 ± 0.07 |
| 725 | 730 | 192.4 ± 0.6 | 14.394 ± 0.016 | 5.925 ± 0.006 | 8.128 ± 0.006 | 11.963 ± 0.018 | 89.97 ± 0.15 | 88.18 ± 0.16 | 90.05 ± 0.17 |
| 950 | 954 | 254.3 ± 3.4 | 14.676 ± 0.034 | 5.973 ± 0.005 | 8.163 ± 0.014 | 12.046 ± 0.024 | 89.79 ± 0.15 | 88.19 ± 0.12 | 90.08 ± 0.10 |
| 1150 | 1152 | 311.6 ± 2.5 | 14.947 ± 0.044 | 5.999 ± 0.007 | 8.203 ± 0.020 | 12.161 ± 0.035 | 90.11 ± 0.15 | 88.10 ± 0.47 | 90.03 ± 0.16 |

A run that is still changing shows a drift. These are successive tenths of each measured stretch, as the enthalpy in meV per atom and V in Å³ per atom.

| Tenth | 300 K | 500 K | 725 K | 950 K | 1150 K |
| --- | --- | --- | --- | --- | --- |
| 1 | 78.6, 13.981 | 128.0, 14.107 | 196.1, 14.449 | 251.2, 14.657 | 314.7, 15.011 |
| 2 | 79.0, 13.924 | 136.2, 14.156 | 193.4, 14.404 | 248.6, 14.623 | 306.5, 14.966 |
| 3 | 79.4, 13.936 | 126.7, 14.115 | 193.4, 14.328 | 241.0, 14.540 | 305.2, 14.852 |
| 4 | 80.1, 13.956 | 126.5, 14.114 | 191.7, 14.383 | 250.3, 14.683 | 318.1, 14.969 |
| 5 | 74.1, 13.977 | 127.1, 14.120 | 187.5, 14.428 | 254.7, 14.733 | 319.1, 15.041 |
| 6 | 77.3, 13.963 | 132.5, 14.176 | 194.5, 14.390 | 260.8, 14.729 | 311.4, 15.031 |
| 7 | 77.5, 13.949 | 129.8, 14.198 | 193.8, 14.376 | 264.7, 14.795 | 301.2, 14.738 |
| 8 | 77.0, 13.973 | 126.8, 14.129 | 190.6, 14.336 | 265.6, 14.764 | 305.0, 14.845 |
| 9 | 75.9, 13.981 | 129.7, 14.138 | 191.6, 14.399 | 252.3, 14.609 | 312.3, 15.014 |
| 10 | 76.8, 13.976 | 130.7, 14.153 | 191.1, 14.445 | 253.5, 14.623 | 322.6, 14.998 |

Straight lines were put through the runs at 300, 500, 725, 950 and 1150 K. They take the two coldest runs, and further ones for as long as the framework stands, no element diffuses and the relaxed frame stays within 3 meV per atom of the coldest's (below). A line's slope is Σ (T − T̄) y / Σ (T − T̄)², where T is the temperature found and Σ (T − T̄)² = 468705 K². With y = ln V, the volume's expansion is 37.570/468705 = 80 ± 3 × 10⁻⁶/K. The same for a, b and c gives 32 ± 2, 15 ± 2 and 34 ± 3 × 10⁻⁶/K. With y the enthalpy in meV, the heat capacity is 128407/468705 = 0.2740 meV/K per atom, or 3.18 ± 0.03 k. The errors are from the blocks' errors, or from the points' scatter about the line where that is larger. These are means over that range with classical nuclei, and a classical harmonic crystal has exactly 3 k.

### Whether it survives

The last frame of each run was relaxed at 0 K, cell and all. A crystal that only vibrated returns to its starting energy, one that gathered defects ends above it, and an end below it is a lower structure or distortion that this box can hold. The framework counts as standing if the order's mean over the atoms is over 0.2 and some element's is over 0.3.

| T (K) | F order | K order | Mn order | Co order | Cu order | Zn order | Pt order | Mean order | Relaxed energy (meV/atom) | Relaxed V (Å³/atom) | Atoms off their sites |
| --- | --- | --- | --- | --- | --- | --- | --- | --- | --- | --- | --- |
| 300 | 0.94 | 0.95 | 0.99 | 0.99 | 0.99 | 0.99 | 0.99 | 0.95 | 0.1 | 13.718 | 0 |
| 500 | 0.91 | 0.92 | 0.99 | 0.99 | 0.99 | 0.98 | 0.99 | 0.92 | 0.1 | 13.720 | 0 |
| 725 | 0.84 | 0.87 | 0.99 | 0.98 | 0.97 | 0.96 | 0.98 | 0.87 | 0.1 | 13.718 | 0 |
| 950 | 0.79 | 0.84 | 0.98 | 0.97 | 0.97 | 0.94 | 0.98 | 0.84 | 0.0 | 13.708 | 0 |
| 1150 | 0.72 | 0.79 | 0.97 | 0.95 | 0.95 | 0.92 | 0.97 | 0.78 | 0.1 | 13.718 | 0 |

The framework stood for 50 ps at 300, 500, 725, 950 and 1150 K. Relaxed at 0 K, the last frame from 300, 500, 725, 950 and 1150 K returned to the starting structure. No element's own diffusion was resolved while the framework stood.

### Thermal motion

The atoms' paths were followed over the last 40 ps of each run.

The mean squared displacement of F, in Å²:

| Time (ps) | 300 K | 500 K | 725 K | 950 K | 1150 K |
| --- | --- | --- | --- | --- | --- |
| 0.05 | 0.059 | 0.098 | 0.145 | 0.190 | 0.234 |
| 0.10 | 0.111 | 0.181 | 0.268 | 0.350 | 0.436 |
| 0.15 | 0.122 | 0.197 | 0.294 | 0.385 | 0.486 |
| 0.25 | 0.131 | 0.208 | 0.307 | 0.400 | 0.519 |
| 0.45 | 0.120 | 0.183 | 0.270 | 0.356 | 0.475 |
| 0.75 | 0.107 | 0.174 | 0.266 | 0.355 | 0.459 |
| 1.35 | 0.113 | 0.179 | 0.267 | 0.354 | 0.456 |
| 2.30 | 0.110 | 0.179 | 0.264 | 0.356 | 0.460 |
| 4.00 | 0.109 | 0.179 | 0.264 | 0.353 | 0.456 |
| 6.00 | 0.114 | 0.179 | 0.266 | 0.354 | 0.465 |
| 8.00 | 0.111 | 0.177 | 0.263 | 0.358 | 0.450 |
| 10.00 | 0.113 | 0.175 | 0.261 | 0.362 | 0.469 |
| 12.00 | 0.109 | 0.179 | 0.260 | 0.349 | 0.461 |
| 14.00 | 0.111 | 0.174 | 0.264 | 0.358 | 0.472 |
| 16.00 | 0.116 | 0.178 | 0.258 | 0.354 | 0.465 |

The mean squared displacement of K, in Å²:

| Time (ps) | 300 K | 500 K | 725 K | 950 K | 1150 K |
| --- | --- | --- | --- | --- | --- |
| 0.05 | 0.041 | 0.070 | 0.101 | 0.131 | 0.161 |
| 0.10 | 0.114 | 0.191 | 0.276 | 0.358 | 0.440 |
| 0.15 | 0.146 | 0.244 | 0.354 | 0.463 | 0.576 |
| 0.25 | 0.096 | 0.156 | 0.238 | 0.325 | 0.443 |
| 0.45 | 0.111 | 0.180 | 0.268 | 0.360 | 0.466 |
| 0.75 | 0.099 | 0.165 | 0.248 | 0.334 | 0.436 |
| 1.35 | 0.100 | 0.163 | 0.243 | 0.326 | 0.426 |
| 2.30 | 0.098 | 0.161 | 0.242 | 0.326 | 0.431 |
| 4.00 | 0.099 | 0.164 | 0.242 | 0.319 | 0.422 |
| 6.00 | 0.098 | 0.165 | 0.243 | 0.322 | 0.421 |
| 8.00 | 0.097 | 0.162 | 0.240 | 0.319 | 0.421 |
| 10.00 | 0.094 | 0.162 | 0.237 | 0.336 | 0.430 |
| 12.00 | 0.099 | 0.164 | 0.240 | 0.323 | 0.435 |
| 14.00 | 0.098 | 0.160 | 0.253 | 0.329 | 0.419 |
| 16.00 | 0.100 | 0.163 | 0.245 | 0.333 | 0.438 |

The mean squared displacement of Mn, in Å²:

| Time (ps) | 300 K | 500 K | 725 K | 950 K | 1150 K |
| --- | --- | --- | --- | --- | --- |
| 0.05 | 0.023 | 0.039 | 0.059 | 0.077 | 0.095 |
| 0.10 | 0.040 | 0.069 | 0.109 | 0.152 | 0.195 |
| 0.15 | 0.041 | 0.071 | 0.117 | 0.171 | 0.226 |
| 0.25 | 0.043 | 0.074 | 0.122 | 0.180 | 0.246 |
| 0.45 | 0.041 | 0.069 | 0.117 | 0.168 | 0.228 |
| 0.75 | 0.035 | 0.063 | 0.111 | 0.161 | 0.219 |
| 1.35 | 0.039 | 0.065 | 0.106 | 0.155 | 0.209 |
| 2.30 | 0.035 | 0.064 | 0.106 | 0.159 | 0.212 |
| 4.00 | 0.036 | 0.064 | 0.103 | 0.156 | 0.212 |
| 6.00 | 0.037 | 0.062 | 0.109 | 0.165 | 0.214 |
| 8.00 | 0.036 | 0.062 | 0.100 | 0.158 | 0.222 |
| 10.00 | 0.035 | 0.062 | 0.099 | 0.162 | 0.200 |
| 12.00 | 0.036 | 0.063 | 0.099 | 0.165 | 0.198 |
| 14.00 | 0.037 | 0.067 | 0.105 | 0.166 | 0.216 |
| 16.00 | 0.039 | 0.061 | 0.101 | 0.165 | 0.254 |

The mean squared displacement of Co, in Å²:

| Time (ps) | 300 K | 500 K | 725 K | 950 K | 1150 K |
| --- | --- | --- | --- | --- | --- |
| 0.05 | 0.021 | 0.035 | 0.054 | 0.071 | 0.090 |
| 0.10 | 0.036 | 0.063 | 0.101 | 0.143 | 0.188 |
| 0.15 | 0.038 | 0.066 | 0.111 | 0.163 | 0.225 |
| 0.25 | 0.042 | 0.072 | 0.123 | 0.175 | 0.250 |
| 0.45 | 0.040 | 0.066 | 0.114 | 0.165 | 0.236 |
| 0.75 | 0.034 | 0.060 | 0.103 | 0.150 | 0.214 |
| 1.35 | 0.038 | 0.063 | 0.104 | 0.150 | 0.211 |
| 2.30 | 0.035 | 0.061 | 0.102 | 0.148 | 0.212 |
| 4.00 | 0.035 | 0.062 | 0.111 | 0.156 | 0.217 |
| 6.00 | 0.037 | 0.061 | 0.106 | 0.155 | 0.214 |
| 8.00 | 0.035 | 0.058 | 0.106 | 0.148 | 0.212 |
| 10.00 | 0.034 | 0.063 | 0.102 | 0.167 | 0.207 |
| 12.00 | 0.035 | 0.060 | 0.101 | 0.150 | 0.220 |
| 14.00 | 0.036 | 0.058 | 0.107 | 0.168 | 0.211 |
| 16.00 | 0.033 | 0.062 | 0.105 | 0.153 | 0.217 |

The mean squared displacement of Cu, in Å²:

| Time (ps) | 300 K | 500 K | 725 K | 950 K | 1150 K |
| --- | --- | --- | --- | --- | --- |
| 0.05 | 0.020 | 0.034 | 0.050 | 0.066 | 0.084 |
| 0.10 | 0.042 | 0.071 | 0.109 | 0.151 | 0.199 |
| 0.15 | 0.047 | 0.082 | 0.131 | 0.187 | 0.260 |
| 0.25 | 0.049 | 0.084 | 0.135 | 0.193 | 0.286 |
| 0.45 | 0.043 | 0.071 | 0.116 | 0.165 | 0.242 |
| 0.75 | 0.039 | 0.070 | 0.113 | 0.161 | 0.237 |
| 1.35 | 0.042 | 0.071 | 0.111 | 0.159 | 0.230 |
| 2.30 | 0.041 | 0.070 | 0.110 | 0.159 | 0.235 |
| 4.00 | 0.040 | 0.070 | 0.112 | 0.155 | 0.223 |
| 6.00 | 0.041 | 0.069 | 0.110 | 0.157 | 0.236 |
| 8.00 | 0.040 | 0.069 | 0.115 | 0.157 | 0.211 |
| 10.00 | 0.040 | 0.068 | 0.112 | 0.165 | 0.246 |
| 12.00 | 0.039 | 0.068 | 0.108 | 0.158 | 0.246 |
| 14.00 | 0.040 | 0.071 | 0.108 | 0.160 | 0.239 |
| 16.00 | 0.041 | 0.068 | 0.106 | 0.157 | 0.236 |

The mean squared displacement of Zn, in Å²:

| Time (ps) | 300 K | 500 K | 725 K | 950 K | 1150 K |
| --- | --- | --- | --- | --- | --- |
| 0.05 | 0.021 | 0.035 | 0.052 | 0.070 | 0.085 |
| 0.10 | 0.043 | 0.074 | 0.115 | 0.161 | 0.203 |
| 0.15 | 0.048 | 0.086 | 0.139 | 0.205 | 0.269 |
| 0.25 | 0.048 | 0.085 | 0.142 | 0.220 | 0.307 |
| 0.45 | 0.046 | 0.075 | 0.126 | 0.192 | 0.274 |
| 0.75 | 0.041 | 0.073 | 0.122 | 0.186 | 0.264 |
| 1.35 | 0.044 | 0.074 | 0.121 | 0.184 | 0.249 |
| 2.30 | 0.041 | 0.072 | 0.117 | 0.181 | 0.256 |
| 4.00 | 0.039 | 0.069 | 0.118 | 0.178 | 0.259 |
| 6.00 | 0.040 | 0.069 | 0.118 | 0.177 | 0.267 |
| 8.00 | 0.040 | 0.069 | 0.120 | 0.178 | 0.249 |
| 10.00 | 0.039 | 0.077 | 0.116 | 0.185 | 0.258 |
| 12.00 | 0.040 | 0.065 | 0.123 | 0.181 | 0.275 |
| 14.00 | 0.042 | 0.068 | 0.122 | 0.194 | 0.249 |
| 16.00 | 0.045 | 0.068 | 0.123 | 0.181 | 0.270 |

The mean squared displacement of Pt, in Å²:

| Time (ps) | 300 K | 500 K | 725 K | 950 K | 1150 K |
| --- | --- | --- | --- | --- | --- |
| 0.05 | 0.008 | 0.013 | 0.019 | 0.025 | 0.032 |
| 0.10 | 0.025 | 0.040 | 0.060 | 0.076 | 0.101 |
| 0.15 | 0.041 | 0.067 | 0.102 | 0.129 | 0.177 |
| 0.25 | 0.063 | 0.101 | 0.156 | 0.201 | 0.289 |
| 0.45 | 0.057 | 0.085 | 0.128 | 0.172 | 0.262 |
| 0.75 | 0.034 | 0.055 | 0.095 | 0.129 | 0.187 |
| 1.35 | 0.045 | 0.074 | 0.110 | 0.144 | 0.206 |
| 2.30 | 0.042 | 0.074 | 0.108 | 0.145 | 0.211 |
| 4.00 | 0.046 | 0.075 | 0.109 | 0.149 | 0.213 |
| 6.00 | 0.048 | 0.074 | 0.109 | 0.146 | 0.224 |
| 8.00 | 0.049 | 0.070 | 0.109 | 0.145 | 0.222 |
| 10.00 | 0.043 | 0.066 | 0.100 | 0.144 | 0.232 |
| 12.00 | 0.044 | 0.067 | 0.108 | 0.130 | 0.220 |
| 14.00 | 0.048 | 0.070 | 0.115 | 0.144 | 0.240 |
| 16.00 | 0.046 | 0.076 | 0.113 | 0.138 | 0.225 |

U is the variance of an atom's position along one direction, for the atoms that kept to one site, with their mean position over each picosecond within 1 Å of it, and B = 8π²U is the thermal factor that diffraction would measure. Their errors are from the scatter among copies of one site, and from how far the run was off its temperature, and are doubled, since the copies don't move independently. The counts and the furthest move compare an atom's mean position in the last picosecond with that in the first, so they leave out vibration and fast turning. D is a sixth of the slope of the mean squared displacement, between a tenth and four tenths of the run. It is resolved if it's over three times its error, from resampling the atoms, and ten atoms went beyond 2 Å, or if it's over twice its error and five went beyond 6 Å. The element then diffuses if two went beyond 6 Å, and otherwise D is an upper limit. Short of that, it changes place if any atom went beyond 2 Å, and strays if over a quarter of its atoms didn't keep to one site. Otherwise it vibrates, off its site if half its atoms ended over 0.5 Å from any.

| T (K) | Element | Atoms | Kept one site | Median from a site (Å) | U (Å²) | B (Å²) | Over 2 Å | Over 6 Å | Furthest (Å) | D (cm²/s) | Verdict |
| --- | --- | --- | --- | --- | --- | --- | --- | --- | --- | --- | --- |
| 300 | F | 288 | 288 | 0.11 | 0.0186 ± 0.0002 | 1.47 ± 0.01 | 0 | 0 | 0.2 | not resolved | vibrates |
| 300 | K | 96 | 96 | 0.06 | 0.0163 ± 0.0002 | 1.29 ± 0.02 | 0 | 0 | 0.1 | not resolved | vibrates |
| 300 | Mn | 12 | 12 | 0.02 | 0.0062 ± 0.0001 | 0.49 ± 0.01 | 0 | 0 | 0.1 | not resolved | vibrates |
| 300 | Co | 24 | 24 | 0.02 | 0.0060 ± 0.0001 | 0.47 ± 0.01 | 0 | 0 | 0.1 | not resolved | vibrates |
| 300 | Cu | 24 | 24 | 0.03 | 0.0067 ± 0.0001 | 0.53 ± 0.01 | 0 | 0 | 0.0 | not resolved | vibrates |
| 300 | Zn | 24 | 24 | 0.02 | 0.0069 ± 0.0001 | 0.54 ± 0.01 | 0 | 0 | 0.1 | not resolved | vibrates |
| 300 | Pt | 12 | 12 | 0.03 | 0.0074 ± 0.0002 | 0.59 ± 0.02 | 0 | 0 | 0.1 | not resolved | vibrates |
| 500 | F | 288 | 288 | 0.13 | 0.0297 ± 0.0005 | 2.35 ± 0.04 | 0 | 0 | 0.3 | not resolved | vibrates |
| 500 | K | 96 | 96 | 0.06 | 0.0270 ± 0.0006 | 2.13 ± 0.04 | 0 | 0 | 0.1 | not resolved | vibrates |
| 500 | Mn | 12 | 12 | 0.03 | 0.0106 ± 0.0003 | 0.84 ± 0.02 | 0 | 0 | 0.1 | not resolved | vibrates |
| 500 | Co | 24 | 24 | 0.03 | 0.0102 ± 0.0002 | 0.80 ± 0.02 | 0 | 0 | 0.1 | not resolved | vibrates |
| 500 | Cu | 24 | 24 | 0.04 | 0.0115 ± 0.0003 | 0.91 ± 0.02 | 0 | 0 | 0.1 | not resolved | vibrates |
| 500 | Zn | 24 | 24 | 0.03 | 0.0119 ± 0.0003 | 0.94 ± 0.02 | 0 | 0 | 0.1 | not resolved | vibrates |
| 500 | Pt | 12 | 12 | 0.03 | 0.0117 ± 0.0004 | 0.93 ± 0.03 | 0 | 0 | 0.1 | not resolved | vibrates |
| 725 | F | 288 | 288 | 0.15 | 0.0444 ± 0.0007 | 3.50 ± 0.05 | 0 | 0 | 0.3 | not resolved | vibrates |
| 725 | K | 96 | 96 | 0.08 | 0.0405 ± 0.0007 | 3.20 ± 0.06 | 0 | 0 | 0.3 | not resolved | vibrates |
| 725 | Mn | 12 | 12 | 0.04 | 0.0178 ± 0.0004 | 1.41 ± 0.03 | 0 | 0 | 0.1 | not resolved | vibrates |
| 725 | Co | 24 | 24 | 0.04 | 0.0173 ± 0.0004 | 1.37 ± 0.03 | 0 | 0 | 0.1 | not resolved | vibrates |
| 725 | Cu | 24 | 24 | 0.06 | 0.0186 ± 0.0005 | 1.47 ± 0.04 | 0 | 0 | 0.1 | not resolved | vibrates |
| 725 | Zn | 24 | 24 | 0.05 | 0.0199 ± 0.0005 | 1.57 ± 0.04 | 0 | 0 | 0.1 | not resolved | vibrates |
| 725 | Pt | 12 | 12 | 0.04 | 0.0181 ± 0.0007 | 1.43 ± 0.05 | 0 | 0 | 0.1 | not resolved | vibrates |
| 950 | F | 288 | 288 | 0.16 | 0.0588 ± 0.0005 | 4.64 ± 0.04 | 0 | 0 | 0.7 | not resolved | vibrates |
| 950 | K | 96 | 96 | 0.10 | 0.0544 ± 0.0007 | 4.30 ± 0.05 | 0 | 0 | 0.3 | not resolved | vibrates |
| 950 | Mn | 12 | 12 | 0.06 | 0.0259 ± 0.0007 | 2.04 ± 0.06 | 0 | 0 | 0.1 | not resolved | vibrates |
| 950 | Co | 24 | 24 | 0.07 | 0.0250 ± 0.0005 | 1.98 ± 0.04 | 0 | 0 | 0.2 | not resolved | vibrates |
| 950 | Cu | 24 | 24 | 0.07 | 0.0267 ± 0.0005 | 2.10 ± 0.04 | 0 | 0 | 0.2 | not resolved | vibrates |
| 950 | Zn | 24 | 24 | 0.07 | 0.0304 ± 0.0007 | 2.40 ± 0.05 | 0 | 0 | 0.2 | not resolved | vibrates |
| 950 | Pt | 12 | 12 | 0.07 | 0.0241 ± 0.0008 | 1.91 ± 0.06 | 0 | 0 | 0.1 | not resolved | vibrates |
| 1150 | F | 288 | 287 | 0.18 | 0.0770 ± 0.0005 | 6.08 ± 0.04 | 0 | 0 | 0.5 | not resolved | vibrates |
| 1150 | K | 96 | 96 | 0.11 | 0.0715 ± 0.0007 | 5.65 ± 0.06 | 0 | 0 | 0.3 | not resolved | vibrates |
| 1150 | Mn | 12 | 12 | 0.10 | 0.0356 ± 0.0007 | 2.81 ± 0.06 | 0 | 0 | 0.2 | not resolved | vibrates |
| 1150 | Co | 24 | 24 | 0.07 | 0.0360 ± 0.0006 | 2.84 ± 0.04 | 0 | 0 | 0.2 | not resolved | vibrates |
| 1150 | Cu | 24 | 24 | 0.07 | 0.0390 ± 0.0008 | 3.08 ± 0.06 | 0 | 0 | 0.2 | not resolved | vibrates |
| 1150 | Zn | 24 | 24 | 0.07 | 0.0431 ± 0.0011 | 3.40 ± 0.09 | 0 | 0 | 0.3 | not resolved | vibrates |
| 1150 | Pt | 12 | 12 | 0.07 | 0.0362 ± 0.0013 | 2.86 ± 0.11 | 0 | 0 | 0.2 | not resolved | vibrates |

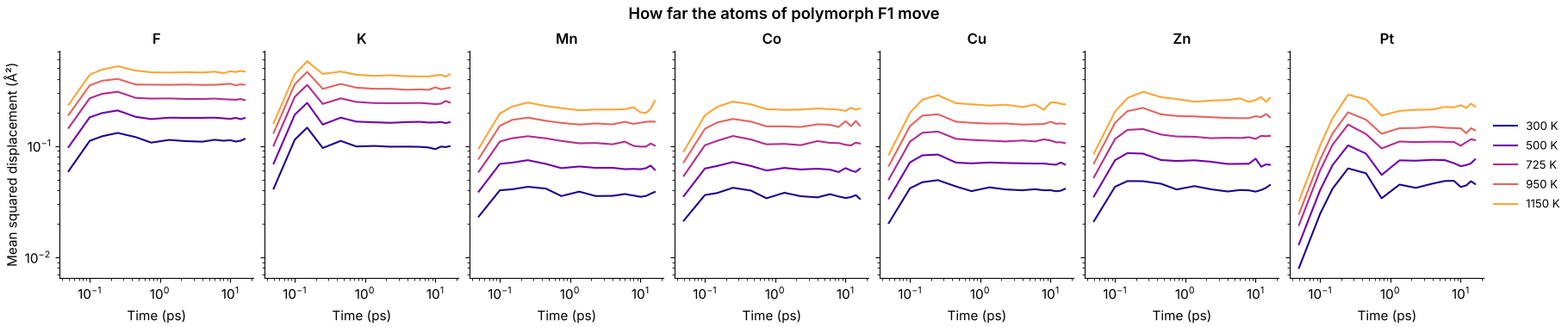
Each element's mean squared displacement against time in polymorph F1, with no defects put in. A level line is bounded motion, such as vibration or a group's turning, and one that keeps rising is hopping, diffusion or the sliding of layers or chains.

### Radial distributions

g(r) is the density of one element's atoms at a distance r from another's, over their mean density. It was gathered in the mean cell in steps of 0.05 Å, and is printed in steps of 0.1 Å from the first that isn't empty.

At 300 K:

| r (Å) | F–F | F–K | F–Mn | F–Co | F–Cu | F–Zn | F–Pt | K–K | K–Mn | K–Co | K–Cu | K–Zn | K–Pt | Mn–Mn | Mn–Co | Mn–Cu | Mn–Zn | Mn–Pt | Co–Co | Co–Cu | Co–Zn | Co–Pt | Cu–Cu | Cu–Zn | Cu–Pt | Zn–Zn | Zn–Pt | Pt–Pt |
| --- | --- | --- | --- | --- | --- | --- | --- | --- | --- | --- | --- | --- | --- | --- | --- | --- | --- | --- | --- | --- | --- | --- | --- | --- | --- | --- | --- | --- |
| 1.75 | 0 | 0 | 0 | 0 | 1.47 | 0.01 | 0 | 0 | 0 | 0 | 0 | 0 | 0 | 0 | 0 | 0 | 0 | 0 | 0 | 0 | 0 | 0 | 0 | 0 | 0 | 0 | 0 | 0 |
| 1.85 | 0 | 0 | 0.02 | 0.79 | 6.84 | 0.87 | 0.18 | 0 | 0 | 0 | 0 | 0 | 0 | 0 | 0 | 0 | 0 | 0 | 0 | 0 | 0 | 0 | 0 | 0 | 0 | 0 | 0 | 0 |
| 1.95 | 0 | 0 | 1.56 | 7.86 | 5.78 | 8.40 | 11.54 | 0 | 0 | 0 | 0 | 0 | 0 | 0 | 0 | 0 | 0 | 0 | 0 | 0 | 0 | 0 | 0 | 0 | 0 | 0 | 0 | 0 |
| 2.05 | 0 | 0 | 10.39 | 11.62 | 5.38 | 11.23 | 6.78 | 0 | 0 | 0 | 0 | 0 | 0 | 0 | 0 | 0 | 0 | 0 | 0 | 0 | 0 | 0 | 0 | 0 | 0 | 0 | 0 | 0 |
| 2.15 | 0 | 0 | 9.45 | 5.25 | 4.17 | 4.36 | 0.20 | 0 | 0 | 0 | 0 | 0 | 0 | 0 | 0 | 0 | 0 | 0 | 0 | 0 | 0 | 0 | 0 | 0 | 0 | 0 | 0 | 0 |
| 2.25 | 0 | 0 | 2.71 | 0.93 | 2.51 | 1.04 | 0 | 0 | 0 | 0 | 0 | 0 | 0 | 0 | 0 | 0 | 0 | 0 | 0 | 0 | 0 | 0 | 0 | 0 | 0 | 0 | 0 | 0 |
| 2.35 | 0 | 0.04 | 0.56 | 0.13 | 0.96 | 0.37 | 0 | 0 | 0 | 0 | 0 | 0 | 0 | 0 | 0 | 0 | 0 | 0 | 0 | 0 | 0 | 0 | 0 | 0 | 0 | 0 | 0 | 0 |
| 2.45 | 0.03 | 0.41 | 0.11 | 0.02 | 0.20 | 0.16 | 0.04 | 0 | 0 | 0 | 0 | 0 | 0 | 0 | 0 | 0 | 0 | 0 | 0 | 0 | 0 | 0 | 0 | 0 | 0 | 0 | 0 | 0 |
| 2.55 | 0.29 | 1.51 | 0.04 | 0 | 0.01 | 0.04 | 0.57 | 0 | 0 | 0 | 0 | 0 | 0 | 0 | 0 | 0 | 0 | 0 | 0 | 0 | 0 | 0 | 0 | 0 | 0 | 0 | 0 | 0 |
| 2.65 | 1.29 | 3.17 | 0 | 0 | 0.01 | 0.02 | 1.80 | 0 | 0 | 0 | 0 | 0 | 0 | 0 | 0 | 0 | 0 | 0 | 0 | 0 | 0 | 0 | 0 | 0 | 0 | 0 | 0 | 0 |
| 2.75 | 3.05 | 4.54 | 0 | 0 | 0 | 0.01 | 1.71 | 0 | 0 | 0 | 0 | 0 | 0 | 0 | 0 | 0 | 0 | 0 | 0 | 0 | 0 | 0 | 0 | 0 | 0 | 0 | 0 | 0 |
| 2.85 | 4.35 | 4.91 | 0 | 0 | 0 | 0 | 0.79 | 0 | 0 | 0 | 0 | 0 | 0 | 0 | 0 | 0 | 0 | 0 | 0 | 0 | 0 | 0 | 0 | 0 | 0 | 0 | 0 | 0 |
| 2.95 | 3.86 | 4.21 | 0 | 0 | 0 | 0 | 0.11 | 0 | 0 | 0 | 0 | 0 | 0.01 | 0 | 0 | 0 | 0 | 0 | 0 | 0 | 0 | 0 | 0 | 0 | 0 | 0 | 0 | 0 |
| 3.05 | 2.32 | 3.04 | 0 | 0 | 0 | 0 | 0.01 | 0 | 0 | 0 | 0.01 | 0 | 0.03 | 0 | 0 | 0 | 0 | 0 | 0 | 0 | 0 | 0 | 0 | 0 | 0 | 0 | 0 | 0 |
| 3.15 | 1.08 | 1.98 | 0 | 0 | 0 | 0 | 0 | 0 | 0.04 | 0.08 | 0.17 | 0.13 | 0.13 | 0 | 0 | 0 | 0 | 0 | 0 | 0 | 0 | 0 | 0 | 0 | 0 | 0 | 0 | 0 |
| 3.25 | 0.46 | 1.16 | 0 | 0 | 0 | 0 | 0 | 0 | 0.55 | 0.65 | 1.15 | 1.17 | 0.85 | 0 | 0 | 0 | 0 | 0 | 0 | 0 | 0 | 0 | 0 | 0 | 0 | 0 | 0 | 0 |
| 3.35 | 0.24 | 0.67 | 0 | 0 | 0 | 0 | 0 | 0 | 2.71 | 3.24 | 4.00 | 4.45 | 2.57 | 0 | 0 | 0 | 0 | 0 | 0 | 0 | 0 | 0 | 0 | 0 | 0 | 0 | 0 | 0 |
| 3.45 | 0.20 | 0.36 | 0 | 0 | 0 | 0 | 0.01 | 0 | 6.47 | 7.38 | 7.87 | 8.91 | 5.63 | 0 | 0 | 0 | 0 | 0 | 0 | 0 | 0 | 0 | 0 | 0 | 0 | 0 | 0 | 0 |
| 3.55 | 0.23 | 0.18 | 0 | 0 | 0 | 0 | 0.02 | 0.06 | 8.89 | 9.38 | 8.58 | 9.78 | 8.38 | 0 | 0 | 0 | 0 | 0 | 0 | 0 | 0 | 0 | 0 | 0 | 0 | 0 | 0 | 0 |
| 3.65 | 0.35 | 0.10 | 0 | 0 | 0 | 0 | 0.05 | 0.27 | 8.28 | 7.79 | 6.90 | 6.75 | 8.47 | 0 | 0 | 0 | 0 | 0 | 0 | 0 | 0 | 0 | 0 | 0 | 0.05 | 0 | 0 | 0 |
| 3.75 | 0.47 | 0.04 | 0.01 | 0 | 0 | 0 | 0.16 | 0.87 | 4.68 | 4.08 | 3.84 | 3.15 | 5.35 | 0 | 0 | 0.03 | 0 | 0 | 0 | 0.17 | 0.04 | 0 | 0 | 0.03 | 0.31 | 0 | 0 | 0 |
| 3.85 | 0.62 | 0.01 | 0.01 | 0.01 | 0.01 | 0 | 0.29 | 2.13 | 2.13 | 1.67 | 1.74 | 0.87 | 2.28 | 0 | 0.32 | 0.57 | 0.05 | 0 | 0 | 2.89 | 0.99 | 0.64 | 0 | 0.64 | 2.49 | 0.37 | 0 | 0 |
| 3.95 | 0.99 | 0 | 0.05 | 0.03 | 0.04 | 0.01 | 0.47 | 3.39 | 0.56 | 0.46 | 0.60 | 0.22 | 0.55 | 0 | 3.05 | 6.54 | 0.61 | 0 | 0 | 7.71 | 5.97 | 6.75 | 0 | 3.31 | 6.84 | 3.00 | 0 | 0 |
| 4.05 | 1.09 | 0 | 0.11 | 0.16 | 0.15 | 0.06 | 0.48 | 3.83 | 0.13 | 0.08 | 0.16 | 0.05 | 0.10 | 0 | 6.53 | 12.67 | 6.20 | 0 | 0 | 7.56 | 9.56 | 13.43 | 0 | 5.79 | 9.23 | 10.20 | 0 | 0 |
| 4.15 | 1.06 | 0 | 0.31 | 0.38 | 0.48 | 0.24 | 0.57 | 3.35 | 0.02 | 0.01 | 0.01 | 0.01 | 0.01 | 0 | 5.14 | 6.35 | 10.77 | 0 | 0 | 5.28 | 4.40 | 5.54 | 0 | 3.08 | 6.02 | 8.78 | 0 | 0 |
| 4.25 | 0.82 | 0.01 | 0.74 | 0.92 | 1.26 | 0.85 | 0.86 | 2.37 | 0 | 0 | 0 | 0.01 | 0 | 0 | 4.24 | 0.87 | 6.11 | 0 | 0 | 2.60 | 2.02 | 0.70 | 0 | 0.58 | 2.57 | 3.33 | 0 | 0 |
| 4.35 | 0.60 | 0.05 | 1.53 | 1.92 | 2.45 | 2.12 | 1.61 | 1.52 | 0 | 0 | 0 | 0 | 0 | 0 | 4.05 | 0.04 | 1.75 | 0 | 0 | 0.78 | 1.83 | 0.04 | 0 | 0.11 | 4.06 | 0.65 | 0 | 0 |
| 4.45 | 0.52 | 0.12 | 3.18 | 3.42 | 3.54 | 3.82 | 2.69 | 0.89 | 0 | 0 | 0 | 0 | 0 | 0 | 1.76 | 0 | 0.19 | 0 | 0 | 0.07 | 1.10 | 0 | 0 | 0.01 | 8.64 | 0.04 | 0 | 0 |
| 4.55 | 0.53 | 0.28 | 4.67 | 4.22 | 3.84 | 4.85 | 3.42 | 0.54 | 0 | 0 | 0 | 0 | 0 | 0 | 0.36 | 0 | 0 | 0 | 0 | 0.04 | 0.40 | 0 | 0 | 0 | 6.69 | 0 | 0 | 0 |
| 4.65 | 0.71 | 0.64 | 4.63 | 3.88 | 3.08 | 4.41 | 3.23 | 0.29 | 0 | 0 | 0 | 0 | 0 | 0 | 0.03 | 0 | 0 | 0 | 0 | 0 | 0.09 | 0 | 0 | 0 | 2.12 | 0 | 0 | 0 |
| 4.75 | 1.02 | 1.37 | 3.13 | 2.71 | 2.23 | 2.75 | 2.32 | 0.16 | 0 | 0 | 0 | 0 | 0 | 0 | 0 | 0 | 0 | 0 | 0 | 0 | 0.02 | 0 | 0 | 0 | 0.28 | 0 | 0 | 0 |
| 4.85 | 1.41 | 2.34 | 1.71 | 1.68 | 1.41 | 1.25 | 1.63 | 0.05 | 0 | 0 | 0 | 0 | 0 | 0 | 0 | 0 | 0 | 0 | 0 | 0 | 0 | 0 | 0 | 0 | 0.03 | 0 | 0 | 0 |
| 4.95 | 1.72 | 3.24 | 0.66 | 0.93 | 0.88 | 0.52 | 1.04 | 0.01 | 0 | 0 | 0 | 0 | 0 | 0 | 0 | 0 | 0 | 0 | 0 | 0 | 0 | 0 | 0 | 0 | 0 | 0 | 0 | 0 |
| 5.05 | 1.76 | 3.23 | 0.19 | 0.46 | 0.52 | 0.20 | 0.60 | 0.01 | 0 | 0 | 0 | 0 | 0 | 0 | 0 | 0 | 0 | 0 | 0 | 0 | 0 | 0 | 0 | 0 | 0 | 0 | 0 | 0 |
| 5.15 | 1.57 | 2.55 | 0.06 | 0.20 | 0.29 | 0.07 | 0.41 | 0.02 | 0 | 0 | 0 | 0 | 0 | 0 | 0 | 0 | 0 | 0 | 0 | 0 | 0 | 0 | 0 | 0 | 0 | 0 | 0 | 0 |
| 5.25 | 1.22 | 1.63 | 0.02 | 0.07 | 0.20 | 0.02 | 0.36 | 0.08 | 0 | 0 | 0 | 0 | 0 | 0 | 0 | 0 | 0 | 0 | 0 | 0.01 | 0 | 0 | 0 | 0.01 | 0 | 0 | 0 | 0 |
| 5.35 | 0.93 | 0.89 | 0.01 | 0.05 | 0.18 | 0.01 | 0.34 | 0.33 | 0 | 0 | 0 | 0 | 0 | 0 | 0 | 0 | 0 | 0.03 | 0 | 0.04 | 0 | 0 | 0.13 | 0.08 | 0 | 0 | 0.03 | 0 |
| 5.45 | 0.82 | 0.47 | 0.05 | 0.09 | 0.17 | 0.02 | 0.21 | 0.85 | 0 | 0 | 0 | 0 | 0 | 0 | 0.01 | 0 | 0 | 0.42 | 0 | 0.28 | 0.06 | 0 | 0.93 | 0.70 | 0 | 0.04 | 0.35 | 0.05 |
| 5.55 | 0.90 | 0.25 | 0.12 | 0.18 | 0.14 | 0.07 | 0.10 | 1.81 | 0 | 0 | 0 | 0 | 0 | 0.67 | 0.60 | 0 | 0.06 | 2.80 | 0.11 | 1.66 | 0.61 | 0.05 | 2.28 | 3.42 | 0 | 0.18 | 2.28 | 0.29 |
| 5.65 | 1.08 | 0.18 | 0.22 | 0.33 | 0.14 | 0.21 | 0.06 | 2.90 | 0 | 0 | 0 | 0 | 0 | 2.35 | 3.63 | 0 | 0.60 | 7.83 | 0.79 | 3.70 | 2.80 | 0.46 | 3.54 | 7.57 | 0 | 1.07 | 4.97 | 2.54 |
| 5.75 | 1.26 | 0.16 | 0.40 | 0.53 | 0.40 | 0.48 | 0.13 | 3.50 | 0 | 0 | 0 | 0 | 0 | 6.35 | 9.06 | 0 | 2.08 | 13.14 | 3.27 | 4.72 | 6.05 | 2.01 | 4.27 | 8.03 | 0 | 3.44 | 5.82 | 6.35 |
| 5.85 | 1.22 | 0.16 | 0.72 | 0.67 | 1.01 | 0.98 | 0.53 | 3.57 | 0 | 0 | 0 | 0 | 0 | 8.61 | 9.19 | 0 | 3.46 | 14.27 | 5.41 | 3.84 | 5.54 | 3.88 | 4.94 | 5.04 | 0 | 4.42 | 4.74 | 8.83 |
| 5.95 | 1.02 | 0.22 | 1.58 | 1.29 | 2.11 | 1.67 | 1.37 | 2.71 | 0 | 0 | 0 | 0 | 0 | 5.79 | 3.35 | 0 | 3.47 | 9.36 | 2.84 | 3.76 | 3.33 | 3.64 | 3.11 | 1.85 | 0 | 2.76 | 4.37 | 6.08 |

At 500 K:

| r (Å) | F–F | F–K | F–Mn | F–Co | F–Cu | F–Zn | F–Pt | K–K | K–Mn | K–Co | K–Cu | K–Zn | K–Pt | Mn–Mn | Mn–Co | Mn–Cu | Mn–Zn | Mn–Pt | Co–Co | Co–Cu | Co–Zn | Co–Pt | Cu–Cu | Cu–Zn | Cu–Pt | Zn–Zn | Zn–Pt | Pt–Pt |
| --- | --- | --- | --- | --- | --- | --- | --- | --- | --- | --- | --- | --- | --- | --- | --- | --- | --- | --- | --- | --- | --- | --- | --- | --- | --- | --- | --- | --- |
| 1.65 | 0 | 0 | 0 | 0 | 0.03 | 0 | 0 | 0 | 0 | 0 | 0 | 0 | 0 | 0 | 0 | 0 | 0 | 0 | 0 | 0 | 0 | 0 | 0 | 0 | 0 | 0 | 0 | 0 |
| 1.75 | 0 | 0 | 0 | 0.02 | 2.04 | 0.05 | 0 | 0 | 0 | 0 | 0 | 0 | 0 | 0 | 0 | 0 | 0 | 0 | 0 | 0 | 0 | 0 | 0 | 0 | 0 | 0 | 0 | 0 |
| 1.85 | 0 | 0 | 0.08 | 1.32 | 6.44 | 1.92 | 0.58 | 0 | 0 | 0 | 0 | 0 | 0 | 0 | 0 | 0 | 0 | 0 | 0 | 0 | 0 | 0 | 0 | 0 | 0 | 0 | 0 | 0 |
| 1.95 | 0 | 0 | 2.51 | 7.71 | 6.03 | 7.83 | 10.38 | 0 | 0 | 0 | 0 | 0 | 0 | 0 | 0 | 0 | 0 | 0 | 0 | 0 | 0 | 0 | 0 | 0 | 0 | 0 | 0 | 0 |
| 2.05 | 0 | 0 | 8.71 | 9.96 | 4.84 | 9.04 | 7.16 | 0 | 0 | 0 | 0 | 0 | 0 | 0 | 0 | 0 | 0 | 0 | 0 | 0 | 0 | 0 | 0 | 0 | 0 | 0 | 0 | 0 |
| 2.15 | 0 | 0 | 8.41 | 5.53 | 3.69 | 4.97 | 0.72 | 0 | 0 | 0 | 0 | 0 | 0 | 0 | 0 | 0 | 0 | 0 | 0 | 0 | 0 | 0 | 0 | 0 | 0 | 0 | 0 | 0 |
| 2.25 | 0 | 0.01 | 3.62 | 1.63 | 2.61 | 1.73 | 0.02 | 0 | 0 | 0 | 0 | 0 | 0 | 0 | 0 | 0 | 0 | 0 | 0 | 0 | 0 | 0 | 0 | 0 | 0 | 0 | 0 | 0 |
| 2.35 | 0.01 | 0.14 | 1.12 | 0.41 | 1.26 | 0.55 | 0.01 | 0 | 0 | 0 | 0 | 0 | 0 | 0 | 0 | 0 | 0 | 0 | 0 | 0 | 0 | 0 | 0 | 0 | 0 | 0 | 0 | 0 |
| 2.45 | 0.11 | 0.68 | 0.32 | 0.10 | 0.43 | 0.27 | 0.08 | 0 | 0 | 0 | 0 | 0 | 0 | 0 | 0 | 0 | 0 | 0 | 0 | 0 | 0 | 0 | 0 | 0 | 0 | 0 | 0 | 0 |
| 2.55 | 0.54 | 1.88 | 0.07 | 0.01 | 0.13 | 0.14 | 0.75 | 0 | 0 | 0 | 0 | 0 | 0 | 0 | 0 | 0 | 0 | 0 | 0 | 0 | 0 | 0 | 0 | 0 | 0 | 0 | 0 | 0 |
| 2.65 | 1.56 | 3.17 | 0.04 | 0 | 0.03 | 0.06 | 1.41 | 0 | 0 | 0 | 0 | 0 | 0 | 0 | 0 | 0 | 0 | 0 | 0 | 0 | 0 | 0 | 0 | 0 | 0 | 0 | 0 | 0 |
| 2.75 | 2.82 | 4.12 | 0 | 0 | 0 | 0.03 | 1.50 | 0 | 0 | 0 | 0 | 0 | 0 | 0 | 0 | 0 | 0 | 0 | 0 | 0 | 0 | 0 | 0 | 0 | 0 | 0 | 0 | 0 |
| 2.85 | 3.64 | 4.22 | 0 | 0 | 0 | 0.01 | 0.92 | 0 | 0 | 0 | 0 | 0.01 | 0 | 0 | 0 | 0 | 0 | 0 | 0 | 0 | 0 | 0 | 0 | 0 | 0 | 0 | 0 | 0 |
| 2.95 | 3.37 | 3.78 | 0 | 0 | 0 | 0.01 | 0.31 | 0 | 0 | 0.01 | 0.01 | 0 | 0.01 | 0 | 0 | 0 | 0 | 0 | 0 | 0 | 0 | 0 | 0 | 0 | 0 | 0 | 0 | 0 |
| 3.05 | 2.40 | 3.00 | 0 | 0 | 0 | 0.01 | 0.06 | 0 | 0.04 | 0.05 | 0.07 | 0.06 | 0.11 | 0 | 0 | 0 | 0 | 0 | 0 | 0 | 0 | 0 | 0 | 0 | 0 | 0 | 0 | 0 |
| 3.15 | 1.39 | 2.14 | 0 | 0 | 0 | 0 | 0.01 | 0 | 0.20 | 0.36 | 0.42 | 0.42 | 0.36 | 0 | 0 | 0 | 0 | 0 | 0 | 0 | 0 | 0 | 0 | 0 | 0 | 0 | 0 | 0 |
| 3.25 | 0.71 | 1.45 | 0 | 0 | 0 | 0 | 0 | 0 | 0.93 | 1.16 | 1.87 | 1.73 | 1.34 | 0 | 0 | 0 | 0 | 0 | 0 | 0 | 0 | 0 | 0 | 0 | 0 | 0 | 0 | 0 |
| 3.35 | 0.39 | 0.90 | 0 | 0 | 0 | 0 | 0 | 0.02 | 2.74 | 3.37 | 4.31 | 4.48 | 3.32 | 0 | 0 | 0 | 0 | 0 | 0 | 0 | 0 | 0 | 0 | 0 | 0 | 0 | 0 | 0 |
| 3.45 | 0.26 | 0.51 | 0 | 0 | 0 | 0 | 0.01 | 0.05 | 6.01 | 5.95 | 6.80 | 7.06 | 5.49 | 0 | 0 | 0 | 0 | 0 | 0 | 0 | 0 | 0 | 0 | 0 | 0 | 0 | 0 | 0 |
| 3.55 | 0.26 | 0.27 | 0 | 0 | 0 | 0 | 0.02 | 0.20 | 7.59 | 8.05 | 7.22 | 7.94 | 7.45 | 0 | 0 | 0 | 0 | 0 | 0 | 0 | 0 | 0 | 0 | 0 | 0 | 0 | 0 | 0 |
| 3.65 | 0.38 | 0.14 | 0 | 0 | 0 | 0 | 0.05 | 0.49 | 7.54 | 7.13 | 6.28 | 6.73 | 7.13 | 0 | 0 | 0.03 | 0 | 0 | 0 | 0.04 | 0.01 | 0.03 | 0 | 0 | 0.03 | 0 | 0 | 0 |
| 3.75 | 0.49 | 0.07 | 0.01 | 0.01 | 0.01 | 0 | 0.11 | 1.17 | 4.92 | 4.75 | 4.29 | 4.26 | 5.21 | 0 | 0 | 0.18 | 0.03 | 0 | 0 | 0.56 | 0.25 | 0.16 | 0 | 0.13 | 0.66 | 0.08 | 0 | 0 |
| 3.85 | 0.65 | 0.03 | 0.05 | 0.02 | 0.02 | 0.01 | 0.18 | 1.92 | 2.70 | 2.64 | 2.29 | 1.76 | 2.89 | 0 | 0.45 | 1.36 | 0.10 | 0 | 0 | 3.34 | 1.37 | 1.31 | 0 | 1.26 | 2.12 | 0.73 | 0 | 0 |
| 3.95 | 0.91 | 0.01 | 0.06 | 0.07 | 0.06 | 0.03 | 0.29 | 2.72 | 1.22 | 1.01 | 1.13 | 0.78 | 1.14 | 0 | 2.40 | 6.51 | 1.48 | 0 | 0 | 6.22 | 5.61 | 7.09 | 0 | 3.02 | 5.07 | 3.78 | 0 | 0 |
| 4.05 | 1.00 | 0.01 | 0.20 | 0.20 | 0.22 | 0.18 | 0.39 | 3.24 | 0.50 | 0.32 | 0.41 | 0.22 | 0.28 | 0 | 5.25 | 9.69 | 5.47 | 0 | 0 | 6.98 | 7.44 | 9.81 | 0 | 4.35 | 6.90 | 6.87 | 0 | 0 |
| 4.15 | 0.95 | 0.01 | 0.40 | 0.45 | 0.58 | 0.47 | 0.64 | 3.02 | 0.16 | 0.09 | 0.11 | 0.05 | 0.08 | 0 | 6.15 | 6.92 | 8.16 | 0 | 0 | 5.29 | 5.29 | 6.86 | 0 | 3.21 | 6.90 | 7.67 | 0 | 0 |
| 4.25 | 0.81 | 0.02 | 0.87 | 1.01 | 1.25 | 1.09 | 1.11 | 2.54 | 0.01 | 0.01 | 0.03 | 0.01 | 0 | 0 | 4.82 | 2.13 | 6.50 | 0 | 0 | 2.96 | 2.80 | 1.65 | 0 | 1.35 | 4.76 | 4.94 | 0 | 0 |
| 4.35 | 0.66 | 0.06 | 1.79 | 1.98 | 2.22 | 2.10 | 1.75 | 1.78 | 0.01 | 0 | 0.01 | 0.01 | 0 | 0 | 3.28 | 0.42 | 3.09 | 0 | 0 | 1.26 | 1.59 | 0.38 | 0 | 0.27 | 5.03 | 1.67 | 0 | 0 |
| 4.45 | 0.58 | 0.17 | 2.92 | 2.97 | 2.96 | 3.34 | 2.55 | 1.14 | 0 | 0 | 0 | 0 | 0 | 0 | 2.17 | 0.06 | 0.84 | 0 | 0 | 0.47 | 0.99 | 0.04 | 0 | 0.08 | 7.14 | 0.61 | 0 | 0 |
| 4.55 | 0.62 | 0.37 | 3.86 | 3.63 | 3.48 | 4.06 | 3.07 | 0.74 | 0 | 0 | 0 | 0 | 0 | 0 | 0.83 | 0 | 0.09 | 0 | 0 | 0.14 | 0.69 | 0.04 | 0 | 0 | 6.13 | 0.07 | 0 | 0 |
| 4.65 | 0.76 | 0.77 | 3.96 | 3.58 | 3.11 | 3.77 | 2.95 | 0.43 | 0 | 0 | 0 | 0 | 0 | 0 | 0.16 | 0 | 0.02 | 0 | 0 | 0 | 0.29 | 0 | 0 | 0 | 3.32 | 0 | 0 | 0 |
| 4.75 | 1.03 | 1.38 | 3.12 | 2.83 | 2.40 | 2.86 | 2.44 | 0.22 | 0 | 0 | 0 | 0 | 0 | 0 | 0.07 | 0 | 0 | 0 | 0 | 0 | 0.12 | 0 | 0 | 0 | 1.05 | 0 | 0 | 0 |
| 4.85 | 1.34 | 2.10 | 2.06 | 1.95 | 1.66 | 1.77 | 1.75 | 0.08 | 0 | 0 | 0 | 0 | 0 | 0 | 0 | 0 | 0 | 0 | 0 | 0 | 0.08 | 0 | 0 | 0 | 0.11 | 0 | 0 | 0 |
| 4.95 | 1.55 | 2.73 | 1.08 | 1.16 | 1.04 | 0.91 | 1.30 | 0.05 | 0 | 0 | 0 | 0 | 0 | 0 | 0 | 0 | 0 | 0 | 0 | 0 | 0.01 | 0 | 0 | 0 | 0 | 0 | 0 | 0 |
| 5.05 | 1.61 | 2.83 | 0.50 | 0.69 | 0.69 | 0.42 | 0.82 | 0.03 | 0 | 0 | 0 | 0 | 0 | 0 | 0 | 0 | 0 | 0 | 0 | 0 | 0.01 | 0 | 0 | 0 | 0.01 | 0 | 0 | 0 |
| 5.15 | 1.49 | 2.47 | 0.17 | 0.32 | 0.48 | 0.16 | 0.60 | 0.07 | 0 | 0 | 0 | 0 | 0 | 0 | 0 | 0 | 0 | 0 | 0 | 0 | 0 | 0 | 0.04 | 0 | 0 | 0 | 0 | 0 |
| 5.25 | 1.29 | 1.85 | 0.06 | 0.16 | 0.30 | 0.08 | 0.38 | 0.20 | 0 | 0 | 0 | 0 | 0 | 0 | 0 | 0 | 0 | 0 | 0 | 0.02 | 0 | 0 | 0.07 | 0.06 | 0 | 0 | 0 | 0 |
| 5.35 | 1.08 | 1.21 | 0.04 | 0.09 | 0.22 | 0.03 | 0.27 | 0.50 | 0 | 0 | 0 | 0 | 0 | 0 | 0.01 | 0 | 0 | 0.08 | 0 | 0.08 | 0.04 | 0.01 | 0.33 | 0.22 | 0 | 0 | 0.14 | 0 |
| 5.45 | 0.96 | 0.70 | 0.04 | 0.09 | 0.15 | 0.04 | 0.16 | 1.00 | 0 | 0 | 0 | 0 | 0 | 0.10 | 0.15 | 0 | 0.04 | 0.58 | 0.03 | 0.37 | 0.23 | 0.05 | 1.01 | 1.12 | 0 | 0.09 | 0.77 | 0.05 |
| 5.55 | 0.97 | 0.39 | 0.11 | 0.15 | 0.15 | 0.09 | 0.10 | 1.65 | 0 | 0 | 0 | 0 | 0 | 0.34 | 1.08 | 0 | 0.16 | 2.67 | 0.26 | 1.42 | 0.94 | 0.15 | 2.02 | 3.40 | 0 | 0.37 | 2.31 | 0.58 |
| 5.65 | 1.05 | 0.24 | 0.18 | 0.28 | 0.22 | 0.22 | 0.10 | 2.43 | 0 | 0 | 0 | 0 | 0 | 2.16 | 3.56 | 0 | 0.79 | 6.64 | 1.00 | 2.85 | 2.66 | 0.56 | 2.82 | 6.35 | 0 | 1.21 | 4.11 | 2.20 |
| 5.75 | 1.12 | 0.19 | 0.41 | 0.53 | 0.47 | 0.47 | 0.24 | 2.93 | 0 | 0 | 0 | 0 | 0 | 5.12 | 7.30 | 0 | 1.38 | 11.13 | 2.67 | 4.00 | 4.55 | 1.60 | 4.06 | 7.01 | 0 | 2.58 | 5.26 | 4.84 |
| 5.85 | 1.11 | 0.19 | 0.76 | 0.81 | 1.04 | 0.97 | 0.62 | 3.05 | 0 | 0 | 0 | 0 | 0 | 7.36 | 7.58 | 0 | 3.01 | 13.36 | 3.61 | 4.52 | 4.84 | 2.90 | 4.11 | 5.09 | 0 | 3.12 | 4.73 | 7.19 |
| 5.95 | 1.02 | 0.28 | 1.43 | 1.38 | 1.80 | 1.55 | 1.32 | 2.75 | 0 | 0 | 0 | 0 | 0 | 6.54 | 4.76 | 0 | 3.29 | 9.88 | 3.18 | 4.39 | 3.56 | 3.33 | 3.38 | 2.78 | 0 | 3.04 | 4.20 | 7.04 |

At 725 K:

| r (Å) | F–F | F–K | F–Mn | F–Co | F–Cu | F–Zn | F–Pt | K–K | K–Mn | K–Co | K–Cu | K–Zn | K–Pt | Mn–Mn | Mn–Co | Mn–Cu | Mn–Zn | Mn–Pt | Co–Co | Co–Cu | Co–Zn | Co–Pt | Cu–Cu | Cu–Zn | Cu–Pt | Zn–Zn | Zn–Pt | Pt–Pt |
| --- | --- | --- | --- | --- | --- | --- | --- | --- | --- | --- | --- | --- | --- | --- | --- | --- | --- | --- | --- | --- | --- | --- | --- | --- | --- | --- | --- | --- |
| 1.65 | 0 | 0 | 0 | 0 | 0.08 | 0 | 0 | 0 | 0 | 0 | 0 | 0 | 0 | 0 | 0 | 0 | 0 | 0 | 0 | 0 | 0 | 0 | 0 | 0 | 0 | 0 | 0 | 0 |
| 1.75 | 0 | 0 | 0.01 | 0.10 | 2.13 | 0.22 | 0.01 | 0 | 0 | 0 | 0 | 0 | 0 | 0 | 0 | 0 | 0 | 0 | 0 | 0 | 0 | 0 | 0 | 0 | 0 | 0 | 0 | 0 |
| 1.85 | 0 | 0 | 0.34 | 1.90 | 6.10 | 2.66 | 1.12 | 0 | 0 | 0 | 0 | 0 | 0 | 0 | 0 | 0 | 0 | 0 | 0 | 0 | 0 | 0 | 0 | 0 | 0 | 0 | 0 | 0 |
| 1.95 | 0 | 0 | 3.03 | 7.23 | 5.99 | 7.22 | 9.49 | 0 | 0 | 0 | 0 | 0 | 0 | 0 | 0 | 0 | 0 | 0 | 0 | 0 | 0 | 0 | 0 | 0 | 0 | 0 | 0 | 0 |
| 2.05 | 0 | 0 | 7.54 | 8.63 | 4.68 | 7.55 | 7.19 | 0 | 0 | 0 | 0 | 0 | 0 | 0 | 0 | 0 | 0 | 0 | 0 | 0 | 0 | 0 | 0 | 0 | 0 | 0 | 0 | 0 |
| 2.15 | 0 | 0 | 7.36 | 5.16 | 3.55 | 4.91 | 1.27 | 0 | 0 | 0 | 0 | 0 | 0 | 0 | 0 | 0 | 0 | 0 | 0 | 0 | 0 | 0 | 0 | 0 | 0 | 0 | 0 | 0 |
| 2.25 | 0 | 0.05 | 4.08 | 2.46 | 2.40 | 2.17 | 0.06 | 0 | 0 | 0 | 0 | 0 | 0 | 0 | 0 | 0 | 0 | 0 | 0 | 0 | 0 | 0 | 0 | 0 | 0 | 0 | 0 | 0 |
| 2.35 | 0.04 | 0.31 | 1.64 | 0.87 | 1.49 | 0.94 | 0.02 | 0 | 0 | 0 | 0 | 0 | 0 | 0 | 0 | 0 | 0 | 0 | 0 | 0 | 0 | 0 | 0 | 0 | 0 | 0 | 0 | 0 |
| 2.45 | 0.23 | 1.08 | 0.63 | 0.31 | 0.68 | 0.40 | 0.16 | 0 | 0 | 0 | 0 | 0 | 0 | 0 | 0 | 0 | 0 | 0 | 0 | 0 | 0 | 0 | 0 | 0 | 0 | 0 | 0 | 0 |
| 2.55 | 0.72 | 2.13 | 0.23 | 0.10 | 0.35 | 0.25 | 0.71 | 0 | 0 | 0 | 0 | 0 | 0 | 0 | 0 | 0 | 0 | 0 | 0 | 0 | 0 | 0 | 0 | 0 | 0 | 0 | 0 | 0 |
| 2.65 | 1.61 | 3.14 | 0.10 | 0.03 | 0.13 | 0.13 | 1.03 | 0 | 0 | 0 | 0 | 0 | 0 | 0 | 0 | 0 | 0 | 0 | 0 | 0 | 0 | 0 | 0 | 0 | 0 | 0 | 0 | 0 |
| 2.75 | 2.60 | 3.58 | 0.05 | 0.01 | 0.04 | 0.11 | 1.27 | 0 | 0 | 0 | 0 | 0 | 0.01 | 0 | 0 | 0 | 0 | 0 | 0 | 0 | 0 | 0 | 0 | 0 | 0 | 0 | 0 | 0 |
| 2.85 | 3.06 | 3.72 | 0 | 0 | 0.01 | 0.04 | 0.91 | 0 | 0 | 0 | 0.02 | 0.01 | 0 | 0 | 0 | 0 | 0 | 0 | 0 | 0 | 0 | 0 | 0 | 0 | 0 | 0 | 0 | 0 |
| 2.95 | 3.00 | 3.29 | 0 | 0.01 | 0.01 | 0.02 | 0.57 | 0 | 0.02 | 0.03 | 0.03 | 0.03 | 0.07 | 0 | 0 | 0 | 0 | 0 | 0 | 0 | 0 | 0 | 0 | 0 | 0 | 0 | 0 | 0 |
| 3.05 | 2.40 | 2.80 | 0 | 0 | 0 | 0.02 | 0.23 | 0 | 0.09 | 0.10 | 0.30 | 0.22 | 0.33 | 0 | 0 | 0 | 0 | 0 | 0 | 0 | 0 | 0 | 0 | 0 | 0 | 0 | 0 | 0 |
| 3.15 | 1.60 | 2.24 | 0.01 | 0 | 0 | 0.02 | 0.09 | 0 | 0.49 | 0.62 | 0.73 | 0.69 | 0.66 | 0 | 0 | 0 | 0 | 0 | 0 | 0 | 0 | 0 | 0 | 0 | 0 | 0 | 0 | 0 |
| 3.25 | 0.99 | 1.59 | 0.01 | 0 | 0 | 0 | 0.02 | 0.01 | 1.39 | 1.54 | 2.09 | 2.33 | 1.75 | 0 | 0 | 0 | 0 | 0 | 0 | 0 | 0 | 0 | 0 | 0 | 0 | 0 | 0 | 0 |
| 3.35 | 0.59 | 1.09 | 0 | 0 | 0 | 0 | 0.01 | 0.07 | 3.00 | 3.39 | 4.13 | 4.14 | 3.10 | 0 | 0 | 0 | 0 | 0 | 0 | 0 | 0 | 0 | 0 | 0 | 0 | 0 | 0 | 0 |
| 3.45 | 0.40 | 0.71 | 0 | 0 | 0 | 0 | 0 | 0.14 | 4.90 | 5.31 | 5.71 | 5.96 | 4.76 | 0 | 0 | 0 | 0 | 0 | 0 | 0 | 0 | 0 | 0 | 0 | 0 | 0 | 0 | 0 |
| 3.55 | 0.35 | 0.45 | 0.01 | 0 | 0 | 0 | 0.02 | 0.31 | 6.82 | 6.62 | 6.50 | 6.69 | 6.60 | 0 | 0 | 0.03 | 0 | 0 | 0 | 0 | 0 | 0 | 0 | 0.01 | 0 | 0 | 0 | 0 |
| 3.65 | 0.42 | 0.25 | 0 | 0 | 0.01 | 0 | 0.06 | 0.66 | 6.27 | 6.46 | 5.64 | 5.99 | 6.03 | 0 | 0 | 0.11 | 0 | 0 | 0 | 0.11 | 0.08 | 0.06 | 0 | 0.10 | 0.14 | 0 | 0 | 0 |
| 3.75 | 0.51 | 0.15 | 0.02 | 0.01 | 0.01 | 0.03 | 0.07 | 1.19 | 5.02 | 4.85 | 4.39 | 4.59 | 5.01 | 0 | 0.24 | 0.29 | 0.08 | 0 | 0 | 0.71 | 0.45 | 0.30 | 0 | 0.43 | 0.73 | 0.19 | 0 | 0 |
| 3.85 | 0.64 | 0.08 | 0.07 | 0.05 | 0.05 | 0.06 | 0.17 | 1.86 | 3.47 | 3.16 | 2.78 | 2.62 | 3.65 | 0 | 0.79 | 2.41 | 0.38 | 0 | 0 | 2.66 | 1.95 | 2.51 | 0 | 1.36 | 2.06 | 1.51 | 0 | 0 |
| 3.95 | 0.81 | 0.03 | 0.14 | 0.09 | 0.12 | 0.13 | 0.25 | 2.39 | 1.83 | 1.75 | 1.69 | 1.46 | 1.77 | 0 | 2.59 | 6.23 | 2.00 | 0 | 0 | 5.64 | 4.73 | 6.45 | 0 | 3.34 | 4.71 | 3.25 | 0 | 0 |
| 4.05 | 0.88 | 0.02 | 0.31 | 0.25 | 0.32 | 0.33 | 0.51 | 2.70 | 0.92 | 0.83 | 0.81 | 0.64 | 0.81 | 0 | 4.30 | 7.93 | 4.14 | 0 | 0 | 6.02 | 6.29 | 8.26 | 0 | 3.31 | 5.53 | 6.00 | 0 | 0 |
| 4.15 | 0.87 | 0.02 | 0.57 | 0.62 | 0.71 | 0.64 | 0.74 | 2.74 | 0.36 | 0.30 | 0.40 | 0.22 | 0.33 | 0 | 5.43 | 6.28 | 6.27 | 0 | 0 | 5.32 | 5.04 | 6.04 | 0 | 2.80 | 6.07 | 6.17 | 0 | 0 |
| 4.25 | 0.79 | 0.04 | 1.03 | 1.11 | 1.25 | 1.20 | 1.20 | 2.41 | 0.15 | 0.10 | 0.18 | 0.09 | 0.14 | 0 | 4.40 | 3.08 | 5.95 | 0 | 0 | 3.43 | 3.30 | 2.67 | 0 | 1.27 | 5.34 | 5.06 | 0 | 0 |
| 4.35 | 0.71 | 0.10 | 1.74 | 1.86 | 1.97 | 2.00 | 1.80 | 1.83 | 0.06 | 0.03 | 0.05 | 0.04 | 0.02 | 0 | 3.86 | 1.01 | 3.76 | 0 | 0 | 2.01 | 1.72 | 1.18 | 0 | 0.81 | 5.91 | 2.51 | 0 | 0 |
| 4.45 | 0.69 | 0.22 | 2.52 | 2.62 | 2.59 | 2.86 | 2.18 | 1.37 | 0.01 | 0.01 | 0.03 | 0.02 | 0.02 | 0 | 1.78 | 0.25 | 2.07 | 0 | 0 | 0.96 | 1.09 | 0.21 | 0 | 0.29 | 5.84 | 0.98 | 0 | 0 |
| 4.55 | 0.73 | 0.44 | 3.21 | 3.12 | 2.96 | 3.23 | 2.70 | 0.89 | 0 | 0 | 0 | 0 | 0 | 0 | 1.11 | 0.04 | 0.78 | 0 | 0 | 0.31 | 0.63 | 0.06 | 0 | 0.11 | 5.31 | 0.67 | 0 | 0 |
| 4.65 | 0.86 | 0.84 | 3.34 | 3.15 | 2.89 | 3.30 | 2.78 | 0.64 | 0 | 0 | 0 | 0 | 0 | 0 | 0.81 | 0.02 | 0.30 | 0 | 0 | 0.11 | 0.63 | 0 | 0 | 0.01 | 4.11 | 0.18 | 0 | 0 |
| 4.75 | 1.03 | 1.35 | 2.98 | 2.72 | 2.38 | 2.79 | 2.33 | 0.35 | 0 | 0 | 0 | 0 | 0 | 0 | 0.34 | 0 | 0.07 | 0 | 0 | 0.05 | 0.37 | 0 | 0 | 0.01 | 2.10 | 0.05 | 0 | 0 |
| 4.85 | 1.22 | 1.85 | 2.21 | 2.15 | 1.86 | 2.06 | 1.82 | 0.20 | 0 | 0 | 0 | 0 | 0 | 0 | 0.02 | 0 | 0.02 | 0 | 0 | 0 | 0.16 | 0 | 0 | 0 | 1.11 | 0.03 | 0 | 0 |
| 4.95 | 1.35 | 2.33 | 1.47 | 1.44 | 1.35 | 1.28 | 1.43 | 0.13 | 0 | 0 | 0 | 0 | 0 | 0 | 0.05 | 0 | 0.02 | 0 | 0 | 0 | 0.08 | 0 | 0 | 0 | 0.20 | 0 | 0 | 0 |
| 5.05 | 1.44 | 2.46 | 0.86 | 0.92 | 0.95 | 0.74 | 1.04 | 0.10 | 0 | 0 | 0 | 0 | 0 | 0 | 0.03 | 0 | 0 | 0 | 0 | 0 | 0.10 | 0 | 0 | 0.01 | 0.12 | 0 | 0 | 0 |
| 5.15 | 1.40 | 2.26 | 0.46 | 0.53 | 0.59 | 0.38 | 0.70 | 0.15 | 0 | 0 | 0 | 0 | 0 | 0 | 0.01 | 0 | 0 | 0 | 0.01 | 0.01 | 0.04 | 0 | 0.04 | 0.03 | 0.01 | 0 | 0.03 | 0 |
| 5.25 | 1.29 | 1.92 | 0.25 | 0.32 | 0.41 | 0.21 | 0.54 | 0.31 | 0 | 0 | 0 | 0 | 0 | 0 | 0.03 | 0 | 0.01 | 0.19 | 0 | 0.03 | 0.01 | 0 | 0.11 | 0.10 | 0 | 0.01 | 0.06 | 0 |
| 5.35 | 1.17 | 1.40 | 0.10 | 0.19 | 0.28 | 0.13 | 0.32 | 0.62 | 0 | 0 | 0 | 0 | 0 | 0.05 | 0.12 | 0 | 0.03 | 0.29 | 0.01 | 0.22 | 0.13 | 0.04 | 0.32 | 0.43 | 0 | 0.03 | 0.36 | 0 |
| 5.45 | 1.07 | 0.95 | 0.08 | 0.16 | 0.22 | 0.09 | 0.24 | 1.05 | 0 | 0 | 0 | 0 | 0 | 0.25 | 0.53 | 0 | 0.10 | 1.26 | 0.06 | 0.64 | 0.40 | 0.04 | 0.94 | 1.46 | 0 | 0.15 | 0.96 | 0.10 |
| 5.55 | 1.05 | 0.61 | 0.12 | 0.16 | 0.20 | 0.15 | 0.20 | 1.55 | 0 | 0 | 0 | 0 | 0 | 0.54 | 1.53 | 0 | 0.23 | 2.65 | 0.30 | 1.47 | 1.08 | 0.17 | 1.74 | 3.16 | 0 | 0.35 | 2.03 | 0.60 |
| 5.65 | 1.07 | 0.40 | 0.21 | 0.31 | 0.33 | 0.27 | 0.22 | 2.08 | 0 | 0 | 0 | 0 | 0 | 1.77 | 2.98 | 0 | 0.80 | 6.24 | 0.91 | 2.37 | 2.41 | 0.60 | 2.39 | 4.90 | 0 | 1.18 | 3.47 | 2.01 |
| 5.75 | 1.08 | 0.30 | 0.43 | 0.54 | 0.61 | 0.53 | 0.37 | 2.49 | 0 | 0 | 0 | 0 | 0 | 3.42 | 5.78 | 0 | 1.34 | 9.44 | 1.90 | 3.63 | 3.49 | 1.19 | 3.20 | 5.76 | 0 | 1.83 | 4.46 | 3.73 |
| 5.85 | 1.07 | 0.30 | 0.81 | 0.84 | 1.01 | 0.96 | 0.67 | 2.57 | 0 | 0 | 0 | 0 | 0 | 5.40 | 5.98 | 0 | 2.20 | 10.31 | 2.79 | 4.11 | 4.04 | 2.30 | 3.82 | 5.41 | 0 | 2.51 | 4.63 | 5.44 |
| 5.95 | 1.02 | 0.36 | 1.27 | 1.32 | 1.56 | 1.38 | 1.19 | 2.45 | 0.01 | 0 | 0.01 | 0.01 | 0.01 | 6.39 | 4.77 | 0 | 2.48 | 9.59 | 2.83 | 3.72 | 3.66 | 2.78 | 3.44 | 3.41 | 0 | 2.71 | 3.56 | 5.14 |

At 950 K:

| r (Å) | F–F | F–K | F–Mn | F–Co | F–Cu | F–Zn | F–Pt | K–K | K–Mn | K–Co | K–Cu | K–Zn | K–Pt | Mn–Mn | Mn–Co | Mn–Cu | Mn–Zn | Mn–Pt | Co–Co | Co–Cu | Co–Zn | Co–Pt | Cu–Cu | Cu–Zn | Cu–Pt | Zn–Zn | Zn–Pt | Pt–Pt |
| --- | --- | --- | --- | --- | --- | --- | --- | --- | --- | --- | --- | --- | --- | --- | --- | --- | --- | --- | --- | --- | --- | --- | --- | --- | --- | --- | --- | --- |
| 1.55 | 0 | 0 | 0 | 0 | 0.01 | 0 | 0 | 0 | 0 | 0 | 0 | 0 | 0 | 0 | 0 | 0 | 0 | 0 | 0 | 0 | 0 | 0 | 0 | 0 | 0 | 0 | 0 | 0 |
| 1.65 | 0 | 0 | 0 | 0.01 | 0.15 | 0.01 | 0 | 0 | 0 | 0 | 0 | 0 | 0 | 0 | 0 | 0 | 0 | 0 | 0 | 0 | 0 | 0 | 0 | 0 | 0 | 0 | 0 | 0 |
| 1.75 | 0 | 0 | 0.02 | 0.26 | 2.36 | 0.37 | 0.02 | 0 | 0 | 0 | 0 | 0 | 0 | 0 | 0 | 0 | 0 | 0 | 0 | 0 | 0 | 0 | 0 | 0 | 0 | 0 | 0 | 0 |
| 1.85 | 0 | 0 | 0.59 | 2.61 | 5.90 | 3.24 | 1.62 | 0 | 0 | 0 | 0 | 0 | 0 | 0 | 0 | 0 | 0 | 0 | 0 | 0 | 0 | 0 | 0 | 0 | 0 | 0 | 0 | 0 |
| 1.95 | 0 | 0 | 3.83 | 6.63 | 5.85 | 6.87 | 8.44 | 0 | 0 | 0 | 0 | 0 | 0 | 0 | 0 | 0 | 0 | 0 | 0 | 0 | 0 | 0 | 0 | 0 | 0 | 0 | 0 | 0 |
| 2.05 | 0 | 0 | 6.77 | 7.37 | 4.37 | 6.73 | 7.34 | 0 | 0 | 0 | 0 | 0 | 0 | 0 | 0 | 0 | 0 | 0 | 0 | 0 | 0 | 0 | 0 | 0 | 0 | 0 | 0 | 0 |
| 2.15 | 0 | 0.01 | 6.24 | 5.02 | 3.38 | 4.35 | 1.73 | 0 | 0 | 0 | 0 | 0 | 0 | 0 | 0 | 0 | 0 | 0 | 0 | 0 | 0 | 0 | 0 | 0 | 0 | 0 | 0 | 0 |
| 2.25 | 0.02 | 0.13 | 3.95 | 2.76 | 2.24 | 2.27 | 0.23 | 0 | 0 | 0 | 0 | 0 | 0 | 0 | 0 | 0 | 0 | 0 | 0 | 0 | 0 | 0 | 0 | 0 | 0 | 0 | 0 | 0 |
| 2.35 | 0.10 | 0.49 | 2.01 | 1.26 | 1.50 | 1.41 | 0.04 | 0 | 0 | 0 | 0 | 0 | 0 | 0 | 0 | 0 | 0 | 0 | 0 | 0 | 0 | 0 | 0 | 0 | 0 | 0 | 0 | 0 |
| 2.45 | 0.33 | 1.27 | 0.94 | 0.59 | 1.00 | 0.65 | 0.17 | 0 | 0 | 0 | 0 | 0 | 0 | 0 | 0 | 0 | 0 | 0 | 0 | 0 | 0 | 0 | 0 | 0 | 0 | 0 | 0 | 0 |
| 2.55 | 0.84 | 2.23 | 0.49 | 0.26 | 0.56 | 0.35 | 0.55 | 0 | 0 | 0 | 0 | 0 | 0 | 0 | 0 | 0 | 0 | 0 | 0 | 0 | 0 | 0 | 0 | 0 | 0 | 0 | 0 | 0 |
| 2.65 | 1.60 | 2.96 | 0.17 | 0.10 | 0.27 | 0.24 | 0.84 | 0 | 0 | 0 | 0 | 0 | 0 | 0 | 0 | 0 | 0 | 0 | 0 | 0 | 0 | 0 | 0 | 0 | 0 | 0 | 0 | 0 |
| 2.75 | 2.30 | 3.31 | 0.09 | 0.05 | 0.10 | 0.14 | 1.09 | 0 | 0.01 | 0 | 0.02 | 0 | 0 | 0 | 0 | 0 | 0 | 0 | 0 | 0 | 0 | 0 | 0 | 0 | 0 | 0 | 0 | 0 |
| 2.85 | 2.76 | 3.32 | 0.08 | 0.03 | 0.06 | 0.07 | 1.11 | 0 | 0 | 0.01 | 0.03 | 0.01 | 0.02 | 0 | 0 | 0 | 0 | 0 | 0 | 0 | 0 | 0 | 0 | 0 | 0 | 0 | 0 | 0 |
| 2.95 | 2.74 | 3.13 | 0.01 | 0.01 | 0.02 | 0.06 | 0.64 | 0 | 0.07 | 0.06 | 0.09 | 0.04 | 0.10 | 0 | 0 | 0 | 0 | 0 | 0 | 0 | 0 | 0 | 0 | 0 | 0 | 0 | 0 | 0 |
| 3.05 | 2.23 | 2.62 | 0.01 | 0 | 0.01 | 0.04 | 0.35 | 0.01 | 0.18 | 0.14 | 0.43 | 0.33 | 0.36 | 0 | 0 | 0 | 0 | 0 | 0 | 0 | 0 | 0 | 0 | 0 | 0 | 0 | 0 | 0 |
| 3.15 | 1.74 | 2.16 | 0.01 | 0 | 0 | 0.03 | 0.16 | 0.02 | 0.70 | 0.78 | 1.09 | 1.06 | 0.97 | 0 | 0 | 0 | 0 | 0 | 0 | 0 | 0 | 0 | 0 | 0 | 0 | 0 | 0 | 0 |
| 3.25 | 1.21 | 1.69 | 0 | 0 | 0 | 0.01 | 0.04 | 0.03 | 1.45 | 1.69 | 2.15 | 2.24 | 1.92 | 0 | 0 | 0 | 0 | 0 | 0 | 0 | 0 | 0 | 0 | 0 | 0 | 0 | 0 | 0 |
| 3.35 | 0.78 | 1.27 | 0.01 | 0 | 0 | 0 | 0.02 | 0.12 | 2.89 | 3.10 | 3.72 | 3.73 | 3.22 | 0 | 0 | 0 | 0 | 0 | 0 | 0 | 0 | 0 | 0 | 0 | 0 | 0 | 0 | 0 |
| 3.45 | 0.55 | 0.90 | 0 | 0 | 0 | 0.01 | 0.01 | 0.19 | 4.69 | 4.76 | 4.89 | 5.30 | 4.70 | 0 | 0 | 0 | 0 | 0 | 0 | 0 | 0 | 0 | 0 | 0 | 0 | 0 | 0 | 0 |
| 3.55 | 0.46 | 0.58 | 0.01 | 0 | 0 | 0 | 0.03 | 0.43 | 5.64 | 5.84 | 5.67 | 5.88 | 5.53 | 0 | 0 | 0 | 0 | 0 | 0 | 0.03 | 0.03 | 0.03 | 0 | 0 | 0.12 | 0.06 | 0 | 0 |
| 3.65 | 0.45 | 0.38 | 0.02 | 0.01 | 0.02 | 0.02 | 0.04 | 0.74 | 5.77 | 5.77 | 5.55 | 5.71 | 5.35 | 0 | 0.03 | 0.20 | 0 | 0 | 0 | 0.22 | 0.15 | 0.09 | 0 | 0.17 | 0.27 | 0.18 | 0 | 0 |
| 3.75 | 0.53 | 0.23 | 0.03 | 0.03 | 0.03 | 0.04 | 0.08 | 1.21 | 4.93 | 4.93 | 4.35 | 4.50 | 4.94 | 0 | 0.22 | 0.88 | 0.17 | 0 | 0 | 1.05 | 0.74 | 0.69 | 0 | 0.63 | 0.69 | 0.50 | 0 | 0 |
| 3.85 | 0.64 | 0.12 | 0.05 | 0.08 | 0.08 | 0.07 | 0.15 | 1.72 | 3.83 | 3.45 | 3.28 | 3.19 | 3.62 | 0 | 0.94 | 2.51 | 0.76 | 0 | 0 | 2.81 | 1.99 | 2.28 | 0 | 1.76 | 1.60 | 1.99 | 0 | 0 |
| 3.95 | 0.76 | 0.07 | 0.19 | 0.19 | 0.19 | 0.22 | 0.29 | 2.10 | 2.24 | 2.41 | 2.04 | 1.88 | 2.26 | 0 | 2.22 | 5.36 | 1.92 | 0 | 0 | 4.36 | 4.40 | 5.63 | 0 | 2.22 | 3.83 | 2.83 | 0 | 0 |
| 4.05 | 0.83 | 0.04 | 0.43 | 0.36 | 0.40 | 0.39 | 0.44 | 2.31 | 1.40 | 1.26 | 1.20 | 1.12 | 1.39 | 0 | 4.03 | 6.46 | 3.96 | 0 | 0 | 5.50 | 5.11 | 7.81 | 0 | 3.19 | 5.45 | 4.30 | 0 | 0 |
| 4.15 | 0.80 | 0.04 | 0.63 | 0.64 | 0.75 | 0.78 | 0.74 | 2.49 | 0.63 | 0.68 | 0.68 | 0.52 | 0.69 | 0 | 4.85 | 6.31 | 5.25 | 0 | 0 | 5.09 | 5.08 | 5.32 | 0 | 2.72 | 4.90 | 5.68 | 0 | 0 |
| 4.25 | 0.75 | 0.07 | 1.13 | 1.12 | 1.24 | 1.23 | 1.16 | 2.26 | 0.38 | 0.25 | 0.27 | 0.25 | 0.25 | 0 | 4.23 | 3.69 | 5.26 | 0 | 0 | 3.48 | 3.26 | 3.67 | 0 | 1.56 | 4.81 | 4.42 | 0 | 0 |
| 4.35 | 0.76 | 0.13 | 1.64 | 1.65 | 1.77 | 1.88 | 1.62 | 1.96 | 0.13 | 0.11 | 0.14 | 0.09 | 0.09 | 0 | 2.96 | 1.67 | 3.99 | 0 | 0 | 2.50 | 2.04 | 1.63 | 0 | 1.00 | 5.94 | 3.37 | 0 | 0 |
| 4.45 | 0.73 | 0.27 | 2.26 | 2.21 | 2.27 | 2.55 | 2.14 | 1.50 | 0.05 | 0.03 | 0.08 | 0.03 | 0.02 | 0 | 2.40 | 0.59 | 2.41 | 0 | 0 | 1.51 | 1.43 | 0.57 | 0 | 0.47 | 5.66 | 1.59 | 0 | 0 |
| 4.55 | 0.79 | 0.50 | 2.67 | 2.78 | 2.58 | 2.82 | 2.50 | 1.14 | 0.03 | 0.01 | 0.04 | 0.01 | 0 | 0 | 1.79 | 0.17 | 1.15 | 0 | 0 | 0.62 | 0.80 | 0.23 | 0 | 0.13 | 5.81 | 0.92 | 0 | 0 |
| 4.65 | 0.86 | 0.83 | 2.96 | 2.86 | 2.64 | 2.88 | 2.49 | 0.73 | 0 | 0 | 0.01 | 0.01 | 0 | 0 | 1.08 | 0.09 | 0.63 | 0 | 0 | 0.21 | 0.61 | 0.05 | 0 | 0.14 | 5.01 | 0.49 | 0 | 0 |
| 4.75 | 1.02 | 1.23 | 2.79 | 2.67 | 2.35 | 2.64 | 2.25 | 0.46 | 0 | 0 | 0.01 | 0 | 0 | 0 | 0.57 | 0.02 | 0.33 | 0 | 0 | 0.15 | 0.52 | 0.02 | 0 | 0.01 | 3.13 | 0.19 | 0 | 0 |
| 4.85 | 1.15 | 1.68 | 2.24 | 2.19 | 1.95 | 2.11 | 2.00 | 0.32 | 0 | 0 | 0 | 0 | 0 | 0 | 0.27 | 0.03 | 0.15 | 0 | 0 | 0.02 | 0.31 | 0 | 0 | 0.01 | 1.59 | 0.13 | 0 | 0 |
| 4.95 | 1.27 | 2.03 | 1.72 | 1.62 | 1.52 | 1.51 | 1.50 | 0.23 | 0 | 0 | 0 | 0 | 0 | 0 | 0.13 | 0 | 0.05 | 0 | 0 | 0 | 0.16 | 0 | 0 | 0.01 | 0.35 | 0.08 | 0 | 0 |
| 5.05 | 1.32 | 2.19 | 1.15 | 1.17 | 1.16 | 1.05 | 1.27 | 0.20 | 0 | 0 | 0 | 0 | 0 | 0 | 0.08 | 0 | 0.02 | 0 | 0 | 0.02 | 0.12 | 0 | 0 | 0.02 | 0.14 | 0.02 | 0 | 0 |
| 5.15 | 1.32 | 2.14 | 0.73 | 0.78 | 0.79 | 0.64 | 0.91 | 0.25 | 0 | 0 | 0 | 0 | 0 | 0 | 0.04 | 0 | 0.01 | 0 | 0 | 0.04 | 0.10 | 0 | 0.10 | 0.07 | 0.06 | 0.01 | 0.04 | 0 |
| 5.25 | 1.29 | 1.89 | 0.44 | 0.50 | 0.56 | 0.36 | 0.63 | 0.41 | 0 | 0 | 0 | 0 | 0 | 0.06 | 0.04 | 0 | 0 | 0.06 | 0.03 | 0.10 | 0.06 | 0 | 0.14 | 0.16 | 0 | 0.03 | 0.09 | 0.06 |
| 5.35 | 1.21 | 1.52 | 0.22 | 0.29 | 0.40 | 0.24 | 0.41 | 0.64 | 0 | 0 | 0 | 0 | 0 | 0 | 0.18 | 0 | 0.01 | 0.30 | 0.07 | 0.28 | 0.23 | 0.01 | 0.38 | 0.62 | 0.01 | 0.07 | 0.50 | 0.05 |
| 5.45 | 1.16 | 1.15 | 0.15 | 0.23 | 0.30 | 0.19 | 0.31 | 0.99 | 0 | 0 | 0 | 0 | 0 | 0.10 | 0.52 | 0 | 0.17 | 1.05 | 0.12 | 0.50 | 0.65 | 0.16 | 1.09 | 1.56 | 0 | 0.23 | 0.88 | 0.21 |
| 5.55 | 1.11 | 0.80 | 0.15 | 0.23 | 0.29 | 0.20 | 0.24 | 1.32 | 0 | 0 | 0 | 0 | 0 | 0.86 | 1.51 | 0 | 0.39 | 3.13 | 0.29 | 1.29 | 1.19 | 0.19 | 1.55 | 2.93 | 0 | 0.47 | 1.89 | 0.81 |
| 5.65 | 1.09 | 0.57 | 0.27 | 0.35 | 0.37 | 0.32 | 0.23 | 1.86 | 0 | 0 | 0 | 0 | 0 | 1.81 | 2.75 | 0 | 0.69 | 4.90 | 0.73 | 2.08 | 2.17 | 0.49 | 2.25 | 4.20 | 0 | 0.95 | 2.94 | 1.26 |
| 5.75 | 1.08 | 0.44 | 0.44 | 0.53 | 0.60 | 0.56 | 0.41 | 2.13 | 0 | 0 | 0 | 0 | 0 | 3.24 | 4.26 | 0 | 1.46 | 7.60 | 1.70 | 3.02 | 2.71 | 1.12 | 2.74 | 4.82 | 0 | 1.65 | 3.75 | 3.24 |
| 5.85 | 1.04 | 0.39 | 0.78 | 0.86 | 0.96 | 0.88 | 0.68 | 2.35 | 0.01 | 0 | 0 | 0.01 | 0.01 | 4.59 | 5.34 | 0 | 1.57 | 9.82 | 2.01 | 3.67 | 3.28 | 1.78 | 2.93 | 4.86 | 0 | 1.92 | 4.20 | 3.82 |
| 5.95 | 1.03 | 0.42 | 1.18 | 1.18 | 1.37 | 1.25 | 1.04 | 2.30 | 0.02 | 0.02 | 0.02 | 0.01 | 0.01 | 4.22 | 4.71 | 0 | 1.83 | 9.96 | 2.55 | 3.51 | 3.40 | 2.29 | 3.29 | 3.65 | 0 | 2.23 | 3.58 | 5.11 |

At 1150 K:

| r (Å) | F–F | F–K | F–Mn | F–Co | F–Cu | F–Zn | F–Pt | K–K | K–Mn | K–Co | K–Cu | K–Zn | K–Pt | Mn–Mn | Mn–Co | Mn–Cu | Mn–Zn | Mn–Pt | Co–Co | Co–Cu | Co–Zn | Co–Pt | Cu–Cu | Cu–Zn | Cu–Pt | Zn–Zn | Zn–Pt | Pt–Pt |
| --- | --- | --- | --- | --- | --- | --- | --- | --- | --- | --- | --- | --- | --- | --- | --- | --- | --- | --- | --- | --- | --- | --- | --- | --- | --- | --- | --- | --- |
| 1.65 | 0 | 0 | 0 | 0.01 | 0.28 | 0.03 | 0 | 0 | 0 | 0 | 0 | 0 | 0 | 0 | 0 | 0 | 0 | 0 | 0 | 0 | 0 | 0 | 0 | 0 | 0 | 0 | 0 | 0 |
| 1.75 | 0 | 0 | 0.03 | 0.37 | 2.67 | 0.88 | 0.07 | 0 | 0 | 0 | 0 | 0 | 0 | 0 | 0 | 0 | 0 | 0 | 0 | 0 | 0 | 0 | 0 | 0 | 0 | 0 | 0 | 0 |
| 1.85 | 0 | 0 | 0.93 | 3.20 | 5.94 | 3.92 | 2.03 | 0 | 0 | 0 | 0 | 0 | 0 | 0 | 0 | 0 | 0 | 0 | 0 | 0 | 0 | 0 | 0 | 0 | 0 | 0 | 0 | 0 |
| 1.95 | 0 | 0 | 3.99 | 6.34 | 5.38 | 6.39 | 7.76 | 0 | 0 | 0 | 0 | 0 | 0 | 0 | 0 | 0 | 0 | 0 | 0 | 0 | 0 | 0 | 0 | 0 | 0 | 0 | 0 | 0 |
| 2.05 | 0 | 0 | 5.96 | 6.57 | 4.08 | 5.80 | 7.07 | 0 | 0 | 0 | 0 | 0 | 0 | 0 | 0 | 0 | 0 | 0 | 0 | 0 | 0 | 0 | 0 | 0 | 0 | 0 | 0 | 0 |
| 2.15 | 0 | 0.03 | 6.03 | 4.64 | 3.00 | 4.02 | 2.19 | 0 | 0 | 0 | 0 | 0 | 0 | 0 | 0 | 0 | 0 | 0 | 0 | 0 | 0 | 0 | 0 | 0 | 0 | 0 | 0 | 0 |
| 2.25 | 0.03 | 0.21 | 3.90 | 2.76 | 2.37 | 2.37 | 0.49 | 0 | 0 | 0 | 0 | 0 | 0 | 0 | 0 | 0 | 0 | 0 | 0 | 0 | 0 | 0 | 0 | 0 | 0 | 0 | 0 | 0 |
| 2.35 | 0.16 | 0.74 | 2.07 | 1.56 | 1.64 | 1.38 | 0.15 | 0 | 0 | 0 | 0 | 0 | 0 | 0 | 0 | 0 | 0 | 0 | 0 | 0 | 0 | 0 | 0 | 0 | 0 | 0 | 0 | 0 |
| 2.45 | 0.42 | 1.56 | 1.03 | 0.76 | 1.03 | 0.72 | 0.21 | 0 | 0 | 0 | 0 | 0 | 0 | 0 | 0 | 0 | 0 | 0 | 0 | 0 | 0 | 0 | 0 | 0 | 0 | 0 | 0 | 0 |
| 2.55 | 0.96 | 2.31 | 0.63 | 0.45 | 0.68 | 0.51 | 0.43 | 0 | 0 | 0 | 0 | 0 | 0 | 0 | 0 | 0 | 0 | 0 | 0 | 0 | 0 | 0 | 0 | 0 | 0 | 0 | 0 | 0 |
| 2.65 | 1.57 | 2.86 | 0.33 | 0.18 | 0.37 | 0.31 | 0.70 | 0 | 0 | 0 | 0 | 0 | 0 | 0 | 0 | 0 | 0 | 0 | 0 | 0 | 0 | 0 | 0 | 0 | 0 | 0 | 0 | 0 |
| 2.75 | 2.16 | 3.00 | 0.23 | 0.12 | 0.25 | 0.21 | 0.84 | 0 | 0 | 0.01 | 0.01 | 0.01 | 0 | 0 | 0 | 0 | 0 | 0 | 0 | 0 | 0 | 0 | 0 | 0 | 0 | 0 | 0 | 0 |
| 2.85 | 2.46 | 3.02 | 0.09 | 0.08 | 0.13 | 0.15 | 0.82 | 0 | 0.02 | 0.03 | 0.04 | 0.05 | 0.09 | 0 | 0 | 0 | 0 | 0 | 0 | 0 | 0 | 0 | 0 | 0 | 0 | 0 | 0 | 0 |
| 2.95 | 2.45 | 2.78 | 0.06 | 0.04 | 0.05 | 0.14 | 0.72 | 0 | 0.08 | 0.08 | 0.23 | 0.08 | 0.12 | 0 | 0 | 0 | 0 | 0 | 0 | 0 | 0 | 0 | 0 | 0 | 0 | 0 | 0 | 0 |
| 3.05 | 2.14 | 2.43 | 0.02 | 0.02 | 0.04 | 0.07 | 0.53 | 0.02 | 0.22 | 0.38 | 0.57 | 0.50 | 0.59 | 0 | 0 | 0 | 0 | 0 | 0 | 0 | 0 | 0.04 | 0 | 0 | 0 | 0 | 0 | 0 |
| 3.15 | 1.77 | 2.08 | 0.02 | 0.01 | 0.01 | 0.04 | 0.30 | 0.04 | 0.94 | 1.12 | 1.28 | 1.23 | 1.14 | 0 | 0 | 0 | 0 | 0 | 0 | 0 | 0 | 0 | 0 | 0 | 0 | 0 | 0 | 0 |
| 3.25 | 1.29 | 1.65 | 0.02 | 0.01 | 0 | 0.04 | 0.15 | 0.11 | 1.62 | 1.85 | 2.15 | 2.13 | 2.17 | 0 | 0 | 0 | 0 | 0 | 0 | 0 | 0 | 0 | 0 | 0 | 0 | 0.04 | 0 | 0 |
| 3.35 | 0.93 | 1.36 | 0.01 | 0 | 0.01 | 0.03 | 0.09 | 0.17 | 3.07 | 3.13 | 3.49 | 3.55 | 3.50 | 0 | 0 | 0 | 0 | 0 | 0 | 0.03 | 0 | 0 | 0 | 0.02 | 0 | 0 | 0 | 0 |
| 3.45 | 0.70 | 0.99 | 0.02 | 0.01 | 0.01 | 0.02 | 0.04 | 0.30 | 4.27 | 4.37 | 4.84 | 4.68 | 3.98 | 0 | 0 | 0 | 0 | 0 | 0 | 0.02 | 0.03 | 0 | 0 | 0 | 0.07 | 0 | 0 | 0 |
| 3.55 | 0.57 | 0.74 | 0.03 | 0.02 | 0.01 | 0.02 | 0.05 | 0.55 | 4.97 | 4.80 | 5.05 | 5.01 | 4.68 | 0 | 0 | 0.19 | 0.03 | 0 | 0 | 0.09 | 0.08 | 0.09 | 0 | 0.08 | 0.10 | 0.06 | 0 | 0 |
| 3.65 | 0.55 | 0.52 | 0.02 | 0.03 | 0.03 | 0.03 | 0.09 | 0.80 | 5.24 | 5.11 | 4.88 | 5.27 | 5.04 | 0 | 0.12 | 0.27 | 0.06 | 0 | 0 | 0.31 | 0.37 | 0.24 | 0 | 0.37 | 0.59 | 0.27 | 0 | 0 |
| 3.75 | 0.61 | 0.36 | 0.09 | 0.07 | 0.05 | 0.08 | 0.10 | 1.23 | 4.41 | 4.58 | 4.20 | 4.26 | 4.47 | 0 | 0.25 | 1.35 | 0.51 | 0 | 0 | 1.40 | 1.25 | 1.32 | 0 | 0.81 | 1.29 | 1.06 | 0 | 0 |
| 3.85 | 0.64 | 0.21 | 0.14 | 0.12 | 0.14 | 0.15 | 0.20 | 1.58 | 3.48 | 3.75 | 3.16 | 3.30 | 3.49 | 0 | 1.28 | 2.93 | 1.33 | 0 | 0 | 2.85 | 2.24 | 2.59 | 0 | 1.76 | 2.24 | 1.86 | 0 | 0 |
| 3.95 | 0.73 | 0.14 | 0.26 | 0.26 | 0.29 | 0.30 | 0.30 | 1.96 | 2.62 | 2.62 | 2.38 | 2.40 | 2.63 | 0 | 2.39 | 4.44 | 2.23 | 0 | 0 | 3.79 | 3.77 | 4.89 | 0 | 2.34 | 3.28 | 3.51 | 0 | 0 |
| 4.05 | 0.77 | 0.10 | 0.42 | 0.44 | 0.45 | 0.54 | 0.46 | 2.12 | 1.95 | 1.68 | 1.60 | 1.66 | 1.73 | 0 | 3.16 | 5.53 | 3.82 | 0 | 0 | 4.40 | 4.48 | 6.13 | 0 | 2.32 | 3.99 | 4.04 | 0 | 0 |
| 4.15 | 0.78 | 0.09 | 0.73 | 0.75 | 0.77 | 0.87 | 0.81 | 2.10 | 1.24 | 1.03 | 0.93 | 0.89 | 1.13 | 0 | 4.12 | 5.52 | 4.58 | 0 | 0 | 4.54 | 4.24 | 5.14 | 0 | 2.14 | 5.14 | 3.99 | 0 | 0 |
| 4.25 | 0.76 | 0.11 | 1.14 | 1.14 | 1.15 | 1.27 | 1.14 | 2.00 | 0.59 | 0.52 | 0.56 | 0.45 | 0.52 | 0 | 3.93 | 3.76 | 4.13 | 0 | 0 | 3.79 | 3.24 | 3.67 | 0 | 1.76 | 5.07 | 3.89 | 0 | 0 |
| 4.35 | 0.76 | 0.20 | 1.61 | 1.52 | 1.64 | 1.79 | 1.62 | 1.72 | 0.25 | 0.24 | 0.28 | 0.26 | 0.27 | 0 | 3.46 | 2.14 | 3.19 | 0 | 0 | 2.67 | 2.08 | 1.96 | 0 | 1.11 | 5.26 | 2.73 | 0 | 0 |
| 4.45 | 0.78 | 0.34 | 2.08 | 2.04 | 2.05 | 2.24 | 1.99 | 1.59 | 0.20 | 0.14 | 0.16 | 0.12 | 0.12 | 0 | 2.45 | 1.02 | 2.47 | 0 | 0 | 1.71 | 1.66 | 1.32 | 0 | 0.70 | 4.67 | 2.12 | 0 | 0 |
| 4.55 | 0.83 | 0.53 | 2.41 | 2.40 | 2.34 | 2.41 | 2.17 | 1.21 | 0.06 | 0.06 | 0.08 | 0.06 | 0.05 | 0 | 1.69 | 0.71 | 1.91 | 0 | 0 | 0.93 | 1.14 | 0.48 | 0 | 0.37 | 5.10 | 1.42 | 0 | 0 |
| 4.65 | 0.89 | 0.85 | 2.61 | 2.51 | 2.37 | 2.54 | 2.24 | 0.93 | 0.01 | 0.03 | 0.04 | 0.03 | 0.02 | 0 | 1.05 | 0.20 | 0.99 | 0 | 0 | 0.50 | 0.71 | 0.20 | 0 | 0.19 | 4.45 | 0.96 | 0.02 | 0 |
| 4.75 | 0.98 | 1.19 | 2.51 | 2.34 | 2.27 | 2.41 | 2.15 | 0.68 | 0.01 | 0.01 | 0 | 0.01 | 0 | 0 | 0.76 | 0.16 | 0.48 | 0 | 0 | 0.37 | 0.42 | 0.16 | 0 | 0.11 | 3.84 | 0.39 | 0 | 0 |
| 4.85 | 1.10 | 1.50 | 2.15 | 2.19 | 1.97 | 2.03 | 1.93 | 0.47 | 0 | 0 | 0.01 | 0 | 0 | 0 | 0.42 | 0.02 | 0.39 | 0 | 0 | 0.16 | 0.40 | 0.02 | 0.02 | 0.04 | 2.23 | 0.25 | 0 | 0 |
| 4.95 | 1.16 | 1.80 | 1.80 | 1.75 | 1.60 | 1.66 | 1.57 | 0.38 | 0 | 0 | 0 | 0 | 0 | 0 | 0.28 | 0.02 | 0.13 | 0 | 0 | 0.09 | 0.36 | 0.02 | 0 | 0.03 | 1.35 | 0.15 | 0 | 0 |
| 5.05 | 1.24 | 1.93 | 1.32 | 1.37 | 1.26 | 1.15 | 1.24 | 0.32 | 0.01 | 0 | 0 | 0 | 0 | 0.06 | 0.19 | 0 | 0.05 | 0.09 | 0 | 0.08 | 0.24 | 0 | 0.03 | 0.09 | 0.67 | 0.14 | 0.03 | 0 |
| 5.15 | 1.26 | 1.94 | 0.91 | 0.95 | 0.97 | 0.83 | 1.02 | 0.40 | 0 | 0 | 0 | 0 | 0 | 0 | 0.26 | 0 | 0.04 | 0.21 | 0 | 0.07 | 0.19 | 0.01 | 0.09 | 0.08 | 0.25 | 0.15 | 0.15 | 0 |
| 5.25 | 1.26 | 1.79 | 0.60 | 0.67 | 0.70 | 0.59 | 0.77 | 0.49 | 0 | 0 | 0 | 0 | 0 | 0 | 0.23 | 0 | 0.07 | 0.17 | 0.07 | 0.24 | 0.24 | 0.01 | 0.19 | 0.29 | 0.10 | 0.11 | 0.23 | 0.23 |
| 5.35 | 1.23 | 1.52 | 0.38 | 0.48 | 0.50 | 0.42 | 0.59 | 0.70 | 0 | 0 | 0 | 0 | 0 | 0.22 | 0.50 | 0 | 0.12 | 0.83 | 0.14 | 0.33 | 0.38 | 0.04 | 0.29 | 0.78 | 0.03 | 0.15 | 0.53 | 0.22 |
| 5.45 | 1.18 | 1.24 | 0.30 | 0.34 | 0.40 | 0.34 | 0.45 | 1.05 | 0 | 0 | 0 | 0 | 0 | 0.64 | 0.76 | 0 | 0.25 | 1.79 | 0.29 | 0.77 | 0.65 | 0.16 | 0.81 | 1.65 | 0 | 0.33 | 1.20 | 0.32 |
| 5.55 | 1.16 | 0.97 | 0.28 | 0.34 | 0.41 | 0.32 | 0.36 | 1.33 | 0 | 0 | 0 | 0 | 0 | 0.57 | 1.60 | 0 | 0.41 | 2.55 | 0.36 | 1.02 | 1.11 | 0.27 | 1.39 | 2.64 | 0 | 0.62 | 1.97 | 0.87 |
| 5.65 | 1.11 | 0.77 | 0.35 | 0.42 | 0.51 | 0.43 | 0.40 | 1.59 | 0 | 0 | 0 | 0.01 | 0 | 1.59 | 2.53 | 0 | 0.80 | 4.29 | 0.81 | 1.91 | 1.58 | 0.51 | 2.05 | 3.35 | 0.01 | 0.89 | 2.62 | 1.64 |
| 5.75 | 1.09 | 0.61 | 0.55 | 0.63 | 0.66 | 0.61 | 0.52 | 1.83 | 0.01 | 0.01 | 0 | 0.01 | 0.01 | 2.54 | 3.91 | 0 | 1.15 | 6.50 | 1.33 | 2.76 | 2.34 | 1.01 | 2.48 | 4.49 | 0.01 | 1.26 | 3.01 | 3.02 |
| 5.85 | 1.06 | 0.52 | 0.79 | 0.84 | 0.91 | 0.85 | 0.70 | 2.02 | 0.01 | 0.01 | 0.03 | 0.01 | 0.03 | 4.26 | 4.47 | 0 | 1.17 | 7.60 | 1.78 | 3.18 | 2.91 | 1.22 | 2.92 | 4.05 | 0 | 1.82 | 3.51 | 3.52 |
| 5.95 | 1.05 | 0.53 | 1.07 | 1.11 | 1.25 | 1.18 | 0.99 | 2.05 | 0.04 | 0.05 | 0.05 | 0.04 | 0.04 | 4.31 | 4.39 | 0 | 1.39 | 8.09 | 2.09 | 3.29 | 3.09 | 1.82 | 3.37 | 3.75 | 0 | 1.77 | 2.99 | 3.86 |

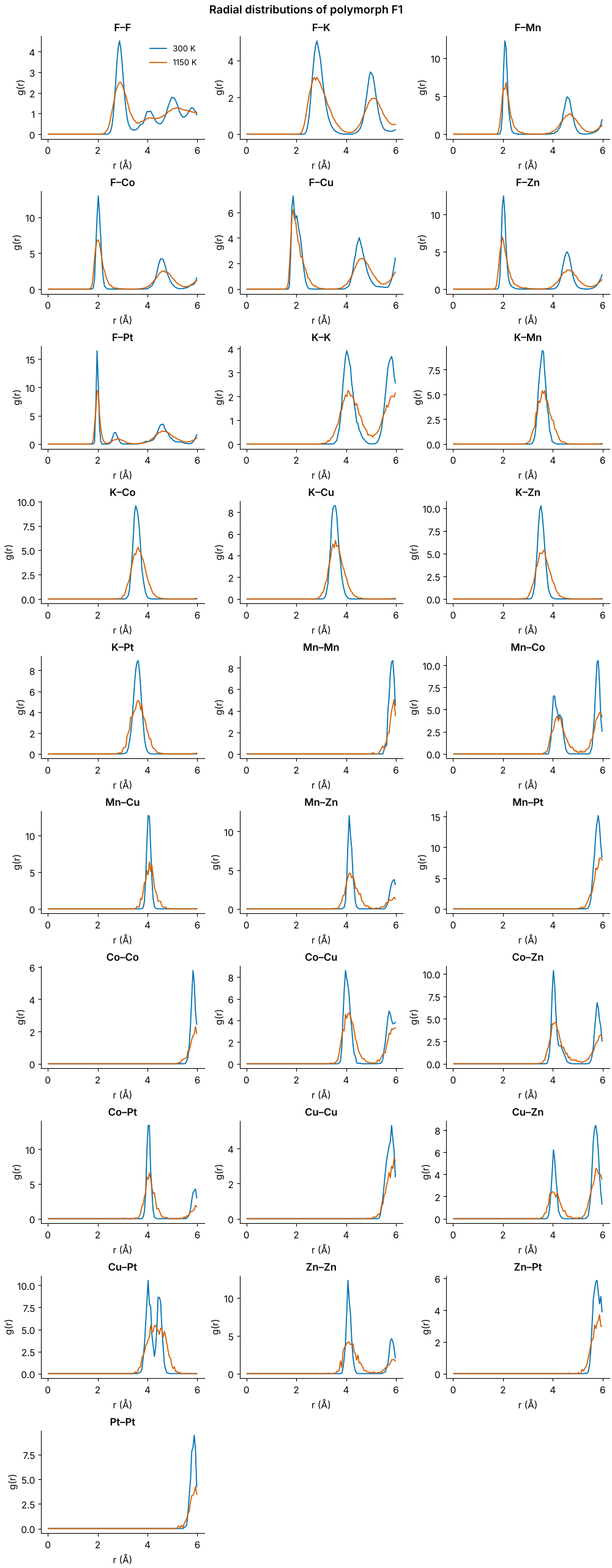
The radial distribution of each pair of elements in polymorph F1, at 300 and 1150 K.

The number of neighbours is the integral of 4πr²ρ g(r) out to the minimum after the first peak, on the finer steps. A peak under 0.8 doesn't count, and a pair is left out unless g(r), smoothed, then falls to under 1 and under 0.6 of the peak within the range gathered.

| T (K) | Pair | Peak (Å) | Height | Minimum (Å) | Of the second round the first | Of the first round the second |
| --- | --- | --- | --- | --- | --- | --- |
| 300 | F–F | 2.88 | 4.5 | 3.50 | 7.85 | 7.85 |
| 500 | F–F | 2.88 | 3.8 | 3.50 | 7.82 | 7.82 |
| 725 | F–F | 2.88 | 3.1 | 3.55 | 7.88 | 7.88 |
| 950 | F–F | 2.93 | 2.8 | 3.65 | 8.11 | 8.11 |
| 1150 | F–F | 2.93 | 2.5 | 3.65 | 8.02 | 8.02 |
| 300 | F–K | 2.83 | 5.1 | 4.10 | 4.00 | 12.00 |
| 500 | F–K | 2.78 | 4.3 | 4.10 | 4.00 | 12.00 |
| 725 | F–K | 2.88 | 3.7 | 4.15 | 4.00 | 12.01 |
| 950 | F–K | 2.83 | 3.4 | 4.15 | 4.00 | 12.01 |
| 1150 | F–K | 2.83 | 3.1 | 4.15 | 4.00 | 12.00 |
| 300 | F–Mn | 2.08 | 12.3 | 2.70 | 0.25 | 6.00 |
| 500 | F–Mn | 2.08 | 9.8 | 2.95 | 0.25 | 6.00 |
| 725 | F–Mn | 2.08 | 8.3 | 3.00 | 0.25 | 5.99 |
| 950 | F–Mn | 2.08 | 7.0 | 3.25 | 0.25 | 6.00 |
| 1150 | F–Mn | 2.12 | 6.8 | 3.30 | 0.25 | 5.98 |
| 300 | F–Co | 2.02 | 13.0 | 2.65 | 0.50 | 6.00 |
| 500 | F–Co | 2.02 | 10.7 | 2.90 | 0.50 | 6.00 |
| 725 | F–Co | 2.02 | 9.0 | 3.15 | 0.50 | 6.00 |
| 950 | F–Co | 2.02 | 7.8 | 3.40 | 0.50 | 6.00 |
| 1150 | F–Co | 2.02 | 6.8 | 3.40 | 0.50 | 6.00 |
| 300 | F–Cu | 1.88 | 7.3 | 2.85 | 0.50 | 6.00 |
| 500 | F–Cu | 1.88 | 7.0 | 3.05 | 0.50 | 6.00 |
| 725 | F–Cu | 1.88 | 6.5 | 3.15 | 0.50 | 6.00 |
| 950 | F–Cu | 1.88 | 6.5 | 3.35 | 0.50 | 6.00 |
| 1150 | F–Cu | 1.88 | 6.2 | 3.35 | 0.50 | 6.00 |
| 300 | F–Zn | 2.02 | 12.5 | 3.00 | 0.50 | 6.00 |
| 500 | F–Zn | 2.02 | 9.8 | 3.25 | 0.50 | 6.00 |
| 725 | F–Zn | 2.02 | 8.3 | 3.50 | 0.50 | 6.00 |
| 950 | F–Zn | 2.02 | 7.4 | 3.50 | 0.50 | 6.00 |
| 1150 | F–Zn | 1.98 | 7.0 | 3.50 | 0.50 | 6.00 |
| 300 | F–Pt | 1.98 | 16.5 | 2.35 | 0.17 | 4.00 |
| 500 | F–Pt | 1.98 | 13.7 | 2.35 | 0.17 | 4.00 |
| 725 | F–Pt | 1.98 | 11.7 | 2.35 | 0.17 | 4.00 |
| 950 | F–Pt | 1.98 | 10.1 | 2.40 | 0.17 | 4.01 |
| 1150 | F–Pt | 1.98 | 9.4 | 3.55 | 0.25 | 6.02 |
| 300 | K–K | 4.03 | 3.9 | 5.05 | 6.00 | 6.00 |
| 500 | K–K | 4.08 | 3.2 | 5.05 | 6.00 | 6.00 |
| 725 | K–K | 4.08 | 2.8 | 5.05 | 5.99 | 5.99 |
| 950 | K–K | 4.12 | 2.5 | 5.05 | 5.97 | 5.97 |
| 1150 | K–K | 4.08 | 2.2 | 5.10 | 5.99 | 5.99 |
| 300 | K–Mn | 3.58 | 9.4 | 4.30 | 1.00 | 8.00 |
| 500 | K–Mn | 3.58 | 7.8 | 4.50 | 1.00 | 8.00 |
| 725 | K–Mn | 3.58 | 7.1 | 4.75 | 1.00 | 8.00 |
| 950 | K–Mn | 3.58 | 5.9 | 5.05 | 1.00 | 8.00 |
| 1150 | K–Mn | 3.68 | 5.4 | 5.25 | 1.00 | 8.00 |
| 300 | K–Co | 3.53 | 9.6 | 4.30 | 2.00 | 8.00 |
| 500 | K–Co | 3.58 | 8.1 | 4.65 | 2.00 | 8.00 |
| 725 | K–Co | 3.58 | 7.1 | 4.75 | 2.00 | 8.00 |
| 950 | K–Co | 3.62 | 6.3 | 4.80 | 2.00 | 8.00 |
| 1150 | K–Co | 3.62 | 5.3 | 5.20 | 2.00 | 8.00 |
| 300 | K–Cu | 3.53 | 8.6 | 4.40 | 2.00 | 8.00 |
| 500 | K–Cu | 3.58 | 7.3 | 4.60 | 2.00 | 8.00 |
| 725 | K–Cu | 3.58 | 6.7 | 4.75 | 2.00 | 8.00 |
| 950 | K–Cu | 3.58 | 5.9 | 4.95 | 2.00 | 8.00 |
| 1150 | K–Cu | 3.58 | 5.4 | 5.25 | 2.00 | 8.00 |
| 300 | K–Zn | 3.53 | 10.3 | 4.45 | 2.00 | 8.00 |
| 500 | K–Zn | 3.53 | 8.5 | 4.55 | 2.00 | 8.00 |
| 725 | K–Zn | 3.53 | 6.9 | 4.70 | 2.00 | 8.00 |
| 950 | K–Zn | 3.58 | 6.0 | 4.85 | 2.00 | 8.00 |
| 1150 | K–Zn | 3.62 | 5.3 | 5.10 | 2.00 | 8.00 |
| 300 | K–Pt | 3.62 | 8.9 | 4.35 | 1.00 | 8.00 |
| 500 | K–Pt | 3.58 | 7.7 | 4.35 | 1.00 | 8.00 |
| 725 | K–Pt | 3.58 | 6.8 | 4.65 | 1.00 | 8.00 |
| 950 | K–Pt | 3.58 | 5.8 | 4.65 | 1.00 | 8.00 |
| 1150 | K–Pt | 3.62 | 5.1 | 4.90 | 1.00 | 8.00 |
| 300 | Mn–Co | 4.03 | 6.5 | 4.80 | 2.00 | 1.00 |
| 500 | Mn–Co | 4.12 | 6.9 | 4.90 | 2.00 | 1.00 |
| 725 | Mn–Co | 4.17 | 5.4 | 5.20 | 2.00 | 1.00 |
| 950 | Mn–Co | 4.17 | 5.4 | 5.20 | 2.00 | 1.00 |
| 1150 | Mn–Co | 4.17 | 4.2 | 5.10 | 1.95 | 0.98 |
| 300 | Mn–Cu | 4.03 | 12.7 | 4.50 | 2.00 | 1.00 |
| 500 | Mn–Cu | 4.03 | 11.3 | 4.65 | 2.00 | 1.00 |
| 725 | Mn–Cu | 4.08 | 8.6 | 4.80 | 2.00 | 1.00 |
| 950 | Mn–Cu | 4.12 | 6.9 | 5.05 | 2.00 | 1.00 |
| 1150 | Mn–Cu | 4.08 | 6.4 | 5.15 | 2.00 | 1.00 |
| 300 | Mn–Zn | 4.12 | 12.1 | 4.65 | 2.00 | 1.00 |
| 500 | Mn–Zn | 4.17 | 8.4 | 4.80 | 2.00 | 1.00 |
| 725 | Mn–Zn | 4.23 | 6.8 | 5.10 | 2.00 | 1.00 |
| 950 | Mn–Zn | 4.28 | 5.4 | 5.30 | 2.00 | 1.00 |
| 1150 | Mn–Zn | 4.12 | 4.6 | 5.15 | 1.99 | 1.00 |
| 300 | Co–Cu | 3.98 | 8.6 | 4.75 | 2.00 | 2.00 |
| 500 | Co–Cu | 4.03 | 7.3 | 4.75 | 2.00 | 2.00 |
| 725 | Co–Cu | 4.08 | 6.5 | 4.95 | 2.00 | 2.00 |
| 950 | Co–Cu | 4.08 | 6.0 | 5.00 | 2.00 | 2.00 |
| 1150 | Co–Cu | 4.12 | 4.7 | 5.10 | 2.00 | 2.00 |
| 300 | Co–Zn | 4.03 | 10.4 | 4.90 | 2.00 | 2.00 |
| 500 | Co–Zn | 4.03 | 7.8 | 5.25 | 2.00 | 2.00 |
| 725 | Co–Zn | 4.03 | 6.4 | 5.25 | 2.00 | 2.00 |
| 950 | Co–Zn | 4.12 | 5.4 | 5.25 | 2.00 | 2.00 |
| 1150 | Co–Zn | 4.12 | 4.6 | 5.20 | 1.98 | 1.98 |
| 300 | Co–Pt | 4.03 | 13.4 | 4.50 | 1.00 | 2.00 |
| 500 | Co–Pt | 4.08 | 10.0 | 4.70 | 1.00 | 2.00 |
| 725 | Co–Pt | 4.08 | 8.4 | 4.75 | 1.00 | 2.00 |
| 950 | Co–Pt | 4.03 | 8.0 | 4.95 | 1.00 | 2.00 |
| 1150 | Co–Pt | 4.08 | 6.6 | 5.15 | 1.00 | 2.00 |
| 300 | Cu–Zn | 4.03 | 6.2 | 4.60 | 1.00 | 1.00 |
| 500 | Cu–Zn | 4.03 | 4.6 | 4.65 | 1.00 | 1.00 |
| 725 | Cu–Zn | 4.08 | 3.5 | 4.95 | 1.00 | 1.00 |
| 950 | Cu–Zn | 4.08 | 3.5 | 4.95 | 1.00 | 1.00 |
| 1150 | Cu–Zn | 3.98 | 2.4 | 4.90 | 1.00 | 1.00 |
| 725 | Cu–Pt | 4.33 | 6.0 | 5.30 | 2.00 | 4.00 |
| 950 | Cu–Pt | 4.38 | 6.5 | 5.55 | 2.00 | 4.00 |
| 300 | Zn–Zn | 4.08 | 12.3 | 4.60 | 2.00 | 2.00 |
| 500 | Zn–Zn | 4.12 | 8.2 | 4.75 | 2.00 | 2.00 |
| 725 | Zn–Zn | 4.12 | 6.6 | 5.05 | 2.00 | 2.00 |
| 950 | Zn–Zn | 4.12 | 6.1 | 5.15 | 2.00 | 2.00 |
| 1150 | Zn–Zn | 4.12 | 4.1 | 5.25 | 2.01 | 2.01 |

### Vibrational spectra

Each element's spectrum is the power of the Fourier transform of its velocities, in overlapping windows of 4 ps, with the frequencies corrected for the time step. For comparison the 1440 harmonic modes of the same box were found at 0 K by finite displacements, up to 17.9 THz, and none is imaginary beyond 0.3i THz. The difference between the two is from expansion and anharmonic motion.

The spectrum of F in 1/THz, smoothed by a Gaussian of σ = 0.15 THz, up to 20.6 THz and without the empty rows:

| THz | Harmonic | 300 K | 500 K | 725 K | 950 K | 1150 K |
| --- | --- | --- | --- | --- | --- | --- |
| 0.12 | 0.002 | 0.000 | 0.000 | 0.000 | 0.000 | 0.000 |
| 0.38 | 0.000 | 0.001 | 0.001 | 0.001 | 0.001 | 0.002 |
| 0.62 | 0.002 | 0.003 | 0.003 | 0.004 | 0.004 | 0.005 |
| 0.88 | 0.013 | 0.011 | 0.008 | 0.009 | 0.008 | 0.011 |
| 1.12 | 0.030 | 0.023 | 0.017 | 0.017 | 0.016 | 0.019 |
| 1.38 | 0.038 | 0.034 | 0.029 | 0.027 | 0.025 | 0.031 |
| 1.62 | 0.041 | 0.040 | 0.039 | 0.038 | 0.038 | 0.042 |
| 1.88 | 0.050 | 0.049 | 0.049 | 0.051 | 0.051 | 0.051 |
| 2.12 | 0.063 | 0.058 | 0.059 | 0.061 | 0.060 | 0.060 |
| 2.38 | 0.065 | 0.063 | 0.066 | 0.068 | 0.067 | 0.070 |
| 2.62 | 0.068 | 0.066 | 0.071 | 0.074 | 0.074 | 0.078 |
| 2.88 | 0.072 | 0.074 | 0.074 | 0.079 | 0.082 | 0.081 |
| 3.12 | 0.090 | 0.086 | 0.081 | 0.086 | 0.087 | 0.085 |
| 3.38 | 0.092 | 0.096 | 0.089 | 0.091 | 0.090 | 0.088 |
| 3.62 | 0.099 | 0.096 | 0.094 | 0.095 | 0.093 | 0.093 |
| 3.88 | 0.091 | 0.094 | 0.095 | 0.095 | 0.097 | 0.098 |
| 4.12 | 0.083 | 0.093 | 0.096 | 0.099 | 0.099 | 0.101 |
| 4.38 | 0.095 | 0.099 | 0.102 | 0.103 | 0.101 | 0.103 |
| 4.62 | 0.107 | 0.107 | 0.110 | 0.108 | 0.107 | 0.105 |
| 4.88 | 0.099 | 0.113 | 0.117 | 0.112 | 0.113 | 0.108 |
| 5.12 | 0.121 | 0.122 | 0.122 | 0.114 | 0.113 | 0.112 |
| 5.38 | 0.141 | 0.126 | 0.122 | 0.115 | 0.114 | 0.116 |
| 5.62 | 0.138 | 0.122 | 0.119 | 0.117 | 0.116 | 0.117 |
| 5.88 | 0.123 | 0.118 | 0.117 | 0.118 | 0.119 | 0.117 |
| 6.12 | 0.111 | 0.118 | 0.118 | 0.119 | 0.121 | 0.120 |
| 6.38 | 0.116 | 0.119 | 0.122 | 0.121 | 0.123 | 0.123 |
| 6.62 | 0.123 | 0.117 | 0.122 | 0.121 | 0.123 | 0.121 |
| 6.88 | 0.106 | 0.110 | 0.119 | 0.119 | 0.121 | 0.116 |
| 7.12 | 0.103 | 0.103 | 0.114 | 0.115 | 0.117 | 0.111 |
| 7.38 | 0.102 | 0.098 | 0.106 | 0.107 | 0.108 | 0.104 |
| 7.62 | 0.092 | 0.092 | 0.094 | 0.095 | 0.097 | 0.096 |
| 7.88 | 0.076 | 0.082 | 0.081 | 0.085 | 0.088 | 0.088 |
| 8.12 | 0.062 | 0.073 | 0.073 | 0.078 | 0.082 | 0.081 |
| 8.38 | 0.064 | 0.070 | 0.070 | 0.075 | 0.076 | 0.075 |
| 8.62 | 0.068 | 0.069 | 0.067 | 0.070 | 0.069 | 0.068 |
| 8.88 | 0.075 | 0.062 | 0.060 | 0.062 | 0.062 | 0.060 |
| 9.12 | 0.049 | 0.051 | 0.050 | 0.052 | 0.053 | 0.052 |
| 9.38 | 0.030 | 0.040 | 0.042 | 0.044 | 0.045 | 0.046 |
| 9.62 | 0.032 | 0.035 | 0.036 | 0.040 | 0.040 | 0.041 |
| 9.88 | 0.025 | 0.031 | 0.033 | 0.036 | 0.038 | 0.038 |
| 10.12 | 0.040 | 0.028 | 0.032 | 0.033 | 0.035 | 0.035 |
| 10.38 | 0.026 | 0.027 | 0.031 | 0.032 | 0.033 | 0.035 |
| 10.62 | 0.023 | 0.028 | 0.029 | 0.031 | 0.033 | 0.034 |
| 10.88 | 0.016 | 0.029 | 0.029 | 0.030 | 0.032 | 0.033 |
| 11.12 | 0.018 | 0.029 | 0.030 | 0.030 | 0.031 | 0.031 |
| 11.38 | 0.045 | 0.027 | 0.030 | 0.030 | 0.030 | 0.030 |
| 11.62 | 0.035 | 0.026 | 0.031 | 0.030 | 0.029 | 0.030 |
| 11.88 | 0.027 | 0.028 | 0.032 | 0.030 | 0.028 | 0.030 |
| 12.12 | 0.015 | 0.032 | 0.032 | 0.029 | 0.028 | 0.029 |
| 12.38 | 0.015 | 0.035 | 0.032 | 0.029 | 0.028 | 0.028 |
| 12.62 | 0.034 | 0.037 | 0.030 | 0.028 | 0.027 | 0.028 |
| 12.88 | 0.054 | 0.035 | 0.028 | 0.027 | 0.027 | 0.028 |
| 13.12 | 0.030 | 0.030 | 0.026 | 0.026 | 0.028 | 0.029 |
| 13.38 | 0.047 | 0.025 | 0.025 | 0.026 | 0.028 | 0.029 |
| 13.62 | 0.038 | 0.022 | 0.025 | 0.027 | 0.028 | 0.030 |
| 13.88 | 0.015 | 0.023 | 0.026 | 0.028 | 0.029 | 0.030 |
| 14.12 | 0.010 | 0.024 | 0.029 | 0.030 | 0.031 | 0.030 |
| 14.38 | 0.019 | 0.027 | 0.032 | 0.031 | 0.031 | 0.031 |
| 14.62 | 0.016 | 0.032 | 0.033 | 0.031 | 0.032 | 0.032 |
| 14.88 | 0.031 | 0.034 | 0.035 | 0.034 | 0.033 | 0.033 |
| 15.12 | 0.051 | 0.036 | 0.038 | 0.037 | 0.035 | 0.033 |
| 15.38 | 0.039 | 0.042 | 0.039 | 0.037 | 0.034 | 0.032 |
| 15.62 | 0.058 | 0.044 | 0.039 | 0.036 | 0.032 | 0.031 |
| 15.88 | 0.060 | 0.039 | 0.038 | 0.035 | 0.032 | 0.030 |
| 16.12 | 0.028 | 0.037 | 0.036 | 0.034 | 0.031 | 0.028 |
| 16.38 | 0.036 | 0.038 | 0.035 | 0.033 | 0.030 | 0.026 |
| 16.62 | 0.045 | 0.041 | 0.034 | 0.030 | 0.026 | 0.023 |
| 16.88 | 0.048 | 0.041 | 0.032 | 0.026 | 0.021 | 0.019 |
| 17.12 | 0.050 | 0.036 | 0.028 | 0.020 | 0.016 | 0.015 |
| 17.38 | 0.023 | 0.028 | 0.021 | 0.015 | 0.012 | 0.012 |
| 17.62 | 0.022 | 0.019 | 0.014 | 0.011 | 0.010 | 0.010 |
| 17.88 | 0.022 | 0.010 | 0.009 | 0.008 | 0.008 | 0.008 |
| 18.12 | 0.004 | 0.006 | 0.006 | 0.007 | 0.007 | 0.007 |
| 18.38 | 0.000 | 0.004 | 0.005 | 0.006 | 0.006 | 0.006 |
| 18.62 | 0.000 | 0.003 | 0.004 | 0.005 | 0.005 | 0.006 |
| 18.88 | 0.000 | 0.003 | 0.004 | 0.004 | 0.004 | 0.005 |
| 19.12 | 0.000 | 0.002 | 0.003 | 0.004 | 0.004 | 0.004 |
| 19.38 | 0.000 | 0.002 | 0.003 | 0.003 | 0.003 | 0.004 |
| 19.62 | 0.000 | 0.002 | 0.002 | 0.003 | 0.003 | 0.003 |
| 19.88 | 0.000 | 0.001 | 0.002 | 0.002 | 0.003 | 0.003 |
| 20.12 | 0.000 | 0.001 | 0.002 | 0.002 | 0.002 | 0.003 |
| 20.38 | 0.000 | 0.001 | 0.002 | 0.002 | 0.002 | 0.003 |
| 20.62 | 0.000 | 0.001 | 0.001 | 0.002 | 0.002 | 0.002 |

The spectrum of K in 1/THz, smoothed by a Gaussian of σ = 0.15 THz, up to 20.6 THz and without the empty rows:

| THz | Harmonic | 300 K | 500 K | 725 K | 950 K | 1150 K |
| --- | --- | --- | --- | --- | --- | --- |
| 0.12 | 0.005 | 0.000 | 0.000 | 0.000 | 0.000 | 0.001 |
| 0.38 | 0.000 | 0.001 | 0.001 | 0.002 | 0.002 | 0.003 |
| 0.62 | 0.002 | 0.004 | 0.003 | 0.006 | 0.006 | 0.009 |
| 0.88 | 0.013 | 0.014 | 0.010 | 0.015 | 0.014 | 0.018 |
| 1.12 | 0.030 | 0.027 | 0.020 | 0.025 | 0.025 | 0.031 |
| 1.38 | 0.038 | 0.038 | 0.031 | 0.037 | 0.040 | 0.051 |
| 1.62 | 0.054 | 0.051 | 0.049 | 0.055 | 0.062 | 0.074 |
| 1.88 | 0.086 | 0.079 | 0.076 | 0.081 | 0.087 | 0.098 |
| 2.12 | 0.119 | 0.111 | 0.108 | 0.109 | 0.113 | 0.127 |
| 2.38 | 0.130 | 0.142 | 0.144 | 0.145 | 0.149 | 0.165 |
| 2.62 | 0.184 | 0.194 | 0.195 | 0.198 | 0.203 | 0.217 |
| 2.88 | 0.287 | 0.272 | 0.273 | 0.276 | 0.280 | 0.278 |
| 3.12 | 0.403 | 0.370 | 0.365 | 0.356 | 0.360 | 0.340 |
| 3.38 | 0.445 | 0.441 | 0.439 | 0.408 | 0.408 | 0.372 |
| 3.62 | 0.461 | 0.444 | 0.458 | 0.423 | 0.414 | 0.361 |
| 3.88 | 0.381 | 0.394 | 0.411 | 0.384 | 0.370 | 0.329 |
| 4.12 | 0.265 | 0.315 | 0.322 | 0.307 | 0.292 | 0.281 |
| 4.38 | 0.209 | 0.234 | 0.233 | 0.236 | 0.221 | 0.224 |
| 4.62 | 0.188 | 0.174 | 0.171 | 0.183 | 0.171 | 0.175 |
| 4.88 | 0.142 | 0.133 | 0.129 | 0.137 | 0.132 | 0.139 |
| 5.12 | 0.114 | 0.102 | 0.096 | 0.100 | 0.100 | 0.111 |
| 5.38 | 0.096 | 0.075 | 0.072 | 0.076 | 0.077 | 0.089 |
| 5.62 | 0.059 | 0.055 | 0.054 | 0.061 | 0.063 | 0.072 |
| 5.88 | 0.041 | 0.043 | 0.043 | 0.050 | 0.054 | 0.058 |
| 6.12 | 0.029 | 0.035 | 0.037 | 0.042 | 0.046 | 0.048 |
| 6.38 | 0.024 | 0.030 | 0.033 | 0.036 | 0.039 | 0.040 |
| 6.62 | 0.024 | 0.028 | 0.029 | 0.032 | 0.033 | 0.034 |
| 6.88 | 0.023 | 0.025 | 0.025 | 0.028 | 0.028 | 0.029 |
| 7.12 | 0.025 | 0.022 | 0.022 | 0.024 | 0.024 | 0.024 |
| 7.38 | 0.022 | 0.020 | 0.020 | 0.020 | 0.021 | 0.021 |
| 7.62 | 0.015 | 0.018 | 0.017 | 0.017 | 0.018 | 0.018 |
| 7.88 | 0.012 | 0.015 | 0.014 | 0.014 | 0.016 | 0.016 |
| 8.12 | 0.010 | 0.013 | 0.013 | 0.014 | 0.014 | 0.015 |
| 8.38 | 0.012 | 0.013 | 0.012 | 0.013 | 0.013 | 0.014 |
| 8.62 | 0.012 | 0.012 | 0.011 | 0.012 | 0.012 | 0.012 |
| 8.88 | 0.012 | 0.010 | 0.009 | 0.010 | 0.010 | 0.011 |
| 9.12 | 0.008 | 0.007 | 0.007 | 0.008 | 0.008 | 0.009 |
| 9.38 | 0.003 | 0.005 | 0.005 | 0.006 | 0.007 | 0.008 |
| 9.62 | 0.001 | 0.003 | 0.004 | 0.005 | 0.006 | 0.007 |
| 9.88 | 0.001 | 0.003 | 0.003 | 0.004 | 0.005 | 0.006 |
| 10.12 | 0.001 | 0.002 | 0.003 | 0.004 | 0.004 | 0.005 |
| 10.38 | 0.000 | 0.002 | 0.002 | 0.003 | 0.004 | 0.005 |
| 10.62 | 0.000 | 0.001 | 0.002 | 0.003 | 0.004 | 0.004 |
| 10.88 | 0.000 | 0.001 | 0.002 | 0.003 | 0.003 | 0.004 |
| 11.12 | 0.000 | 0.001 | 0.002 | 0.002 | 0.003 | 0.004 |
| 11.38 | 0.000 | 0.001 | 0.002 | 0.002 | 0.003 | 0.003 |
| 11.62 | 0.000 | 0.001 | 0.001 | 0.002 | 0.002 | 0.003 |
| 11.88 | 0.000 | 0.001 | 0.001 | 0.002 | 0.002 | 0.003 |
| 12.12 | 0.000 | 0.001 | 0.001 | 0.002 | 0.002 | 0.003 |
| 12.38 | 0.000 | 0.001 | 0.001 | 0.002 | 0.002 | 0.002 |
| 12.62 | 0.000 | 0.001 | 0.001 | 0.001 | 0.002 | 0.002 |
| 12.88 | 0.000 | 0.001 | 0.001 | 0.001 | 0.002 | 0.002 |
| 13.12 | 0.000 | 0.001 | 0.001 | 0.001 | 0.002 | 0.002 |
| 13.38 | 0.000 | 0.001 | 0.001 | 0.001 | 0.002 | 0.002 |
| 13.62 | 0.000 | 0.001 | 0.001 | 0.001 | 0.001 | 0.002 |
| 13.88 | 0.000 | 0.001 | 0.001 | 0.001 | 0.001 | 0.001 |
| 14.12 | 0.000 | 0.001 | 0.001 | 0.001 | 0.001 | 0.001 |
| 14.38 | 0.000 | 0.001 | 0.001 | 0.001 | 0.001 | 0.001 |
| 14.62 | 0.000 | 0.001 | 0.001 | 0.001 | 0.001 | 0.001 |
| 14.88 | 0.000 | 0.001 | 0.001 | 0.001 | 0.001 | 0.001 |
| 15.12 | 0.001 | 0.001 | 0.001 | 0.001 | 0.001 | 0.001 |
| 15.38 | 0.001 | 0.000 | 0.000 | 0.001 | 0.001 | 0.001 |
| 15.62 | 0.001 | 0.000 | 0.000 | 0.001 | 0.001 | 0.001 |
| 15.88 | 0.000 | 0.000 | 0.000 | 0.001 | 0.001 | 0.001 |
| 16.12 | 0.000 | 0.000 | 0.000 | 0.000 | 0.001 | 0.001 |
| 16.38 | 0.000 | 0.000 | 0.000 | 0.000 | 0.001 | 0.001 |
| 16.62 | 0.000 | 0.000 | 0.000 | 0.000 | 0.000 | 0.001 |

The spectrum of Mn in 1/THz, smoothed by a Gaussian of σ = 0.15 THz, up to 20.6 THz and without the empty rows:

| THz | Harmonic | 300 K | 500 K | 725 K | 950 K | 1150 K |
| --- | --- | --- | --- | --- | --- | --- |
| 0.12 | 0.007 | 0.000 | 0.000 | 0.000 | 0.000 | 0.001 |
| 0.38 | 0.000 | 0.000 | 0.001 | 0.002 | 0.002 | 0.003 |
| 0.62 | 0.001 | 0.003 | 0.003 | 0.008 | 0.007 | 0.010 |
| 0.88 | 0.008 | 0.011 | 0.010 | 0.015 | 0.015 | 0.018 |
| 1.12 | 0.023 | 0.020 | 0.018 | 0.021 | 0.023 | 0.027 |
| 1.38 | 0.021 | 0.024 | 0.024 | 0.026 | 0.033 | 0.041 |
| 1.62 | 0.024 | 0.026 | 0.032 | 0.035 | 0.049 | 0.058 |
| 1.88 | 0.032 | 0.037 | 0.045 | 0.048 | 0.066 | 0.072 |
| 2.12 | 0.047 | 0.051 | 0.060 | 0.059 | 0.078 | 0.086 |
| 2.38 | 0.055 | 0.061 | 0.068 | 0.074 | 0.086 | 0.106 |
| 2.62 | 0.070 | 0.065 | 0.076 | 0.085 | 0.095 | 0.125 |
| 2.88 | 0.060 | 0.067 | 0.084 | 0.101 | 0.114 | 0.132 |
| 3.12 | 0.068 | 0.085 | 0.098 | 0.125 | 0.134 | 0.138 |
| 3.38 | 0.093 | 0.116 | 0.119 | 0.141 | 0.140 | 0.142 |
| 3.62 | 0.125 | 0.133 | 0.127 | 0.136 | 0.133 | 0.126 |
| 3.88 | 0.114 | 0.127 | 0.114 | 0.113 | 0.119 | 0.108 |
| 4.12 | 0.103 | 0.107 | 0.096 | 0.093 | 0.107 | 0.104 |
| 4.38 | 0.086 | 0.092 | 0.085 | 0.085 | 0.107 | 0.111 |
| 4.62 | 0.079 | 0.082 | 0.081 | 0.093 | 0.111 | 0.118 |
| 4.88 | 0.068 | 0.078 | 0.091 | 0.110 | 0.116 | 0.135 |
| 5.12 | 0.078 | 0.097 | 0.114 | 0.128 | 0.133 | 0.159 |
| 5.38 | 0.096 | 0.143 | 0.146 | 0.154 | 0.162 | 0.176 |
| 5.62 | 0.161 | 0.181 | 0.179 | 0.180 | 0.176 | 0.175 |
| 5.88 | 0.197 | 0.188 | 0.200 | 0.188 | 0.172 | 0.163 |
| 6.12 | 0.196 | 0.190 | 0.206 | 0.183 | 0.164 | 0.151 |
| 6.38 | 0.201 | 0.191 | 0.197 | 0.181 | 0.149 | 0.139 |
| 6.62 | 0.198 | 0.177 | 0.173 | 0.171 | 0.133 | 0.122 |
| 6.88 | 0.170 | 0.156 | 0.155 | 0.154 | 0.129 | 0.104 |
| 7.12 | 0.156 | 0.142 | 0.139 | 0.133 | 0.124 | 0.090 |
| 7.38 | 0.167 | 0.124 | 0.117 | 0.106 | 0.104 | 0.079 |
| 7.62 | 0.100 | 0.099 | 0.098 | 0.087 | 0.084 | 0.072 |
| 7.88 | 0.074 | 0.083 | 0.082 | 0.079 | 0.076 | 0.072 |
| 8.12 | 0.077 | 0.085 | 0.080 | 0.079 | 0.075 | 0.072 |
| 8.38 | 0.093 | 0.099 | 0.094 | 0.083 | 0.074 | 0.069 |
| 8.62 | 0.120 | 0.104 | 0.097 | 0.083 | 0.071 | 0.068 |
| 8.88 | 0.143 | 0.103 | 0.084 | 0.078 | 0.068 | 0.064 |
| 9.12 | 0.112 | 0.093 | 0.068 | 0.065 | 0.059 | 0.054 |
| 9.38 | 0.087 | 0.069 | 0.056 | 0.049 | 0.047 | 0.044 |
| 9.62 | 0.051 | 0.048 | 0.044 | 0.039 | 0.038 | 0.035 |
| 9.88 | 0.031 | 0.035 | 0.034 | 0.033 | 0.032 | 0.030 |
| 10.12 | 0.026 | 0.028 | 0.029 | 0.029 | 0.027 | 0.028 |
| 10.38 | 0.013 | 0.026 | 0.027 | 0.026 | 0.024 | 0.026 |
| 10.62 | 0.010 | 0.026 | 0.024 | 0.024 | 0.023 | 0.024 |
| 10.88 | 0.006 | 0.028 | 0.022 | 0.021 | 0.022 | 0.022 |
| 11.12 | 0.018 | 0.027 | 0.021 | 0.019 | 0.022 | 0.021 |
| 11.38 | 0.059 | 0.021 | 0.020 | 0.017 | 0.021 | 0.019 |
| 11.62 | 0.036 | 0.016 | 0.019 | 0.016 | 0.019 | 0.017 |
| 11.88 | 0.021 | 0.014 | 0.019 | 0.017 | 0.017 | 0.016 |
| 12.12 | 0.010 | 0.014 | 0.019 | 0.018 | 0.016 | 0.015 |
| 12.38 | 0.005 | 0.017 | 0.018 | 0.016 | 0.015 | 0.014 |
| 12.62 | 0.008 | 0.020 | 0.017 | 0.013 | 0.014 | 0.013 |
| 12.88 | 0.018 | 0.021 | 0.016 | 0.013 | 0.012 | 0.012 |
| 13.12 | 0.016 | 0.019 | 0.015 | 0.012 | 0.012 | 0.011 |
| 13.38 | 0.022 | 0.015 | 0.013 | 0.011 | 0.011 | 0.010 |
| 13.62 | 0.046 | 0.011 | 0.011 | 0.009 | 0.011 | 0.010 |
| 13.88 | 0.018 | 0.009 | 0.010 | 0.009 | 0.010 | 0.010 |
| 14.12 | 0.004 | 0.008 | 0.009 | 0.009 | 0.009 | 0.009 |
| 14.38 | 0.005 | 0.007 | 0.008 | 0.008 | 0.008 | 0.008 |
| 14.62 | 0.003 | 0.006 | 0.008 | 0.007 | 0.007 | 0.007 |
| 14.88 | 0.005 | 0.007 | 0.007 | 0.006 | 0.007 | 0.008 |
| 15.12 | 0.012 | 0.006 | 0.006 | 0.006 | 0.006 | 0.008 |
| 15.38 | 0.007 | 0.006 | 0.005 | 0.005 | 0.005 | 0.007 |
| 15.62 | 0.007 | 0.005 | 0.004 | 0.005 | 0.005 | 0.006 |
| 15.88 | 0.005 | 0.004 | 0.005 | 0.005 | 0.005 | 0.006 |
| 16.12 | 0.002 | 0.003 | 0.004 | 0.005 | 0.005 | 0.005 |
| 16.38 | 0.003 | 0.004 | 0.004 | 0.005 | 0.005 | 0.005 |
| 16.62 | 0.004 | 0.005 | 0.004 | 0.004 | 0.005 | 0.005 |
| 16.88 | 0.005 | 0.005 | 0.004 | 0.004 | 0.004 | 0.004 |
| 17.12 | 0.006 | 0.004 | 0.003 | 0.003 | 0.004 | 0.004 |
| 17.38 | 0.002 | 0.003 | 0.003 | 0.003 | 0.003 | 0.003 |
| 17.62 | 0.000 | 0.002 | 0.002 | 0.003 | 0.003 | 0.003 |
| 17.88 | 0.000 | 0.001 | 0.002 | 0.002 | 0.002 | 0.003 |
| 18.12 | 0.000 | 0.001 | 0.002 | 0.002 | 0.002 | 0.003 |
| 18.38 | 0.000 | 0.001 | 0.001 | 0.002 | 0.002 | 0.002 |
| 18.62 | 0.000 | 0.001 | 0.001 | 0.001 | 0.002 | 0.002 |
| 18.88 | 0.000 | 0.001 | 0.001 | 0.001 | 0.002 | 0.002 |
| 19.12 | 0.000 | 0.001 | 0.001 | 0.001 | 0.001 | 0.002 |
| 19.38 | 0.000 | 0.001 | 0.001 | 0.001 | 0.001 | 0.002 |
| 19.62 | 0.000 | 0.001 | 0.001 | 0.001 | 0.001 | 0.002 |
| 19.88 | 0.000 | 0.000 | 0.001 | 0.001 | 0.001 | 0.001 |
| 20.12 | 0.000 | 0.000 | 0.001 | 0.001 | 0.001 | 0.001 |
| 20.38 | 0.000 | 0.000 | 0.001 | 0.001 | 0.001 | 0.001 |
| 20.62 | 0.000 | 0.000 | 0.001 | 0.001 | 0.001 | 0.001 |

The spectrum of Co in 1/THz, smoothed by a Gaussian of σ = 0.15 THz, up to 20.6 THz and without the empty rows:

| THz | Harmonic | 300 K | 500 K | 725 K | 950 K | 1150 K |
| --- | --- | --- | --- | --- | --- | --- |
| 0.12 | 0.007 | 0.000 | 0.000 | 0.000 | 0.000 | 0.001 |
| 0.38 | 0.001 | 0.000 | 0.001 | 0.001 | 0.002 | 0.003 |
| 0.62 | 0.001 | 0.003 | 0.003 | 0.006 | 0.007 | 0.010 |
| 0.88 | 0.010 | 0.013 | 0.010 | 0.017 | 0.016 | 0.020 |
| 1.12 | 0.023 | 0.026 | 0.022 | 0.030 | 0.028 | 0.036 |
| 1.38 | 0.026 | 0.032 | 0.029 | 0.042 | 0.040 | 0.056 |
| 1.62 | 0.029 | 0.034 | 0.036 | 0.050 | 0.053 | 0.069 |
| 1.88 | 0.045 | 0.045 | 0.049 | 0.058 | 0.062 | 0.078 |
| 2.12 | 0.059 | 0.056 | 0.059 | 0.066 | 0.069 | 0.088 |
| 2.38 | 0.053 | 0.058 | 0.062 | 0.074 | 0.083 | 0.101 |
| 2.62 | 0.062 | 0.061 | 0.066 | 0.086 | 0.098 | 0.121 |
| 2.88 | 0.058 | 0.068 | 0.079 | 0.098 | 0.115 | 0.136 |
| 3.12 | 0.078 | 0.085 | 0.101 | 0.109 | 0.130 | 0.141 |
| 3.38 | 0.094 | 0.095 | 0.119 | 0.121 | 0.132 | 0.135 |
| 3.62 | 0.096 | 0.094 | 0.116 | 0.124 | 0.128 | 0.125 |
| 3.88 | 0.087 | 0.092 | 0.104 | 0.114 | 0.118 | 0.118 |
| 4.12 | 0.091 | 0.092 | 0.096 | 0.102 | 0.106 | 0.113 |
| 4.38 | 0.084 | 0.088 | 0.092 | 0.103 | 0.106 | 0.115 |
| 4.62 | 0.079 | 0.084 | 0.095 | 0.110 | 0.116 | 0.123 |
| 4.88 | 0.069 | 0.088 | 0.103 | 0.116 | 0.123 | 0.130 |
| 5.12 | 0.086 | 0.104 | 0.110 | 0.120 | 0.128 | 0.133 |
| 5.38 | 0.116 | 0.117 | 0.117 | 0.127 | 0.139 | 0.135 |
| 5.62 | 0.121 | 0.123 | 0.131 | 0.141 | 0.150 | 0.139 |
| 5.88 | 0.112 | 0.141 | 0.150 | 0.155 | 0.156 | 0.145 |
| 6.12 | 0.147 | 0.164 | 0.170 | 0.164 | 0.158 | 0.149 |
| 6.38 | 0.176 | 0.174 | 0.191 | 0.169 | 0.163 | 0.148 |
| 6.62 | 0.173 | 0.176 | 0.197 | 0.172 | 0.160 | 0.139 |
| 6.88 | 0.148 | 0.192 | 0.182 | 0.165 | 0.144 | 0.125 |
| 7.12 | 0.179 | 0.189 | 0.163 | 0.148 | 0.126 | 0.103 |
| 7.38 | 0.185 | 0.165 | 0.149 | 0.125 | 0.107 | 0.084 |
| 7.62 | 0.167 | 0.149 | 0.129 | 0.103 | 0.090 | 0.074 |
| 7.88 | 0.156 | 0.125 | 0.103 | 0.086 | 0.080 | 0.068 |
| 8.12 | 0.111 | 0.106 | 0.084 | 0.078 | 0.074 | 0.064 |
| 8.38 | 0.121 | 0.106 | 0.080 | 0.077 | 0.068 | 0.061 |
| 8.62 | 0.132 | 0.106 | 0.083 | 0.073 | 0.064 | 0.060 |
| 8.88 | 0.147 | 0.096 | 0.076 | 0.064 | 0.057 | 0.052 |
| 9.12 | 0.120 | 0.076 | 0.062 | 0.053 | 0.048 | 0.042 |
| 9.38 | 0.059 | 0.052 | 0.048 | 0.041 | 0.039 | 0.036 |
| 9.62 | 0.042 | 0.036 | 0.037 | 0.032 | 0.033 | 0.031 |
| 9.88 | 0.015 | 0.027 | 0.029 | 0.028 | 0.028 | 0.028 |
| 10.12 | 0.011 | 0.020 | 0.023 | 0.024 | 0.026 | 0.026 |
| 10.38 | 0.009 | 0.017 | 0.020 | 0.021 | 0.025 | 0.025 |
| 10.62 | 0.013 | 0.014 | 0.018 | 0.021 | 0.023 | 0.024 |
| 10.88 | 0.011 | 0.013 | 0.017 | 0.022 | 0.022 | 0.023 |
| 11.12 | 0.006 | 0.013 | 0.017 | 0.022 | 0.022 | 0.022 |
| 11.38 | 0.015 | 0.013 | 0.019 | 0.023 | 0.023 | 0.021 |
| 11.62 | 0.009 | 0.015 | 0.021 | 0.023 | 0.022 | 0.021 |
| 11.88 | 0.004 | 0.018 | 0.023 | 0.023 | 0.021 | 0.020 |
| 12.12 | 0.006 | 0.022 | 0.026 | 0.021 | 0.020 | 0.020 |
| 12.38 | 0.007 | 0.028 | 0.026 | 0.020 | 0.018 | 0.019 |
| 12.62 | 0.016 | 0.030 | 0.024 | 0.018 | 0.017 | 0.017 |
| 12.88 | 0.035 | 0.029 | 0.020 | 0.016 | 0.016 | 0.016 |
| 13.12 | 0.030 | 0.025 | 0.017 | 0.014 | 0.015 | 0.015 |
| 13.38 | 0.058 | 0.020 | 0.015 | 0.013 | 0.014 | 0.015 |
| 13.62 | 0.033 | 0.016 | 0.014 | 0.013 | 0.013 | 0.013 |
| 13.88 | 0.014 | 0.014 | 0.013 | 0.012 | 0.012 | 0.012 |
| 14.12 | 0.011 | 0.013 | 0.014 | 0.012 | 0.011 | 0.011 |
| 14.38 | 0.012 | 0.013 | 0.014 | 0.012 | 0.010 | 0.012 |
| 14.62 | 0.006 | 0.013 | 0.013 | 0.010 | 0.010 | 0.011 |
| 14.88 | 0.010 | 0.013 | 0.013 | 0.010 | 0.009 | 0.010 |
| 15.12 | 0.014 | 0.014 | 0.012 | 0.009 | 0.009 | 0.009 |
| 15.38 | 0.024 | 0.014 | 0.010 | 0.008 | 0.008 | 0.008 |
| 15.62 | 0.034 | 0.012 | 0.009 | 0.007 | 0.007 | 0.007 |
| 15.88 | 0.020 | 0.008 | 0.007 | 0.006 | 0.006 | 0.006 |
| 16.12 | 0.006 | 0.006 | 0.005 | 0.005 | 0.006 | 0.006 |
| 16.38 | 0.005 | 0.004 | 0.005 | 0.005 | 0.005 | 0.005 |
| 16.62 | 0.004 | 0.004 | 0.005 | 0.005 | 0.005 | 0.005 |
| 16.88 | 0.003 | 0.004 | 0.004 | 0.004 | 0.004 | 0.004 |
| 17.12 | 0.003 | 0.004 | 0.004 | 0.004 | 0.004 | 0.004 |
| 17.38 | 0.001 | 0.003 | 0.003 | 0.003 | 0.004 | 0.004 |
| 17.62 | 0.001 | 0.002 | 0.003 | 0.003 | 0.003 | 0.003 |
| 17.88 | 0.001 | 0.002 | 0.002 | 0.002 | 0.003 | 0.003 |
| 18.12 | 0.000 | 0.002 | 0.002 | 0.002 | 0.003 | 0.003 |
| 18.38 | 0.000 | 0.001 | 0.002 | 0.002 | 0.003 | 0.003 |
| 18.62 | 0.000 | 0.001 | 0.001 | 0.002 | 0.002 | 0.002 |
| 18.88 | 0.000 | 0.001 | 0.001 | 0.002 | 0.002 | 0.002 |
| 19.12 | 0.000 | 0.001 | 0.001 | 0.002 | 0.002 | 0.002 |
| 19.38 | 0.000 | 0.001 | 0.001 | 0.001 | 0.002 | 0.002 |
| 19.62 | 0.000 | 0.001 | 0.001 | 0.001 | 0.001 | 0.002 |
| 19.88 | 0.000 | 0.001 | 0.001 | 0.001 | 0.001 | 0.002 |
| 20.12 | 0.000 | 0.001 | 0.001 | 0.001 | 0.001 | 0.002 |
| 20.38 | 0.000 | 0.001 | 0.001 | 0.001 | 0.001 | 0.001 |
| 20.62 | 0.000 | 0.001 | 0.001 | 0.001 | 0.001 | 0.001 |

The spectrum of Cu in 1/THz, smoothed by a Gaussian of σ = 0.15 THz, up to 20.6 THz and without the empty rows:

| THz | Harmonic | 300 K | 500 K | 725 K | 950 K | 1150 K |
| --- | --- | --- | --- | --- | --- | --- |
| 0.12 | 0.008 | 0.000 | 0.000 | 0.000 | 0.000 | 0.001 |
| 0.38 | 0.001 | 0.001 | 0.001 | 0.002 | 0.002 | 0.003 |
| 0.62 | 0.001 | 0.004 | 0.003 | 0.007 | 0.006 | 0.011 |
| 0.88 | 0.009 | 0.015 | 0.011 | 0.017 | 0.015 | 0.022 |
| 1.12 | 0.023 | 0.027 | 0.023 | 0.027 | 0.028 | 0.038 |
| 1.38 | 0.030 | 0.037 | 0.035 | 0.039 | 0.046 | 0.061 |
| 1.62 | 0.046 | 0.052 | 0.052 | 0.058 | 0.070 | 0.090 |
| 1.88 | 0.068 | 0.069 | 0.075 | 0.081 | 0.093 | 0.117 |
| 2.12 | 0.090 | 0.082 | 0.092 | 0.096 | 0.112 | 0.136 |
| 2.38 | 0.095 | 0.096 | 0.103 | 0.111 | 0.132 | 0.155 |
| 2.62 | 0.109 | 0.110 | 0.112 | 0.132 | 0.147 | 0.175 |
| 2.88 | 0.108 | 0.119 | 0.120 | 0.152 | 0.165 | 0.182 |
| 3.12 | 0.118 | 0.128 | 0.134 | 0.162 | 0.172 | 0.172 |
| 3.38 | 0.120 | 0.138 | 0.143 | 0.162 | 0.160 | 0.151 |
| 3.62 | 0.128 | 0.133 | 0.137 | 0.153 | 0.147 | 0.135 |
| 3.88 | 0.106 | 0.117 | 0.126 | 0.133 | 0.138 | 0.127 |
| 4.12 | 0.096 | 0.110 | 0.125 | 0.118 | 0.126 | 0.121 |
| 4.38 | 0.090 | 0.109 | 0.130 | 0.119 | 0.114 | 0.119 |
| 4.62 | 0.110 | 0.112 | 0.132 | 0.126 | 0.115 | 0.120 |
| 4.88 | 0.136 | 0.127 | 0.134 | 0.128 | 0.122 | 0.121 |
| 5.12 | 0.163 | 0.138 | 0.135 | 0.126 | 0.125 | 0.120 |
| 5.38 | 0.169 | 0.134 | 0.133 | 0.125 | 0.123 | 0.117 |
| 5.62 | 0.140 | 0.133 | 0.133 | 0.126 | 0.120 | 0.113 |
| 5.88 | 0.123 | 0.146 | 0.132 | 0.125 | 0.123 | 0.108 |
| 6.12 | 0.157 | 0.153 | 0.133 | 0.123 | 0.127 | 0.105 |
| 6.38 | 0.154 | 0.144 | 0.134 | 0.121 | 0.121 | 0.102 |
| 6.62 | 0.130 | 0.135 | 0.131 | 0.120 | 0.113 | 0.097 |
| 6.88 | 0.126 | 0.125 | 0.123 | 0.114 | 0.107 | 0.092 |
| 7.12 | 0.111 | 0.114 | 0.114 | 0.104 | 0.096 | 0.083 |
| 7.38 | 0.121 | 0.103 | 0.104 | 0.091 | 0.081 | 0.073 |
| 7.62 | 0.108 | 0.095 | 0.090 | 0.078 | 0.068 | 0.063 |
| 7.88 | 0.080 | 0.081 | 0.076 | 0.068 | 0.060 | 0.056 |
| 8.12 | 0.063 | 0.072 | 0.067 | 0.066 | 0.056 | 0.052 |
| 8.38 | 0.085 | 0.072 | 0.065 | 0.063 | 0.056 | 0.046 |
| 8.62 | 0.077 | 0.070 | 0.062 | 0.056 | 0.054 | 0.041 |
| 8.88 | 0.082 | 0.063 | 0.052 | 0.047 | 0.045 | 0.036 |
| 9.12 | 0.059 | 0.051 | 0.040 | 0.036 | 0.033 | 0.030 |
| 9.38 | 0.044 | 0.034 | 0.030 | 0.027 | 0.024 | 0.025 |
| 9.62 | 0.023 | 0.020 | 0.021 | 0.019 | 0.018 | 0.020 |
| 9.88 | 0.008 | 0.012 | 0.014 | 0.015 | 0.015 | 0.017 |
| 10.12 | 0.002 | 0.008 | 0.010 | 0.012 | 0.013 | 0.015 |
| 10.38 | 0.002 | 0.006 | 0.009 | 0.010 | 0.011 | 0.014 |
| 10.62 | 0.002 | 0.005 | 0.008 | 0.009 | 0.010 | 0.013 |
| 10.88 | 0.001 | 0.005 | 0.007 | 0.009 | 0.010 | 0.011 |
| 11.12 | 0.001 | 0.005 | 0.007 | 0.008 | 0.010 | 0.011 |
| 11.38 | 0.003 | 0.005 | 0.006 | 0.008 | 0.009 | 0.011 |
| 11.62 | 0.004 | 0.005 | 0.006 | 0.007 | 0.009 | 0.011 |
| 11.88 | 0.004 | 0.005 | 0.006 | 0.007 | 0.009 | 0.011 |
| 12.12 | 0.002 | 0.006 | 0.007 | 0.008 | 0.009 | 0.011 |
| 12.38 | 0.003 | 0.006 | 0.007 | 0.008 | 0.009 | 0.011 |
| 12.62 | 0.004 | 0.007 | 0.007 | 0.008 | 0.010 | 0.011 |
| 12.88 | 0.006 | 0.008 | 0.007 | 0.009 | 0.010 | 0.011 |
| 13.12 | 0.003 | 0.008 | 0.008 | 0.009 | 0.010 | 0.011 |
| 13.38 | 0.010 | 0.007 | 0.008 | 0.010 | 0.011 | 0.012 |
| 13.62 | 0.018 | 0.007 | 0.009 | 0.010 | 0.012 | 0.013 |
| 13.88 | 0.007 | 0.008 | 0.009 | 0.011 | 0.013 | 0.014 |
| 14.12 | 0.005 | 0.008 | 0.010 | 0.012 | 0.013 | 0.014 |
| 14.38 | 0.005 | 0.009 | 0.011 | 0.012 | 0.014 | 0.016 |
| 14.62 | 0.002 | 0.010 | 0.011 | 0.013 | 0.016 | 0.019 |
| 14.88 | 0.009 | 0.010 | 0.012 | 0.017 | 0.019 | 0.022 |
| 15.12 | 0.016 | 0.010 | 0.014 | 0.022 | 0.023 | 0.025 |
| 15.38 | 0.009 | 0.011 | 0.018 | 0.028 | 0.025 | 0.025 |
| 15.62 | 0.008 | 0.015 | 0.025 | 0.033 | 0.027 | 0.024 |
| 15.88 | 0.009 | 0.025 | 0.034 | 0.035 | 0.029 | 0.025 |
| 16.12 | 0.015 | 0.037 | 0.038 | 0.033 | 0.028 | 0.023 |
| 16.38 | 0.036 | 0.041 | 0.038 | 0.031 | 0.026 | 0.021 |
| 16.62 | 0.040 | 0.043 | 0.037 | 0.027 | 0.023 | 0.019 |
| 16.88 | 0.043 | 0.045 | 0.034 | 0.023 | 0.019 | 0.017 |
| 17.12 | 0.055 | 0.043 | 0.031 | 0.018 | 0.015 | 0.013 |
| 17.38 | 0.038 | 0.037 | 0.023 | 0.013 | 0.010 | 0.010 |
| 17.62 | 0.052 | 0.025 | 0.013 | 0.009 | 0.007 | 0.008 |
| 17.88 | 0.052 | 0.012 | 0.008 | 0.006 | 0.006 | 0.007 |
| 18.12 | 0.009 | 0.006 | 0.005 | 0.005 | 0.005 | 0.005 |
| 18.38 | 0.000 | 0.004 | 0.004 | 0.004 | 0.004 | 0.004 |
| 18.62 | 0.000 | 0.003 | 0.003 | 0.003 | 0.003 | 0.004 |
| 18.88 | 0.000 | 0.002 | 0.002 | 0.003 | 0.003 | 0.003 |
| 19.12 | 0.000 | 0.002 | 0.002 | 0.002 | 0.002 | 0.003 |
| 19.38 | 0.000 | 0.001 | 0.002 | 0.002 | 0.002 | 0.002 |
| 19.62 | 0.000 | 0.001 | 0.002 | 0.002 | 0.002 | 0.002 |
| 19.88 | 0.000 | 0.001 | 0.001 | 0.001 | 0.002 | 0.002 |
| 20.12 | 0.000 | 0.001 | 0.001 | 0.001 | 0.001 | 0.002 |
| 20.38 | 0.000 | 0.001 | 0.001 | 0.001 | 0.001 | 0.002 |
| 20.62 | 0.000 | 0.001 | 0.001 | 0.001 | 0.001 | 0.002 |

The spectrum of Zn in 1/THz, smoothed by a Gaussian of σ = 0.15 THz, up to 20.6 THz and without the empty rows:

| THz | Harmonic | 300 K | 500 K | 725 K | 950 K | 1150 K |
| --- | --- | --- | --- | --- | --- | --- |
| 0.12 | 0.008 | 0.000 | 0.000 | 0.000 | 0.001 | 0.001 |
| 0.38 | 0.001 | 0.001 | 0.001 | 0.002 | 0.002 | 0.005 |
| 0.62 | 0.001 | 0.005 | 0.004 | 0.008 | 0.007 | 0.016 |
| 0.88 | 0.010 | 0.018 | 0.011 | 0.020 | 0.018 | 0.030 |
| 1.12 | 0.025 | 0.030 | 0.020 | 0.032 | 0.035 | 0.048 |
| 1.38 | 0.025 | 0.033 | 0.032 | 0.046 | 0.058 | 0.076 |
| 1.62 | 0.032 | 0.040 | 0.053 | 0.067 | 0.091 | 0.106 |
| 1.88 | 0.046 | 0.060 | 0.079 | 0.090 | 0.116 | 0.127 |
| 2.12 | 0.066 | 0.079 | 0.094 | 0.106 | 0.125 | 0.143 |
| 2.38 | 0.067 | 0.091 | 0.105 | 0.117 | 0.134 | 0.160 |
| 2.62 | 0.087 | 0.109 | 0.122 | 0.137 | 0.154 | 0.172 |
| 2.88 | 0.094 | 0.130 | 0.142 | 0.164 | 0.178 | 0.179 |
| 3.12 | 0.125 | 0.155 | 0.165 | 0.180 | 0.184 | 0.178 |
| 3.38 | 0.158 | 0.171 | 0.173 | 0.176 | 0.172 | 0.169 |
| 3.62 | 0.171 | 0.158 | 0.161 | 0.164 | 0.161 | 0.154 |
| 3.88 | 0.149 | 0.137 | 0.144 | 0.147 | 0.142 | 0.133 |
| 4.12 | 0.128 | 0.123 | 0.132 | 0.127 | 0.123 | 0.120 |
| 4.38 | 0.115 | 0.114 | 0.126 | 0.116 | 0.117 | 0.118 |
| 4.62 | 0.115 | 0.112 | 0.123 | 0.121 | 0.124 | 0.120 |
| 4.88 | 0.107 | 0.119 | 0.128 | 0.126 | 0.134 | 0.124 |
| 5.12 | 0.137 | 0.133 | 0.137 | 0.131 | 0.135 | 0.128 |
| 5.38 | 0.153 | 0.149 | 0.148 | 0.144 | 0.135 | 0.125 |
| 5.62 | 0.164 | 0.162 | 0.160 | 0.154 | 0.138 | 0.123 |
| 5.88 | 0.173 | 0.168 | 0.163 | 0.160 | 0.139 | 0.126 |
| 6.12 | 0.176 | 0.167 | 0.160 | 0.151 | 0.133 | 0.123 |
| 6.38 | 0.181 | 0.159 | 0.152 | 0.131 | 0.123 | 0.115 |
| 6.62 | 0.166 | 0.149 | 0.130 | 0.117 | 0.108 | 0.099 |
| 6.88 | 0.154 | 0.135 | 0.112 | 0.107 | 0.093 | 0.084 |
| 7.12 | 0.116 | 0.120 | 0.103 | 0.094 | 0.084 | 0.074 |
| 7.38 | 0.113 | 0.107 | 0.094 | 0.080 | 0.076 | 0.064 |
| 7.62 | 0.095 | 0.091 | 0.082 | 0.068 | 0.063 | 0.057 |
| 7.88 | 0.074 | 0.073 | 0.070 | 0.062 | 0.058 | 0.055 |
| 8.12 | 0.081 | 0.071 | 0.064 | 0.062 | 0.058 | 0.051 |
| 8.38 | 0.090 | 0.076 | 0.066 | 0.063 | 0.057 | 0.049 |
| 8.62 | 0.086 | 0.076 | 0.068 | 0.059 | 0.054 | 0.048 |
| 8.88 | 0.100 | 0.070 | 0.060 | 0.050 | 0.048 | 0.044 |
| 9.12 | 0.079 | 0.056 | 0.046 | 0.041 | 0.038 | 0.036 |
| 9.38 | 0.036 | 0.037 | 0.034 | 0.031 | 0.028 | 0.029 |
| 9.62 | 0.017 | 0.024 | 0.024 | 0.023 | 0.022 | 0.024 |
| 9.88 | 0.010 | 0.017 | 0.018 | 0.019 | 0.018 | 0.020 |
| 10.12 | 0.020 | 0.013 | 0.014 | 0.016 | 0.016 | 0.018 |
| 10.38 | 0.014 | 0.011 | 0.014 | 0.015 | 0.015 | 0.017 |
| 10.62 | 0.005 | 0.011 | 0.013 | 0.014 | 0.015 | 0.016 |
| 10.88 | 0.004 | 0.012 | 0.013 | 0.014 | 0.015 | 0.015 |
| 11.12 | 0.007 | 0.014 | 0.014 | 0.013 | 0.014 | 0.014 |
| 11.38 | 0.022 | 0.014 | 0.014 | 0.013 | 0.013 | 0.014 |
| 11.62 | 0.020 | 0.013 | 0.014 | 0.013 | 0.013 | 0.013 |
| 11.88 | 0.018 | 0.013 | 0.014 | 0.013 | 0.013 | 0.013 |
| 12.12 | 0.007 | 0.014 | 0.014 | 0.012 | 0.012 | 0.013 |
| 12.38 | 0.003 | 0.016 | 0.013 | 0.012 | 0.012 | 0.012 |
| 12.62 | 0.019 | 0.016 | 0.012 | 0.012 | 0.012 | 0.012 |
| 12.88 | 0.037 | 0.015 | 0.012 | 0.012 | 0.012 | 0.012 |
| 13.12 | 0.014 | 0.012 | 0.011 | 0.011 | 0.011 | 0.012 |
| 13.38 | 0.018 | 0.010 | 0.010 | 0.011 | 0.010 | 0.011 |
| 13.62 | 0.007 | 0.008 | 0.009 | 0.009 | 0.009 | 0.010 |
| 13.88 | 0.004 | 0.008 | 0.008 | 0.009 | 0.009 | 0.010 |
| 14.12 | 0.004 | 0.007 | 0.007 | 0.008 | 0.009 | 0.009 |
| 14.38 | 0.005 | 0.006 | 0.007 | 0.008 | 0.008 | 0.008 |
| 14.62 | 0.002 | 0.006 | 0.007 | 0.007 | 0.007 | 0.008 |
| 14.88 | 0.002 | 0.005 | 0.006 | 0.006 | 0.007 | 0.008 |
| 15.12 | 0.005 | 0.005 | 0.006 | 0.006 | 0.006 | 0.007 |
| 15.38 | 0.004 | 0.005 | 0.005 | 0.005 | 0.006 | 0.006 |
| 15.62 | 0.006 | 0.004 | 0.005 | 0.005 | 0.005 | 0.006 |
| 15.88 | 0.004 | 0.003 | 0.004 | 0.005 | 0.005 | 0.006 |
| 16.12 | 0.001 | 0.003 | 0.004 | 0.004 | 0.004 | 0.006 |
| 16.38 | 0.002 | 0.003 | 0.003 | 0.004 | 0.004 | 0.005 |
| 16.62 | 0.002 | 0.003 | 0.003 | 0.004 | 0.004 | 0.005 |
| 16.88 | 0.002 | 0.003 | 0.003 | 0.004 | 0.004 | 0.004 |
| 17.12 | 0.002 | 0.003 | 0.003 | 0.003 | 0.003 | 0.004 |
| 17.38 | 0.001 | 0.002 | 0.002 | 0.003 | 0.003 | 0.003 |
| 17.62 | 0.000 | 0.002 | 0.002 | 0.002 | 0.003 | 0.003 |
| 17.88 | 0.000 | 0.001 | 0.002 | 0.002 | 0.002 | 0.003 |
| 18.12 | 0.000 | 0.001 | 0.001 | 0.002 | 0.002 | 0.002 |
| 18.38 | 0.000 | 0.001 | 0.001 | 0.002 | 0.002 | 0.002 |
| 18.62 | 0.000 | 0.001 | 0.001 | 0.001 | 0.002 | 0.002 |
| 18.88 | 0.000 | 0.001 | 0.001 | 0.001 | 0.002 | 0.002 |
| 19.12 | 0.000 | 0.001 | 0.001 | 0.001 | 0.001 | 0.002 |
| 19.38 | 0.000 | 0.001 | 0.001 | 0.001 | 0.001 | 0.002 |
| 19.62 | 0.000 | 0.001 | 0.001 | 0.001 | 0.001 | 0.002 |
| 19.88 | 0.000 | 0.000 | 0.001 | 0.001 | 0.001 | 0.001 |
| 20.12 | 0.000 | 0.000 | 0.001 | 0.001 | 0.001 | 0.001 |
| 20.38 | 0.000 | 0.000 | 0.001 | 0.001 | 0.001 | 0.001 |
| 20.62 | 0.000 | 0.000 | 0.001 | 0.001 | 0.001 | 0.001 |

The spectrum of Pt in 1/THz, smoothed by a Gaussian of σ = 0.15 THz, up to 20.6 THz and without the empty rows:

| THz | Harmonic | 300 K | 500 K | 725 K | 950 K | 1150 K |
| --- | --- | --- | --- | --- | --- | --- |
| 0.12 | 0.023 | 0.001 | 0.001 | 0.001 | 0.001 | 0.002 |
| 0.38 | 0.004 | 0.003 | 0.003 | 0.005 | 0.008 | 0.011 |
| 0.62 | 0.029 | 0.017 | 0.015 | 0.027 | 0.032 | 0.037 |
| 0.88 | 0.089 | 0.078 | 0.076 | 0.086 | 0.096 | 0.105 |
| 1.12 | 0.269 | 0.221 | 0.212 | 0.208 | 0.218 | 0.246 |
| 1.38 | 0.323 | 0.322 | 0.315 | 0.335 | 0.329 | 0.396 |
| 1.62 | 0.269 | 0.303 | 0.306 | 0.358 | 0.366 | 0.427 |
| 1.88 | 0.252 | 0.289 | 0.283 | 0.334 | 0.359 | 0.366 |
| 2.12 | 0.226 | 0.281 | 0.282 | 0.309 | 0.318 | 0.310 |
| 2.38 | 0.233 | 0.254 | 0.281 | 0.265 | 0.263 | 0.253 |
| 2.62 | 0.257 | 0.222 | 0.246 | 0.221 | 0.205 | 0.190 |
| 2.88 | 0.179 | 0.168 | 0.172 | 0.171 | 0.150 | 0.140 |
| 3.12 | 0.163 | 0.128 | 0.133 | 0.129 | 0.115 | 0.108 |
| 3.38 | 0.123 | 0.117 | 0.120 | 0.109 | 0.100 | 0.094 |
| 3.62 | 0.112 | 0.107 | 0.109 | 0.097 | 0.093 | 0.087 |
| 3.88 | 0.093 | 0.100 | 0.098 | 0.083 | 0.088 | 0.080 |
| 4.12 | 0.079 | 0.102 | 0.094 | 0.078 | 0.080 | 0.068 |
| 4.38 | 0.103 | 0.102 | 0.092 | 0.077 | 0.069 | 0.060 |
| 4.62 | 0.111 | 0.088 | 0.079 | 0.072 | 0.059 | 0.054 |
| 4.88 | 0.075 | 0.072 | 0.067 | 0.062 | 0.055 | 0.050 |
| 5.12 | 0.063 | 0.063 | 0.060 | 0.052 | 0.052 | 0.047 |
| 5.38 | 0.064 | 0.059 | 0.056 | 0.045 | 0.045 | 0.042 |
| 5.62 | 0.056 | 0.053 | 0.052 | 0.043 | 0.041 | 0.041 |
| 5.88 | 0.059 | 0.047 | 0.046 | 0.042 | 0.043 | 0.041 |
| 6.12 | 0.040 | 0.043 | 0.043 | 0.043 | 0.045 | 0.044 |
| 6.38 | 0.032 | 0.040 | 0.042 | 0.047 | 0.050 | 0.046 |
| 6.62 | 0.030 | 0.038 | 0.044 | 0.050 | 0.057 | 0.046 |
| 6.88 | 0.021 | 0.035 | 0.049 | 0.050 | 0.059 | 0.043 |
| 7.12 | 0.019 | 0.037 | 0.051 | 0.051 | 0.052 | 0.038 |
| 7.38 | 0.029 | 0.041 | 0.048 | 0.045 | 0.040 | 0.033 |
| 7.62 | 0.042 | 0.044 | 0.039 | 0.031 | 0.029 | 0.027 |
| 7.88 | 0.032 | 0.039 | 0.026 | 0.021 | 0.021 | 0.020 |
| 8.12 | 0.022 | 0.027 | 0.017 | 0.015 | 0.015 | 0.015 |
| 8.38 | 0.032 | 0.017 | 0.013 | 0.012 | 0.011 | 0.012 |
| 8.62 | 0.026 | 0.012 | 0.010 | 0.009 | 0.009 | 0.011 |
| 8.88 | 0.019 | 0.009 | 0.007 | 0.007 | 0.008 | 0.009 |
| 9.12 | 0.011 | 0.006 | 0.006 | 0.006 | 0.007 | 0.008 |
| 9.38 | 0.004 | 0.004 | 0.005 | 0.006 | 0.006 | 0.007 |
| 9.62 | 0.002 | 0.004 | 0.004 | 0.005 | 0.006 | 0.006 |
| 9.88 | 0.001 | 0.003 | 0.004 | 0.005 | 0.006 | 0.006 |
| 10.12 | 0.002 | 0.003 | 0.004 | 0.005 | 0.006 | 0.006 |
| 10.38 | 0.002 | 0.003 | 0.004 | 0.005 | 0.006 | 0.006 |
| 10.62 | 0.001 | 0.002 | 0.004 | 0.005 | 0.006 | 0.006 |
| 10.88 | 0.000 | 0.002 | 0.004 | 0.005 | 0.006 | 0.006 |
| 11.12 | 0.001 | 0.003 | 0.004 | 0.005 | 0.006 | 0.006 |
| 11.38 | 0.001 | 0.003 | 0.004 | 0.005 | 0.007 | 0.007 |
| 11.62 | 0.001 | 0.003 | 0.005 | 0.005 | 0.007 | 0.007 |
| 11.88 | 0.000 | 0.004 | 0.005 | 0.005 | 0.007 | 0.007 |
| 12.12 | 0.001 | 0.005 | 0.005 | 0.005 | 0.006 | 0.008 |
| 12.38 | 0.002 | 0.005 | 0.005 | 0.005 | 0.007 | 0.008 |
| 12.62 | 0.010 | 0.005 | 0.005 | 0.005 | 0.008 | 0.009 |
| 12.88 | 0.008 | 0.004 | 0.005 | 0.005 | 0.008 | 0.009 |
| 13.12 | 0.002 | 0.004 | 0.005 | 0.007 | 0.009 | 0.010 |
| 13.38 | 0.003 | 0.004 | 0.005 | 0.007 | 0.010 | 0.011 |
| 13.62 | 0.002 | 0.004 | 0.006 | 0.008 | 0.011 | 0.012 |
| 13.88 | 0.001 | 0.005 | 0.007 | 0.009 | 0.013 | 0.014 |
| 14.12 | 0.002 | 0.006 | 0.009 | 0.012 | 0.015 | 0.015 |
| 14.38 | 0.002 | 0.009 | 0.011 | 0.015 | 0.017 | 0.016 |
| 14.62 | 0.004 | 0.012 | 0.013 | 0.017 | 0.019 | 0.018 |
| 14.88 | 0.022 | 0.014 | 0.017 | 0.021 | 0.020 | 0.019 |
| 15.12 | 0.017 | 0.018 | 0.024 | 0.023 | 0.021 | 0.019 |
| 15.38 | 0.007 | 0.030 | 0.030 | 0.024 | 0.021 | 0.019 |
| 15.62 | 0.025 | 0.039 | 0.029 | 0.024 | 0.022 | 0.018 |
| 15.88 | 0.065 | 0.032 | 0.025 | 0.023 | 0.023 | 0.016 |
| 16.12 | 0.024 | 0.023 | 0.024 | 0.023 | 0.021 | 0.015 |
| 16.38 | 0.016 | 0.025 | 0.025 | 0.023 | 0.018 | 0.013 |
| 16.62 | 0.032 | 0.034 | 0.027 | 0.020 | 0.015 | 0.010 |
| 16.88 | 0.040 | 0.034 | 0.022 | 0.016 | 0.010 | 0.007 |
| 17.12 | 0.048 | 0.024 | 0.015 | 0.010 | 0.006 | 0.005 |
| 17.38 | 0.019 | 0.013 | 0.010 | 0.006 | 0.005 | 0.004 |
| 17.62 | 0.004 | 0.006 | 0.006 | 0.005 | 0.004 | 0.003 |
| 17.88 | 0.001 | 0.003 | 0.003 | 0.004 | 0.003 | 0.003 |
| 18.12 | 0.000 | 0.002 | 0.003 | 0.003 | 0.003 | 0.002 |
| 18.38 | 0.000 | 0.002 | 0.002 | 0.002 | 0.002 | 0.002 |
| 18.62 | 0.000 | 0.001 | 0.002 | 0.002 | 0.002 | 0.002 |
| 18.88 | 0.000 | 0.001 | 0.001 | 0.001 | 0.002 | 0.002 |
| 19.12 | 0.000 | 0.001 | 0.001 | 0.001 | 0.001 | 0.001 |
| 19.38 | 0.000 | 0.001 | 0.001 | 0.001 | 0.001 | 0.001 |
| 19.62 | 0.000 | 0.001 | 0.001 | 0.001 | 0.001 | 0.001 |
| 19.88 | 0.000 | 0.001 | 0.001 | 0.001 | 0.001 | 0.001 |
| 20.12 | 0.000 | 0.000 | 0.001 | 0.001 | 0.001 | 0.001 |
| 20.38 | 0.000 | 0.000 | 0.001 | 0.001 | 0.001 | 0.001 |
| 20.62 | 0.000 | 0.000 | 0.000 | 0.001 | 0.001 | 0.001 |

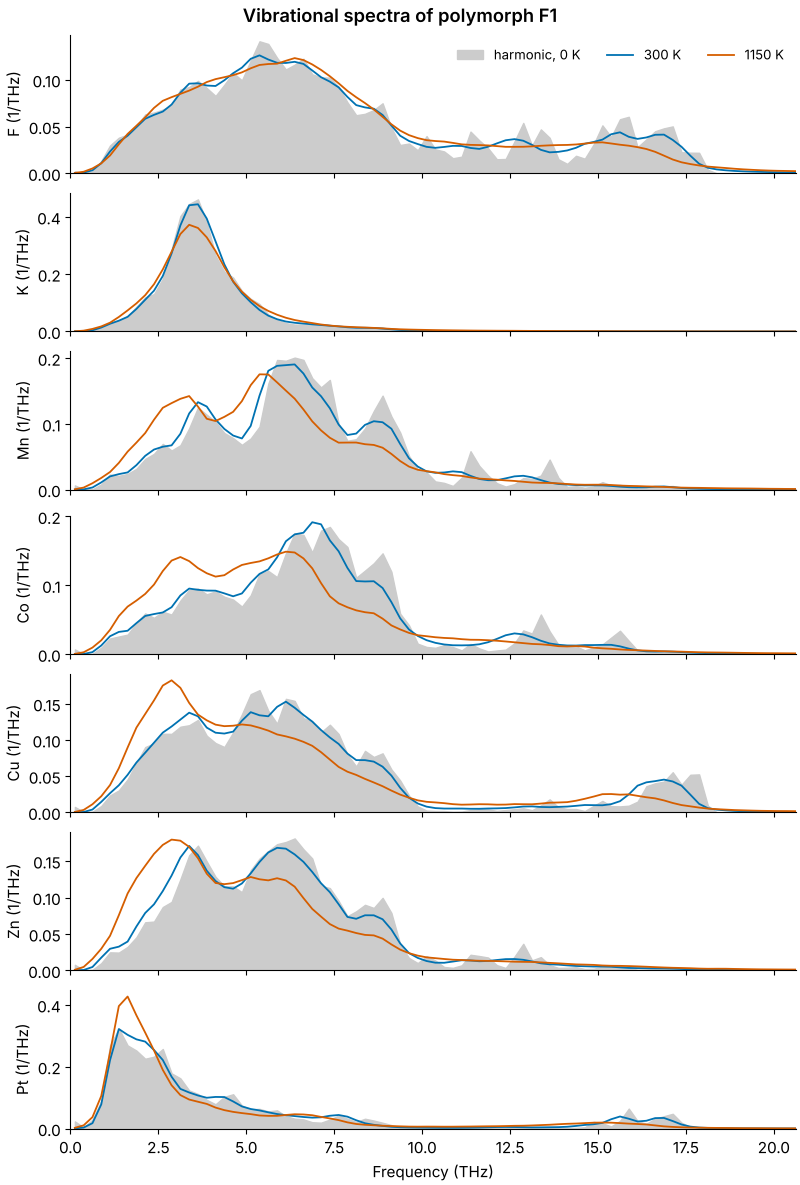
Each element's vibrational spectrum in polymorph F1, from its velocities at 300 and 1150 K, over the harmonic spectrum of the same box at 0 K (grey). Each curve has an area of 1.

Each element's mean frequency is the first moment of its spectrum before smoothing, from 0.2 THz to a quarter above the highest harmonic mode. Broad tails count in it, so it can rise while the peaks fall. The table has it in THz, with the error from the scatter between parts of the run, and its change from the harmonic one.

| Element | Harmonic | 300 K | 500 K | 725 K | 950 K | 1150 K |
| --- | --- | --- | --- | --- | --- | --- |
| F | 7.75 | 7.76 ± 0.05 (+0.1%) | 7.71 ± 0.04 (−0.4%) | 7.62 ± 0.03 (−1.6%) | 7.57 ± 0.04 (−2.2%) | 7.55 ± 0.01 (−2.6%) |
| K | 3.80 | 3.86 ± 0.02 (+1.5%) | 3.89 ± 0.01 (+2.2%) | 3.93 ± 0.01 (+3.3%) | 3.95 ± 0.01 (+3.7%) | 3.97 ± 0.01 (+4.2%) |
| Mn | 6.69 | 6.52 ± 0.03 (−2.5%) | 6.42 ± 0.04 (−4.1%) | 6.23 ± 0.03 (−6.8%) | 6.09 ± 0.03 (−8.9%) | 5.93 ± 0.03 (−11.3%) |
| Co | 6.90 | 6.75 ± 0.03 (−2.2%) | 6.57 ± 0.03 (−4.8%) | 6.31 ± 0.02 (−8.6%) | 6.19 ± 0.03 (−10.3%) | 5.99 ± 0.05 (−13.2%) |
| Cu | 6.64 | 6.57 ± 0.09 (−1.1%) | 6.44 ± 0.10 (−3.1%) | 6.24 ± 0.04 (−6.1%) | 6.08 ± 0.06 (−8.5%) | 5.91 ± 0.03 (−11.1%) |
| Zn | 5.92 | 5.78 ± 0.03 (−2.4%) | 5.67 ± 0.02 (−4.3%) | 5.52 ± 0.02 (−6.9%) | 5.39 ± 0.08 (−9.1%) | 5.30 ± 0.03 (−10.6%) |
| Pt | 4.29 | 4.40 ± 0.14 (+2.6%) | 4.32 ± 0.03 (+0.8%) | 4.17 ± 0.05 (−2.8%) | 4.14 ± 0.05 (−3.5%) | 3.92 ± 0.09 (−8.6%) |

In the runs beside the melt the potential warned, for 2% of the configurations, that its answers are less reliable.

## The melt of K8MnZn2Co2Cu2PtF24

Classical molecular dynamics of the melt in a learned interatomic potential, with diffusion from mean squared displacements and viscosity from the Green–Kubo relation. A melt has no memory of a polymorph, so this holds for the composition. The box holds 480 atoms for 82 ps, so the melt cannot part into two liquids or lose a gas as a real one might, and diffusion in so small a box is somewhat too slow. The nuclei are classical, and the potential has no explicit electrons.

A box of 480 atoms was melted at 1920 K and drawn out into a cube. Copies were run at 1.05, 1.2 and 1.35 times 1260 K, from which a slab of polymorph F1 showed signs of melting beside its melt in the runs on the crystal. The melting point may lie well below that. Each settled for 12 ps and was measured for 20 ps at zero pressure, and then ran for 50 ps at its mean volume with a weak thermostat. The time step was 2 fs.

A run is left out if it swelled to over 2.5 times the volume of the crystal at rest, as when something boils off, or if its volume drifted steadily by over 6% from the first three tenths of the measured stretch to the last three. So is any run hotter than one that swelled.

| T (K) | Volume over the crystal's | Drift (%) | Kept |
| --- | --- | --- | --- |
| 1320 | 1.53 ± 0.02 | -2.2 | yes |
| 1510 | 1.66 ± 0.02 | -0.3 | yes |
| 1700 | 1.72 ± 0.03 | -2.7 | yes |

### Density and heat capacity

The enthalpy is measured from the crystal at rest, whose volume is 13.71 Å³ per atom. Errors are from five blocks, and are doubled, since a melt's blocks are correlated. The density is 1.66054 × 34.862/V, where 34.862 is the mean atomic mass.

| T set (K) | T found (K) | Enthalpy (meV/atom) | V (Å³/atom) | Density (g/cm³) |
| --- | --- | --- | --- | --- |
| 1320 | 1303 | 499.8 ± 5.4 | 20.97 ± 0.27 | 2.761 ± 0.035 |
| 1510 | 1527 | 582.7 ± 8.3 | 22.75 ± 0.27 | 2.545 ± 0.030 |
| 1700 | 1687 | 638.6 ± 11.2 | 23.61 ± 0.47 | 2.452 ± 0.049 |

A melt that is still settling, or boiling, shows a drift. These are successive tenths of each measured stretch, as the enthalpy and V.

| Tenth | 1320 K | 1510 K | 1700 K |
| --- | --- | --- | --- |
| 1 | 493.8, 20.95 | 564.5, 21.90 | 650.7, 24.73 |
| 2 | 497.5, 21.24 | 578.3, 22.80 | 638.9, 24.26 |
| 3 | 512.5, 21.70 | 592.5, 23.10 | 619.7, 23.44 |
| 4 | 507.2, 21.18 | 596.8, 22.70 | 620.3, 22.84 |
| 5 | 501.6, 20.85 | 580.8, 22.93 | 633.7, 23.26 |
| 6 | 499.8, 20.56 | 593.9, 23.20 | 630.1, 23.40 |
| 7 | 493.7, 20.73 | 585.0, 23.32 | 651.0, 23.68 |
| 8 | 497.4, 20.91 | 583.6, 22.53 | 641.9, 23.56 |
| 9 | 496.2, 20.89 | 568.8, 22.49 | 648.6, 23.18 |
| 10 | 498.0, 20.69 | 582.5, 22.55 | 651.4, 23.71 |

A straight line's slope is Σ (T − T̄) y / Σ (T − T̄)², with the temperatures found, and its error is from the points' errors or their scatter, whichever is larger. With y = ln V the expansion is 23.22/74411 = 312 ± 60 × 10⁻⁶/K, and with y the enthalpy the heat capacity is 26949/74411 = 0.3622 meV/K per atom, or 4.20 ± 0.36 k.

### Structure

g(r) is the density of one element's atoms at a distance r from another's, over their mean density. It was gathered in steps of 0.05 Å, and is printed in steps of 0.1 Å from the first that isn't empty.

At 1320 K:

| r (Å) | F–F | F–K | F–Mn | F–Co | F–Cu | F–Zn | F–Pt | K–K | K–Mn | K–Co | K–Cu | K–Zn | K–Pt | Mn–Mn | Mn–Co | Mn–Cu | Mn–Zn | Mn–Pt | Co–Co | Co–Cu | Co–Zn | Co–Pt | Cu–Cu | Cu–Zn | Cu–Pt | Zn–Zn | Zn–Pt | Pt–Pt |
| --- | --- | --- | --- | --- | --- | --- | --- | --- | --- | --- | --- | --- | --- | --- | --- | --- | --- | --- | --- | --- | --- | --- | --- | --- | --- | --- | --- | --- |
| 1.55 | 0 | 0 | 0 | 0 | 0.01 | 0 | 0 | 0 | 0 | 0 | 0 | 0 | 0 | 0 | 0 | 0 | 0 | 0 | 0 | 0 | 0 | 0 | 0 | 0 | 0 | 0 | 0 | 0 |
| 1.65 | 0 | 0 | 0.09 | 0.14 | 0.59 | 0.28 | 0 | 0 | 0 | 0 | 0 | 0 | 0 | 0 | 0 | 0 | 0 | 0 | 0 | 0 | 0 | 0 | 0 | 0 | 0 | 0 | 0 | 0 |
| 1.75 | 0 | 0 | 1.16 | 2.25 | 4.97 | 3.31 | 0.18 | 0 | 0 | 0 | 0 | 0 | 0 | 0 | 0 | 0 | 0 | 0 | 0 | 0 | 0 | 0 | 0 | 0 | 0 | 0 | 0 | 0 |
| 1.85 | 0 | 0 | 3.87 | 7.44 | 9.10 | 8.37 | 3.49 | 0 | 0 | 0 | 0 | 0 | 0 | 0 | 0 | 0 | 0 | 0 | 0 | 0 | 0 | 0 | 0 | 0 | 0 | 0 | 0 | 0 |
| 1.95 | 0 | 0 | 7.50 | 8.86 | 7.16 | 8.20 | 11.06 | 0 | 0 | 0 | 0 | 0 | 0 | 0 | 0 | 0 | 0 | 0 | 0 | 0 | 0 | 0 | 0 | 0 | 0 | 0 | 0 | 0 |
| 2.05 | 0 | 0.03 | 6.90 | 6.19 | 3.86 | 5.21 | 8.87 | 0 | 0 | 0 | 0 | 0 | 0 | 0 | 0 | 0 | 0 | 0 | 0 | 0 | 0 | 0 | 0 | 0 | 0 | 0 | 0 | 0 |
| 2.15 | 0.02 | 0.22 | 5.18 | 3.42 | 2.12 | 2.76 | 3.05 | 0 | 0 | 0 | 0 | 0 | 0 | 0 | 0 | 0 | 0 | 0 | 0 | 0 | 0 | 0 | 0 | 0 | 0 | 0 | 0 | 0 |
| 2.25 | 0.11 | 0.78 | 2.98 | 1.83 | 1.13 | 1.53 | 0.71 | 0 | 0 | 0 | 0 | 0 | 0 | 0 | 0 | 0 | 0 | 0 | 0 | 0 | 0 | 0 | 0 | 0 | 0 | 0 | 0.04 | 0 |
| 2.35 | 0.34 | 1.66 | 1.85 | 0.91 | 0.85 | 0.81 | 0.16 | 0 | 0 | 0 | 0 | 0 | 0 | 0 | 0 | 0 | 0 | 0 | 0.04 | 0 | 0 | 0 | 0 | 0.02 | 0.04 | 0 | 0 | 0 |
| 2.45 | 0.70 | 2.24 | 1.16 | 0.55 | 0.56 | 0.60 | 0.04 | 0 | 0 | 0 | 0 | 0 | 0 | 0 | 0 | 0 | 0 | 0 | 0 | 0.02 | 0 | 0.07 | 0.04 | 0.02 | 0.22 | 0 | 0.22 | 0.15 |
| 2.55 | 1.13 | 2.52 | 0.65 | 0.41 | 0.44 | 0.43 | 0.05 | 0 | 0 | 0 | 0 | 0 | 0 | 0 | 0 | 0.10 | 0 | 0 | 0.03 | 0.07 | 0.03 | 0 | 0.07 | 0.10 | 0.14 | 0 | 0.13 | 0.68 |
| 2.65 | 1.49 | 2.39 | 0.49 | 0.31 | 0.45 | 0.31 | 0.03 | 0.01 | 0 | 0.01 | 0.04 | 0.02 | 0.02 | 0 | 0.06 | 0.22 | 0.03 | 0.32 | 0.19 | 0.27 | 0.17 | 0.10 | 0.32 | 0.30 | 0.31 | 0.16 | 0.48 | 1.01 |
| 2.75 | 1.76 | 2.17 | 0.38 | 0.33 | 0.42 | 0.31 | 0.09 | 0.02 | 0.03 | 0.08 | 0.05 | 0.07 | 0.14 | 0.24 | 0.12 | 0.44 | 0.12 | 0.30 | 0.32 | 0.44 | 0.26 | 0.18 | 0.77 | 0.64 | 0.47 | 0.23 | 0.26 | 0.71 |
| 2.85 | 1.83 | 1.84 | 0.35 | 0.30 | 0.33 | 0.33 | 0.14 | 0.07 | 0.07 | 0.13 | 0.21 | 0.17 | 0.16 | 0.43 | 0.46 | 0.90 | 0.52 | 0.54 | 0.87 | 0.98 | 0.85 | 0.25 | 1.23 | 0.86 | 0.39 | 0.46 | 0.41 | 0.44 |
| 2.95 | 1.74 | 1.57 | 0.35 | 0.29 | 0.37 | 0.31 | 0.17 | 0.11 | 0.15 | 0.27 | 0.30 | 0.25 | 0.55 | 1.13 | 0.87 | 1.25 | 0.77 | 0.82 | 1.30 | 1.43 | 1.16 | 0.31 | 1.40 | 1.41 | 0.72 | 1.00 | 0.59 | 0.20 |
| 3.05 | 1.68 | 1.30 | 0.35 | 0.30 | 0.39 | 0.34 | 0.21 | 0.24 | 0.26 | 0.43 | 0.57 | 0.55 | 0.80 | 0.86 | 1.01 | 1.72 | 1.27 | 0.96 | 2.45 | 1.79 | 2.21 | 0.39 | 1.86 | 1.78 | 0.86 | 1.46 | 0.77 | 0.48 |
| 3.15 | 1.52 | 1.11 | 0.31 | 0.31 | 0.38 | 0.33 | 0.29 | 0.28 | 0.72 | 0.74 | 0.94 | 0.73 | 1.22 | 1.79 | 1.64 | 2.06 | 1.77 | 1.08 | 2.52 | 1.79 | 1.82 | 0.31 | 1.57 | 1.71 | 0.76 | 1.60 | 1.10 | 0.27 |
| 3.25 | 1.34 | 1.00 | 0.36 | 0.33 | 0.39 | 0.37 | 0.34 | 0.44 | 0.92 | 1.19 | 1.27 | 1.14 | 1.59 | 2.68 | 1.68 | 2.43 | 2.11 | 1.39 | 2.21 | 1.74 | 2.01 | 0.76 | 1.48 | 1.87 | 0.78 | 1.72 | 0.95 | 0.25 |
| 3.35 | 1.21 | 0.88 | 0.33 | 0.41 | 0.44 | 0.42 | 0.38 | 0.52 | 1.10 | 1.52 | 1.74 | 1.54 | 1.91 | 1.73 | 1.76 | 1.98 | 2.16 | 1.59 | 3.24 | 1.81 | 1.75 | 0.47 | 1.27 | 2.02 | 0.71 | 1.70 | 1.29 | 1.27 |
| 3.45 | 1.13 | 0.82 | 0.40 | 0.40 | 0.47 | 0.47 | 0.44 | 0.77 | 1.46 | 1.74 | 1.79 | 1.78 | 2.20 | 2.38 | 1.94 | 2.11 | 2.15 | 1.45 | 2.38 | 1.58 | 2.26 | 0.69 | 1.31 | 1.82 | 0.96 | 2.05 | 1.16 | 0.90 |
| 3.55 | 1.06 | 0.78 | 0.48 | 0.50 | 0.53 | 0.52 | 0.51 | 0.84 | 1.83 | 1.95 | 2.11 | 1.90 | 2.36 | 1.98 | 2.12 | 1.71 | 2.52 | 1.34 | 2.14 | 1.56 | 1.90 | 0.69 | 1.52 | 1.70 | 0.90 | 1.27 | 1.24 | 1.06 |
| 3.65 | 1.03 | 0.72 | 0.51 | 0.58 | 0.61 | 0.57 | 0.55 | 1.06 | 2.01 | 2.02 | 2.16 | 2.00 | 2.27 | 1.67 | 2.00 | 2.22 | 2.15 | 1.14 | 1.82 | 1.55 | 1.80 | 0.65 | 1.25 | 1.68 | 1.13 | 1.62 | 1.23 | 1.07 |
| 3.75 | 0.98 | 0.72 | 0.53 | 0.63 | 0.66 | 0.65 | 0.64 | 1.16 | 2.17 | 2.26 | 2.14 | 2.12 | 2.56 | 2.46 | 1.68 | 1.67 | 1.98 | 1.04 | 2.18 | 1.60 | 1.79 | 0.76 | 0.96 | 1.38 | 1.03 | 1.18 | 1.08 | 0.76 |
| 3.85 | 0.97 | 0.72 | 0.67 | 0.74 | 0.74 | 0.71 | 0.63 | 1.26 | 2.00 | 2.15 | 2.16 | 2.03 | 2.30 | 2.28 | 1.74 | 1.64 | 1.94 | 1.02 | 1.87 | 1.15 | 1.44 | 0.54 | 0.93 | 1.19 | 0.75 | 1.17 | 1.10 | 0.66 |
| 3.95 | 0.97 | 0.72 | 0.76 | 0.80 | 0.79 | 0.81 | 0.72 | 1.34 | 1.98 | 2.12 | 2.08 | 2.11 | 2.09 | 2.12 | 1.03 | 1.24 | 1.51 | 0.86 | 1.17 | 0.80 | 1.13 | 0.71 | 1.09 | 0.99 | 0.60 | 0.85 | 0.88 | 0.57 |
| 4.05 | 0.91 | 0.72 | 0.81 | 0.88 | 0.93 | 0.85 | 0.76 | 1.39 | 2.00 | 1.93 | 1.95 | 1.93 | 2.08 | 1.47 | 1.04 | 1.04 | 1.44 | 0.98 | 1.03 | 0.70 | 0.90 | 0.58 | 0.80 | 0.80 | 0.72 | 0.79 | 0.61 | 0.49 |
| 4.15 | 0.83 | 0.76 | 0.92 | 0.98 | 0.95 | 0.95 | 0.83 | 1.38 | 1.95 | 1.94 | 1.80 | 1.95 | 2.07 | 0.98 | 0.79 | 0.74 | 0.82 | 0.70 | 0.75 | 0.64 | 0.76 | 0.54 | 0.63 | 0.67 | 0.67 | 0.46 | 0.43 | 0.36 |
| 4.25 | 0.80 | 0.78 | 1.02 | 1.04 | 1.03 | 1.10 | 0.92 | 1.45 | 1.66 | 1.71 | 1.67 | 1.73 | 1.93 | 1.09 | 0.64 | 0.71 | 0.81 | 0.52 | 0.68 | 0.54 | 0.63 | 0.36 | 0.44 | 0.55 | 0.69 | 0.57 | 0.45 | 0.59 |
| 4.35 | 0.79 | 0.82 | 1.11 | 1.15 | 1.16 | 1.15 | 1.01 | 1.37 | 1.65 | 1.52 | 1.47 | 1.54 | 1.55 | 0.70 | 0.36 | 0.64 | 0.54 | 0.47 | 0.67 | 0.64 | 0.54 | 0.35 | 0.51 | 0.61 | 0.57 | 0.40 | 0.55 | 0.42 |
| 4.45 | 0.80 | 0.86 | 1.17 | 1.24 | 1.14 | 1.17 | 1.07 | 1.34 | 1.40 | 1.44 | 1.26 | 1.39 | 1.40 | 0.54 | 0.45 | 0.58 | 0.54 | 0.34 | 0.56 | 0.54 | 0.53 | 0.31 | 0.54 | 0.57 | 0.66 | 0.42 | 0.31 | 0.54 |
| 4.55 | 0.81 | 0.94 | 1.23 | 1.25 | 1.21 | 1.19 | 1.02 | 1.38 | 1.21 | 1.21 | 1.13 | 1.25 | 1.20 | 0.17 | 0.51 | 0.53 | 0.54 | 0.39 | 0.56 | 0.53 | 0.52 | 0.45 | 0.61 | 0.51 | 0.62 | 0.45 | 0.41 | 0.47 |
| 4.65 | 0.84 | 0.99 | 1.35 | 1.31 | 1.20 | 1.22 | 1.07 | 1.29 | 1.11 | 1.09 | 1.06 | 1.01 | 1.16 | 0.58 | 0.34 | 0.46 | 0.47 | 0.56 | 0.43 | 0.55 | 0.48 | 0.39 | 0.51 | 0.61 | 0.60 | 0.43 | 0.49 | 0.37 |
| 4.75 | 0.86 | 1.06 | 1.24 | 1.26 | 1.12 | 1.23 | 1.09 | 1.20 | 1.11 | 0.92 | 0.99 | 0.93 | 0.91 | 0.35 | 0.40 | 0.66 | 0.58 | 0.49 | 0.42 | 0.69 | 0.53 | 0.49 | 0.45 | 0.62 | 0.70 | 0.50 | 0.68 | 0.55 |
| 4.85 | 0.90 | 1.11 | 1.21 | 1.20 | 1.13 | 1.18 | 1.10 | 1.13 | 0.86 | 0.80 | 0.79 | 0.85 | 0.87 | 0.42 | 0.50 | 0.57 | 0.46 | 0.49 | 0.54 | 0.55 | 0.58 | 0.54 | 0.53 | 0.65 | 0.59 | 0.51 | 0.66 | 0.72 |
| 4.95 | 0.92 | 1.17 | 1.20 | 1.19 | 1.12 | 1.15 | 1.13 | 1.07 | 0.89 | 0.80 | 0.84 | 0.80 | 0.77 | 0.40 | 0.55 | 0.65 | 0.58 | 0.69 | 0.66 | 0.61 | 0.62 | 0.45 | 0.53 | 0.63 | 0.62 | 0.49 | 0.89 | 0.69 |
| 5.05 | 0.95 | 1.20 | 1.19 | 1.13 | 1.09 | 1.09 | 1.08 | 1.05 | 0.77 | 0.71 | 0.69 | 0.75 | 0.79 | 0.59 | 0.43 | 0.41 | 0.61 | 0.40 | 0.54 | 0.64 | 0.68 | 0.70 | 0.62 | 0.72 | 0.91 | 0.49 | 0.83 | 0.84 |
| 5.15 | 0.98 | 1.22 | 1.11 | 1.07 | 1.01 | 1.03 | 1.05 | 1.00 | 0.77 | 0.71 | 0.72 | 0.72 | 0.69 | 0.40 | 0.49 | 0.56 | 0.60 | 0.59 | 0.61 | 0.61 | 0.66 | 0.62 | 0.57 | 0.69 | 0.79 | 0.51 | 0.71 | 1.01 |
| 5.25 | 1.01 | 1.21 | 1.07 | 1.04 | 1.01 | 1.02 | 1.06 | 0.91 | 0.73 | 0.68 | 0.65 | 0.72 | 0.68 | 0.58 | 0.52 | 0.64 | 0.64 | 0.58 | 0.77 | 0.70 | 0.77 | 0.75 | 0.81 | 0.71 | 1.10 | 0.58 | 0.75 | 0.87 |
| 5.35 | 1.03 | 1.20 | 0.99 | 1.00 | 1.00 | 1.00 | 1.01 | 0.89 | 0.72 | 0.65 | 0.70 | 0.69 | 0.67 | 0.81 | 0.52 | 0.68 | 0.73 | 0.85 | 0.68 | 0.75 | 0.86 | 0.87 | 0.75 | 0.74 | 0.86 | 0.62 | 0.95 | 0.87 |
| 5.45 | 1.05 | 1.17 | 0.99 | 0.96 | 0.98 | 0.98 | 1.02 | 0.90 | 0.70 | 0.66 | 0.68 | 0.66 | 0.69 | 0.84 | 0.82 | 0.79 | 0.90 | 1.06 | 0.82 | 0.82 | 0.83 | 0.97 | 0.76 | 0.99 | 0.92 | 0.70 | 1.00 | 0.84 |
| 5.55 | 1.06 | 1.14 | 0.92 | 0.96 | 0.98 | 0.97 | 1.03 | 0.81 | 0.73 | 0.66 | 0.62 | 0.69 | 0.69 | 0.35 | 0.69 | 0.95 | 1.00 | 0.71 | 0.86 | 0.90 | 0.92 | 0.87 | 0.85 | 0.97 | 1.09 | 0.81 | 1.01 | 0.98 |
| 5.65 | 1.05 | 1.10 | 0.97 | 0.97 | 0.98 | 0.98 | 1.08 | 0.84 | 0.67 | 0.69 | 0.75 | 0.72 | 0.65 | 0.73 | 0.91 | 0.88 | 0.81 | 1.10 | 0.98 | 0.85 | 1.00 | 1.07 | 0.77 | 1.00 | 0.93 | 0.91 | 0.93 | 0.89 |
| 5.75 | 1.06 | 1.06 | 0.97 | 0.94 | 0.97 | 0.96 | 1.01 | 0.83 | 0.77 | 0.73 | 0.73 | 0.70 | 0.65 | 0.62 | 0.90 | 0.98 | 0.84 | 0.94 | 0.93 | 1.08 | 1.05 | 1.02 | 0.98 | 1.07 | 1.12 | 0.88 | 1.15 | 0.89 |
| 5.85 | 1.05 | 1.05 | 0.95 | 0.95 | 0.98 | 0.94 | 1.02 | 0.85 | 0.79 | 0.76 | 0.78 | 0.75 | 0.73 | 0.91 | 1.10 | 0.92 | 1.11 | 0.97 | 1.23 | 1.05 | 1.12 | 1.01 | 0.83 | 1.04 | 1.17 | 0.94 | 1.07 | 1.09 |
| 5.95 | 1.06 | 1.00 | 0.95 | 0.96 | 0.96 | 0.97 | 1.02 | 0.81 | 0.82 | 0.82 | 0.75 | 0.79 | 0.72 | 1.00 | 1.14 | 0.99 | 1.23 | 1.04 | 1.06 | 1.16 | 1.12 | 1.28 | 1.14 | 1.20 | 1.19 | 1.01 | 1.35 | 0.95 |

At 1510 K:

| r (Å) | F–F | F–K | F–Mn | F–Co | F–Cu | F–Zn | F–Pt | K–K | K–Mn | K–Co | K–Cu | K–Zn | K–Pt | Mn–Mn | Mn–Co | Mn–Cu | Mn–Zn | Mn–Pt | Co–Co | Co–Cu | Co–Zn | Co–Pt | Cu–Cu | Cu–Zn | Cu–Pt | Zn–Zn | Zn–Pt | Pt–Pt |
| --- | --- | --- | --- | --- | --- | --- | --- | --- | --- | --- | --- | --- | --- | --- | --- | --- | --- | --- | --- | --- | --- | --- | --- | --- | --- | --- | --- | --- |
| 1.55 | 0 | 0 | 0.01 | 0 | 0.01 | 0.01 | 0 | 0 | 0 | 0 | 0 | 0 | 0 | 0 | 0 | 0 | 0 | 0 | 0 | 0 | 0 | 0 | 0 | 0 | 0 | 0 | 0 | 0 |
| 1.65 | 0 | 0 | 0.16 | 0.25 | 0.91 | 0.46 | 0 | 0 | 0 | 0 | 0 | 0 | 0 | 0 | 0 | 0 | 0 | 0 | 0 | 0 | 0 | 0 | 0 | 0 | 0 | 0 | 0 | 0 |
| 1.75 | 0 | 0 | 1.54 | 2.81 | 5.48 | 4.26 | 0.26 | 0 | 0 | 0 | 0 | 0 | 0 | 0 | 0 | 0 | 0 | 0 | 0 | 0 | 0 | 0 | 0 | 0 | 0 | 0 | 0 | 0 |
| 1.85 | 0 | 0 | 4.99 | 8.12 | 9.31 | 8.84 | 4.20 | 0 | 0 | 0 | 0 | 0 | 0 | 0 | 0 | 0 | 0 | 0 | 0 | 0 | 0 | 0 | 0 | 0 | 0 | 0 | 0 | 0 |
| 1.95 | 0 | 0 | 7.61 | 9.20 | 7.17 | 8.50 | 11.66 | 0 | 0 | 0 | 0 | 0 | 0 | 0 | 0 | 0 | 0 | 0 | 0 | 0 | 0 | 0 | 0 | 0 | 0 | 0 | 0 | 0 |
| 2.05 | 0 | 0.05 | 7.10 | 5.98 | 4.20 | 4.95 | 9.17 | 0 | 0 | 0 | 0 | 0 | 0 | 0 | 0 | 0 | 0 | 0 | 0 | 0 | 0 | 0 | 0 | 0 | 0 | 0 | 0 | 0 |
| 2.15 | 0.03 | 0.29 | 4.91 | 3.35 | 2.18 | 2.78 | 3.57 | 0 | 0 | 0 | 0 | 0 | 0 | 0 | 0 | 0 | 0 | 0 | 0 | 0 | 0 | 0 | 0.05 | 0 | 0 | 0 | 0 | 0 |
| 2.25 | 0.13 | 0.89 | 3.06 | 1.93 | 1.28 | 1.51 | 1.04 | 0 | 0 | 0 | 0 | 0 | 0 | 0 | 0 | 0 | 0 | 0 | 0 | 0 | 0 | 0 | 0 | 0 | 0 | 0 | 0 | 0 |
| 2.35 | 0.38 | 1.66 | 1.76 | 0.96 | 0.78 | 0.91 | 0.19 | 0 | 0 | 0 | 0 | 0 | 0 | 0 | 0 | 0 | 0 | 0 | 0 | 0 | 0 | 0 | 0 | 0 | 0 | 0 | 0.04 | 0 |
| 2.45 | 0.72 | 2.26 | 1.09 | 0.65 | 0.61 | 0.61 | 0.08 | 0 | 0 | 0 | 0 | 0 | 0 | 0 | 0 | 0.04 | 0 | 0.08 | 0.04 | 0.12 | 0.02 | 0.04 | 0.16 | 0.04 | 0.12 | 0.04 | 0.08 | 0 |
| 2.55 | 1.13 | 2.54 | 0.62 | 0.46 | 0.48 | 0.41 | 0.06 | 0.01 | 0 | 0.01 | 0 | 0 | 0 | 0 | 0.07 | 0.07 | 0 | 0.07 | 0 | 0.24 | 0.06 | 0.11 | 0.07 | 0.11 | 0.22 | 0.15 | 0.22 | 0 |
| 2.65 | 1.47 | 2.40 | 0.57 | 0.33 | 0.41 | 0.35 | 0.02 | 0.01 | 0 | 0.02 | 0.04 | 0.04 | 0.03 | 0.27 | 0.10 | 0.13 | 0.03 | 0.20 | 0.21 | 0.41 | 0.24 | 0.35 | 0.38 | 0.15 | 0.20 | 0.24 | 0.07 | 0 |
| 2.75 | 1.70 | 2.13 | 0.43 | 0.32 | 0.37 | 0.34 | 0.09 | 0.03 | 0.02 | 0.05 | 0.14 | 0.08 | 0.08 | 0 | 0.32 | 0.41 | 0.19 | 0.38 | 0.25 | 0.59 | 0.49 | 0.38 | 0.95 | 0.51 | 0.35 | 0.41 | 0.45 | 0 |
| 2.85 | 1.79 | 1.76 | 0.35 | 0.31 | 0.40 | 0.29 | 0.10 | 0.08 | 0.05 | 0.15 | 0.23 | 0.13 | 0.27 | 0.47 | 0.68 | 0.74 | 0.42 | 0.41 | 0.39 | 1.03 | 1.07 | 0.53 | 1.34 | 0.71 | 0.24 | 1.10 | 0.48 | 0 |
| 2.95 | 1.76 | 1.54 | 0.38 | 0.29 | 0.36 | 0.32 | 0.13 | 0.10 | 0.13 | 0.29 | 0.45 | 0.37 | 0.48 | 1.11 | 0.86 | 1.08 | 0.78 | 1.00 | 0.97 | 1.58 | 1.65 | 0.72 | 1.44 | 1.09 | 0.58 | 1.25 | 0.33 | 0 |
| 3.05 | 1.64 | 1.30 | 0.34 | 0.32 | 0.36 | 0.32 | 0.20 | 0.19 | 0.36 | 0.55 | 0.66 | 0.53 | 1.03 | 1.45 | 1.22 | 1.69 | 1.09 | 1.25 | 1.14 | 1.88 | 1.86 | 0.99 | 1.63 | 1.39 | 0.39 | 1.66 | 0.70 | 0 |
| 3.15 | 1.53 | 1.14 | 0.32 | 0.29 | 0.40 | 0.33 | 0.27 | 0.30 | 0.55 | 0.86 | 0.94 | 0.79 | 1.13 | 1.16 | 1.56 | 1.58 | 1.24 | 1.16 | 0.90 | 2.16 | 2.08 | 0.85 | 1.68 | 1.51 | 0.70 | 1.75 | 0.88 | 0 |
| 3.25 | 1.38 | 0.99 | 0.37 | 0.38 | 0.41 | 0.38 | 0.31 | 0.38 | 0.75 | 1.14 | 1.28 | 1.14 | 1.67 | 2.55 | 2.13 | 1.58 | 1.89 | 0.96 | 1.50 | 2.03 | 2.20 | 1.42 | 1.67 | 1.44 | 0.66 | 1.69 | 1.01 | 0 |
| 3.35 | 1.26 | 0.90 | 0.39 | 0.37 | 0.45 | 0.43 | 0.29 | 0.57 | 1.28 | 1.47 | 1.52 | 1.49 | 1.97 | 2.42 | 2.04 | 1.61 | 1.75 | 1.63 | 1.16 | 1.80 | 2.19 | 1.20 | 1.57 | 1.30 | 0.71 | 1.51 | 1.20 | 0.09 |
| 3.45 | 1.16 | 0.84 | 0.43 | 0.48 | 0.51 | 0.50 | 0.35 | 0.65 | 1.40 | 1.59 | 1.96 | 1.68 | 2.27 | 2.35 | 2.34 | 1.76 | 1.42 | 1.50 | 1.44 | 2.12 | 2.13 | 1.22 | 1.83 | 1.51 | 0.81 | 1.62 | 0.99 | 0.08 |
| 3.55 | 1.12 | 0.80 | 0.44 | 0.51 | 0.52 | 0.52 | 0.55 | 0.79 | 1.71 | 1.91 | 2.11 | 1.84 | 2.28 | 2.23 | 2.32 | 1.82 | 1.36 | 1.61 | 1.36 | 1.93 | 2.15 | 1.27 | 1.70 | 1.46 | 0.59 | 1.51 | 1.44 | 0 |
| 3.65 | 1.05 | 0.76 | 0.52 | 0.55 | 0.61 | 0.60 | 0.55 | 0.91 | 1.94 | 1.99 | 2.18 | 1.94 | 2.39 | 1.88 | 2.16 | 1.56 | 1.72 | 1.66 | 1.45 | 1.91 | 2.15 | 1.27 | 1.21 | 1.44 | 0.85 | 1.52 | 1.34 | 0.14 |
| 3.75 | 1.00 | 0.73 | 0.58 | 0.63 | 0.63 | 0.66 | 0.58 | 1.09 | 2.12 | 2.15 | 2.05 | 2.04 | 2.50 | 2.67 | 1.89 | 1.77 | 1.77 | 1.68 | 1.08 | 1.60 | 1.75 | 1.05 | 1.29 | 1.36 | 0.74 | 1.41 | 1.08 | 0.14 |
| 3.85 | 0.97 | 0.75 | 0.68 | 0.70 | 0.76 | 0.67 | 0.64 | 1.17 | 2.08 | 2.14 | 2.06 | 2.13 | 2.33 | 1.56 | 1.69 | 1.52 | 1.89 | 1.70 | 1.17 | 1.39 | 1.57 | 1.07 | 1.08 | 1.21 | 0.65 | 1.20 | 0.93 | 0.07 |
| 3.95 | 0.96 | 0.76 | 0.72 | 0.74 | 0.82 | 0.76 | 0.73 | 1.26 | 2.05 | 2.04 | 1.98 | 2.06 | 2.09 | 2.11 | 1.45 | 1.37 | 1.25 | 0.99 | 0.87 | 0.98 | 1.17 | 0.88 | 0.96 | 1.11 | 0.56 | 0.96 | 0.67 | 0.13 |
| 4.05 | 0.90 | 0.76 | 0.80 | 0.87 | 0.86 | 0.84 | 0.78 | 1.33 | 1.89 | 2.06 | 2.03 | 2.10 | 2.20 | 1.83 | 1.27 | 0.88 | 1.16 | 1.35 | 0.83 | 1.09 | 1.05 | 0.62 | 0.63 | 0.76 | 0.56 | 0.99 | 0.77 | 0.30 |
| 4.15 | 0.85 | 0.76 | 0.92 | 0.98 | 0.96 | 0.92 | 0.81 | 1.32 | 1.90 | 1.94 | 1.76 | 1.78 | 1.90 | 1.74 | 0.69 | 0.95 | 0.83 | 0.73 | 0.38 | 0.68 | 0.79 | 0.59 | 0.77 | 0.72 | 0.49 | 0.67 | 0.71 | 0.34 |
| 4.25 | 0.79 | 0.81 | 1.02 | 1.02 | 1.07 | 1.05 | 0.90 | 1.32 | 1.82 | 1.73 | 1.66 | 1.73 | 1.83 | 1.12 | 0.75 | 0.60 | 0.55 | 0.91 | 0.43 | 0.82 | 0.77 | 0.48 | 0.78 | 0.64 | 0.43 | 0.67 | 0.64 | 0.22 |
| 4.35 | 0.80 | 0.85 | 1.05 | 1.14 | 1.15 | 1.09 | 0.97 | 1.32 | 1.59 | 1.49 | 1.50 | 1.50 | 1.79 | 0.56 | 0.57 | 0.54 | 0.52 | 0.64 | 0.46 | 0.72 | 0.64 | 0.48 | 0.93 | 0.71 | 0.40 | 0.52 | 0.45 | 0.31 |
| 4.45 | 0.80 | 0.88 | 1.11 | 1.16 | 1.17 | 1.14 | 1.00 | 1.34 | 1.48 | 1.41 | 1.38 | 1.39 | 1.42 | 0.68 | 0.43 | 0.73 | 0.45 | 0.54 | 0.38 | 0.46 | 0.60 | 0.52 | 0.67 | 0.49 | 0.39 | 0.56 | 0.46 | 0.24 |
| 4.55 | 0.81 | 0.92 | 1.23 | 1.19 | 1.14 | 1.21 | 1.07 | 1.28 | 1.32 | 1.23 | 1.25 | 1.19 | 1.20 | 0.47 | 0.42 | 0.59 | 0.49 | 0.35 | 0.39 | 0.50 | 0.54 | 0.43 | 0.56 | 0.58 | 0.48 | 0.56 | 0.41 | 0.56 |
| 4.65 | 0.84 | 1.00 | 1.21 | 1.25 | 1.18 | 1.21 | 1.06 | 1.28 | 1.13 | 1.13 | 1.06 | 1.07 | 1.05 | 0.59 | 0.45 | 0.43 | 0.55 | 0.69 | 0.45 | 0.61 | 0.55 | 0.51 | 0.67 | 0.52 | 0.68 | 0.48 | 0.45 | 0.62 |
| 4.75 | 0.86 | 1.05 | 1.26 | 1.17 | 1.17 | 1.20 | 1.10 | 1.22 | 1.08 | 1.00 | 0.95 | 0.97 | 0.87 | 0.56 | 0.49 | 0.44 | 0.60 | 0.49 | 0.44 | 0.62 | 0.56 | 0.56 | 0.61 | 0.66 | 0.48 | 0.52 | 0.50 | 0.56 |
| 4.85 | 0.89 | 1.11 | 1.18 | 1.16 | 1.13 | 1.15 | 1.04 | 1.18 | 1.04 | 0.88 | 0.91 | 0.84 | 0.89 | 0.33 | 0.47 | 0.60 | 0.59 | 0.59 | 0.45 | 0.53 | 0.54 | 0.53 | 0.87 | 0.56 | 0.48 | 0.60 | 0.50 | 0.45 |
| 4.95 | 0.92 | 1.15 | 1.20 | 1.14 | 1.09 | 1.11 | 1.09 | 1.13 | 0.91 | 0.80 | 0.81 | 0.83 | 0.80 | 0.40 | 0.56 | 0.49 | 0.47 | 0.57 | 0.49 | 0.63 | 0.60 | 0.70 | 0.70 | 0.59 | 0.64 | 0.52 | 0.62 | 0.43 |
| 5.05 | 0.95 | 1.19 | 1.12 | 1.13 | 1.06 | 1.09 | 1.07 | 1.07 | 0.90 | 0.81 | 0.82 | 0.85 | 0.79 | 0.53 | 0.68 | 0.63 | 0.58 | 0.57 | 0.48 | 0.71 | 0.68 | 0.58 | 0.64 | 0.52 | 0.55 | 0.70 | 0.66 | 0.95 |
| 5.15 | 0.99 | 1.20 | 1.11 | 1.03 | 1.02 | 1.06 | 1.03 | 1.05 | 0.78 | 0.76 | 0.78 | 0.76 | 0.72 | 0.48 | 0.58 | 0.55 | 0.73 | 0.73 | 0.52 | 0.69 | 0.66 | 0.64 | 0.72 | 0.60 | 0.59 | 0.72 | 0.76 | 0.95 |
| 5.25 | 0.99 | 1.20 | 1.02 | 1.00 | 1.05 | 1.06 | 1.03 | 0.99 | 0.73 | 0.75 | 0.71 | 0.75 | 0.64 | 0.56 | 0.63 | 0.62 | 0.87 | 0.73 | 0.59 | 0.79 | 0.74 | 0.83 | 0.83 | 0.81 | 0.71 | 0.75 | 0.85 | 0.87 |
| 5.35 | 1.00 | 1.20 | 0.99 | 1.02 | 1.04 | 0.98 | 1.01 | 0.93 | 0.68 | 0.70 | 0.71 | 0.75 | 0.68 | 0.47 | 0.86 | 0.53 | 0.74 | 0.88 | 0.60 | 0.82 | 0.63 | 0.92 | 0.73 | 0.75 | 0.72 | 0.80 | 0.74 | 0.84 |
| 5.45 | 1.03 | 1.17 | 0.98 | 1.01 | 1.00 | 0.99 | 1.04 | 0.90 | 0.73 | 0.75 | 0.72 | 0.69 | 0.71 | 0.49 | 0.73 | 0.78 | 0.79 | 0.78 | 0.72 | 0.86 | 0.87 | 0.88 | 0.75 | 0.84 | 0.72 | 0.71 | 0.92 | 0.62 |
| 5.55 | 1.02 | 1.12 | 1.04 | 0.95 | 1.02 | 0.96 | 1.02 | 0.90 | 0.74 | 0.73 | 0.75 | 0.70 | 0.59 | 0.47 | 0.72 | 0.78 | 0.88 | 0.99 | 0.78 | 0.92 | 0.91 | 0.95 | 0.96 | 0.84 | 1.03 | 0.92 | 0.89 | 1.37 |
| 5.65 | 1.03 | 1.11 | 0.98 | 0.94 | 0.96 | 0.97 | 1.04 | 0.86 | 0.68 | 0.79 | 0.75 | 0.73 | 0.68 | 0.60 | 0.89 | 0.75 | 0.93 | 0.80 | 0.63 | 0.99 | 0.82 | 1.16 | 0.98 | 0.93 | 0.79 | 0.79 | 0.90 | 1.24 |
| 5.75 | 1.04 | 1.08 | 0.99 | 0.96 | 1.01 | 0.97 | 1.04 | 0.82 | 0.74 | 0.70 | 0.82 | 0.73 | 0.72 | 0.91 | 1.00 | 1.01 | 1.10 | 0.83 | 0.86 | 1.02 | 0.92 | 1.22 | 1.07 | 1.04 | 0.94 | 1.07 | 1.11 | 1.23 |
| 5.85 | 1.05 | 1.04 | 0.90 | 0.94 | 0.95 | 0.97 | 1.00 | 0.85 | 0.80 | 0.78 | 0.81 | 0.79 | 0.67 | 0.99 | 0.95 | 0.87 | 1.05 | 0.94 | 0.90 | 1.05 | 0.99 | 1.31 | 1.14 | 0.98 | 1.09 | 1.01 | 1.10 | 1.49 |
| 5.95 | 1.04 | 1.00 | 0.94 | 0.96 | 0.98 | 0.96 | 1.01 | 0.87 | 0.80 | 0.83 | 0.81 | 0.82 | 0.82 | 0.93 | 1.00 | 0.95 | 1.13 | 0.78 | 0.89 | 1.15 | 1.05 | 1.36 | 1.05 | 1.04 | 1.10 | 1.17 | 1.23 | 1.61 |

At 1700 K:

| r (Å) | F–F | F–K | F–Mn | F–Co | F–Cu | F–Zn | F–Pt | K–K | K–Mn | K–Co | K–Cu | K–Zn | K–Pt | Mn–Mn | Mn–Co | Mn–Cu | Mn–Zn | Mn–Pt | Co–Co | Co–Cu | Co–Zn | Co–Pt | Cu–Cu | Cu–Zn | Cu–Pt | Zn–Zn | Zn–Pt | Pt–Pt |
| --- | --- | --- | --- | --- | --- | --- | --- | --- | --- | --- | --- | --- | --- | --- | --- | --- | --- | --- | --- | --- | --- | --- | --- | --- | --- | --- | --- | --- |
| 1.55 | 0 | 0 | 0.01 | 0 | 0.03 | 0.01 | 0 | 0 | 0 | 0 | 0 | 0 | 0 | 0 | 0 | 0 | 0 | 0 | 0 | 0 | 0 | 0 | 0 | 0 | 0 | 0 | 0 | 0 |
| 1.65 | 0 | 0 | 0.29 | 0.42 | 1.34 | 0.68 | 0 | 0 | 0 | 0 | 0 | 0 | 0 | 0 | 0 | 0 | 0 | 0 | 0 | 0 | 0 | 0 | 0 | 0 | 0 | 0 | 0 | 0 |
| 1.75 | 0 | 0 | 2.40 | 3.42 | 5.65 | 4.49 | 0.43 | 0 | 0 | 0 | 0 | 0 | 0 | 0 | 0 | 0 | 0 | 0 | 0 | 0 | 0 | 0 | 0 | 0 | 0 | 0 | 0 | 0 |
| 1.85 | 0 | 0 | 5.88 | 8.21 | 8.91 | 8.79 | 4.72 | 0 | 0 | 0 | 0 | 0 | 0 | 0 | 0 | 0 | 0 | 0 | 0 | 0 | 0 | 0 | 0 | 0 | 0 | 0 | 0 | 0 |
| 1.95 | 0 | 0.01 | 8.05 | 8.88 | 6.84 | 8.19 | 10.96 | 0 | 0 | 0 | 0 | 0 | 0 | 0 | 0 | 0 | 0 | 0 | 0 | 0 | 0 | 0 | 0 | 0 | 0 | 0 | 0 | 0 |
| 2.05 | 0.01 | 0.07 | 6.55 | 5.93 | 3.91 | 5.08 | 8.98 | 0 | 0 | 0 | 0 | 0 | 0 | 0 | 0 | 0 | 0 | 0 | 0 | 0 | 0 | 0 | 0 | 0 | 0 | 0 | 0 | 0 |
| 2.15 | 0.06 | 0.42 | 4.63 | 3.28 | 2.25 | 2.74 | 3.85 | 0 | 0 | 0 | 0 | 0 | 0 | 0 | 0 | 0 | 0 | 0 | 0 | 0 | 0 | 0 | 0 | 0.03 | 0 | 0 | 0 | 0 |
| 2.25 | 0.18 | 1.03 | 2.72 | 1.67 | 1.23 | 1.67 | 1.42 | 0 | 0 | 0 | 0 | 0 | 0 | 0 | 0 | 0 | 0 | 0 | 0 | 0 | 0 | 0 | 0 | 0.03 | 0 | 0 | 0 | 0 |
| 2.35 | 0.44 | 1.78 | 1.65 | 1.04 | 0.92 | 1.00 | 0.37 | 0 | 0 | 0 | 0 | 0 | 0 | 0 | 0 | 0 | 0 | 0 | 0.04 | 0.02 | 0 | 0 | 0.13 | 0 | 0.14 | 0 | 0.09 | 0.18 |
| 2.45 | 0.76 | 2.26 | 0.99 | 0.63 | 0.62 | 0.68 | 0.15 | 0 | 0 | 0.01 | 0.01 | 0 | 0 | 0 | 0 | 0.04 | 0 | 0 | 0 | 0.10 | 0.02 | 0.04 | 0.04 | 0.08 | 0.34 | 0 | 0.04 | 0 |
| 2.55 | 1.13 | 2.33 | 0.76 | 0.51 | 0.60 | 0.52 | 0.09 | 0 | 0 | 0 | 0.02 | 0.01 | 0 | 0 | 0.11 | 0.08 | 0.08 | 0.30 | 0.19 | 0.32 | 0.15 | 0.19 | 0.08 | 0.23 | 0.23 | 0 | 0.08 | 0 |
| 2.65 | 1.44 | 2.25 | 0.51 | 0.42 | 0.51 | 0.48 | 0.09 | 0.01 | 0.01 | 0.04 | 0.09 | 0.07 | 0.04 | 0.29 | 0.04 | 0.14 | 0.04 | 0.07 | 0.28 | 0.41 | 0.23 | 0.39 | 0.53 | 0.30 | 0.39 | 0.18 | 0.32 | 0 |
| 2.75 | 1.66 | 2.03 | 0.36 | 0.37 | 0.39 | 0.37 | 0.14 | 0.05 | 0.04 | 0.07 | 0.19 | 0.07 | 0.09 | 0.40 | 0.33 | 0.30 | 0.27 | 0.26 | 0.46 | 0.63 | 0.43 | 0.37 | 0.66 | 0.65 | 0.50 | 0.27 | 0.46 | 0 |
| 2.85 | 1.71 | 1.74 | 0.37 | 0.36 | 0.42 | 0.37 | 0.14 | 0.10 | 0.10 | 0.17 | 0.28 | 0.22 | 0.30 | 0.36 | 0.68 | 0.98 | 0.43 | 0.31 | 0.74 | 1.08 | 0.85 | 0.28 | 1.08 | 1.03 | 0.71 | 0.68 | 0.77 | 0 |
| 2.95 | 1.70 | 1.46 | 0.36 | 0.31 | 0.41 | 0.36 | 0.21 | 0.15 | 0.17 | 0.28 | 0.40 | 0.39 | 0.62 | 0.35 | 0.98 | 0.95 | 0.77 | 0.69 | 1.18 | 1.38 | 1.26 | 0.74 | 1.03 | 1.34 | 0.66 | 1.33 | 0.66 | 0.11 |
| 3.05 | 1.61 | 1.30 | 0.37 | 0.39 | 0.44 | 0.38 | 0.24 | 0.22 | 0.40 | 0.63 | 0.73 | 0.59 | 0.97 | 1.41 | 1.61 | 1.35 | 1.13 | 0.38 | 0.97 | 1.88 | 1.20 | 0.78 | 1.51 | 1.40 | 0.73 | 1.83 | 0.81 | 0 |
| 3.15 | 1.53 | 1.16 | 0.36 | 0.38 | 0.41 | 0.39 | 0.24 | 0.36 | 0.60 | 0.79 | 0.92 | 0.90 | 1.24 | 1.52 | 1.64 | 1.46 | 1.70 | 1.11 | 1.74 | 1.77 | 1.76 | 0.61 | 1.38 | 1.67 | 0.86 | 1.59 | 0.81 | 0 |
| 3.25 | 1.38 | 1.03 | 0.38 | 0.40 | 0.49 | 0.40 | 0.32 | 0.45 | 0.88 | 1.08 | 1.24 | 1.16 | 1.76 | 1.33 | 1.66 | 1.88 | 1.57 | 0.81 | 1.61 | 1.80 | 1.96 | 1.02 | 1.47 | 1.48 | 0.86 | 1.66 | 1.21 | 0.09 |
| 3.35 | 1.28 | 0.93 | 0.44 | 0.39 | 0.48 | 0.44 | 0.33 | 0.58 | 1.29 | 1.22 | 1.53 | 1.49 | 1.89 | 1.42 | 2.07 | 1.85 | 1.92 | 1.56 | 1.56 | 1.91 | 2.27 | 0.85 | 1.65 | 1.94 | 0.91 | 1.77 | 1.28 | 0.18 |
| 3.45 | 1.22 | 0.87 | 0.42 | 0.50 | 0.51 | 0.47 | 0.43 | 0.66 | 1.37 | 1.65 | 1.67 | 1.72 | 2.09 | 1.85 | 1.98 | 1.56 | 1.78 | 0.88 | 1.77 | 1.84 | 2.18 | 1.13 | 1.37 | 1.81 | 1.01 | 1.67 | 0.75 | 0.17 |
| 3.55 | 1.15 | 0.80 | 0.50 | 0.51 | 0.58 | 0.57 | 0.42 | 0.84 | 1.59 | 1.73 | 2.01 | 1.83 | 2.33 | 2.06 | 2.00 | 1.91 | 1.61 | 0.95 | 2.00 | 1.68 | 1.88 | 0.98 | 1.22 | 1.84 | 0.81 | 1.71 | 1.33 | 0.16 |
| 3.65 | 1.06 | 0.76 | 0.52 | 0.62 | 0.66 | 0.59 | 0.49 | 0.95 | 1.84 | 1.86 | 2.03 | 1.92 | 2.21 | 2.10 | 2.12 | 1.68 | 1.91 | 1.13 | 1.49 | 1.63 | 2.30 | 0.83 | 1.48 | 1.80 | 0.96 | 1.71 | 1.47 | 0.08 |
| 3.75 | 1.02 | 0.76 | 0.63 | 0.65 | 0.65 | 0.67 | 0.55 | 1.04 | 2.16 | 2.01 | 1.90 | 2.07 | 2.55 | 2.13 | 1.82 | 1.77 | 1.46 | 0.85 | 1.62 | 1.61 | 1.58 | 0.77 | 1.30 | 1.40 | 0.89 | 1.44 | 1.21 | 0.21 |
| 3.85 | 0.99 | 0.76 | 0.66 | 0.71 | 0.70 | 0.71 | 0.63 | 1.15 | 2.00 | 1.97 | 2.11 | 1.90 | 2.34 | 1.62 | 1.76 | 1.27 | 1.45 | 0.78 | 1.61 | 1.12 | 1.83 | 0.90 | 0.89 | 1.49 | 0.86 | 1.54 | 1.00 | 0.34 |
| 3.95 | 0.95 | 0.75 | 0.75 | 0.80 | 0.82 | 0.82 | 0.62 | 1.19 | 1.98 | 2.02 | 1.95 | 1.99 | 2.20 | 1.48 | 1.41 | 1.06 | 1.12 | 0.96 | 0.92 | 1.09 | 1.36 | 0.79 | 0.90 | 1.18 | 0.63 | 0.84 | 1.03 | 0.07 |
| 4.05 | 0.89 | 0.78 | 0.82 | 0.85 | 0.89 | 0.84 | 0.76 | 1.24 | 1.95 | 1.89 | 1.82 | 1.90 | 2.10 | 2.14 | 1.15 | 1.04 | 1.30 | 0.86 | 1.16 | 0.92 | 1.12 | 0.64 | 0.78 | 0.94 | 0.77 | 0.87 | 0.66 | 0.18 |
| 4.15 | 0.84 | 0.78 | 0.87 | 0.95 | 0.98 | 0.96 | 0.80 | 1.23 | 1.97 | 1.87 | 1.76 | 1.76 | 1.92 | 1.28 | 1.00 | 0.79 | 0.96 | 0.61 | 0.83 | 0.91 | 0.90 | 0.63 | 0.60 | 0.94 | 0.49 | 0.77 | 0.58 | 0.23 |
| 4.25 | 0.81 | 0.83 | 0.92 | 1.00 | 1.08 | 1.02 | 0.87 | 1.30 | 1.77 | 1.77 | 1.58 | 1.51 | 1.88 | 1.22 | 0.86 | 0.71 | 0.80 | 0.55 | 0.76 | 0.63 | 0.80 | 0.55 | 0.67 | 0.85 | 0.51 | 0.44 | 0.67 | 0.55 |
| 4.35 | 0.83 | 0.81 | 1.01 | 1.14 | 1.07 | 1.09 | 0.93 | 1.27 | 1.64 | 1.55 | 1.41 | 1.45 | 1.58 | 0.74 | 0.70 | 0.74 | 0.61 | 0.69 | 0.45 | 0.68 | 0.66 | 0.45 | 0.70 | 0.64 | 0.61 | 0.58 | 0.53 | 0.37 |
| 4.45 | 0.81 | 0.88 | 1.14 | 1.12 | 1.14 | 1.14 | 0.95 | 1.29 | 1.44 | 1.48 | 1.26 | 1.39 | 1.47 | 0.61 | 0.59 | 0.59 | 0.85 | 0.25 | 0.59 | 0.67 | 0.70 | 0.37 | 0.56 | 0.60 | 0.45 | 0.54 | 0.55 | 0.20 |
| 4.55 | 0.81 | 0.95 | 1.17 | 1.18 | 1.16 | 1.17 | 0.97 | 1.23 | 1.35 | 1.28 | 1.17 | 1.18 | 1.30 | 0.68 | 0.61 | 0.71 | 0.46 | 0.41 | 0.70 | 0.59 | 0.62 | 0.46 | 0.48 | 0.60 | 0.59 | 0.62 | 0.56 | 0.34 |
| 4.65 | 0.85 | 0.99 | 1.15 | 1.21 | 1.20 | 1.20 | 1.03 | 1.24 | 1.13 | 1.12 | 1.09 | 1.12 | 1.16 | 0.65 | 0.62 | 0.67 | 0.37 | 0.44 | 0.50 | 0.56 | 0.59 | 0.51 | 0.62 | 0.62 | 0.61 | 0.56 | 0.43 | 0.46 |
| 4.75 | 0.88 | 1.04 | 1.22 | 1.14 | 1.12 | 1.19 | 1.06 | 1.18 | 1.10 | 0.96 | 0.99 | 1.01 | 1.05 | 0.31 | 0.41 | 0.62 | 0.45 | 0.40 | 0.54 | 0.59 | 0.60 | 0.50 | 0.72 | 0.78 | 0.54 | 0.37 | 0.46 | 0.88 |
| 4.85 | 0.90 | 1.10 | 1.22 | 1.15 | 1.11 | 1.18 | 1.07 | 1.18 | 0.98 | 0.87 | 0.91 | 0.89 | 0.96 | 0.60 | 0.60 | 0.63 | 0.53 | 0.26 | 0.61 | 0.72 | 0.59 | 0.58 | 0.83 | 0.64 | 0.67 | 0.54 | 0.79 | 0.60 |
| 4.95 | 0.94 | 1.15 | 1.18 | 1.16 | 1.07 | 1.14 | 1.05 | 1.15 | 0.93 | 0.82 | 0.87 | 0.92 | 0.85 | 0.49 | 0.44 | 0.51 | 0.60 | 0.61 | 0.57 | 0.66 | 0.55 | 0.54 | 0.67 | 0.69 | 0.63 | 0.42 | 0.48 | 0.65 |
| 5.05 | 0.94 | 1.16 | 1.08 | 1.11 | 1.10 | 1.10 | 1.03 | 1.06 | 0.90 | 0.84 | 0.78 | 0.82 | 0.77 | 0.63 | 0.62 | 0.63 | 0.54 | 0.59 | 0.50 | 0.77 | 0.71 | 0.74 | 0.73 | 0.73 | 0.80 | 0.83 | 0.57 | 0.90 |
| 5.15 | 0.96 | 1.17 | 1.07 | 1.09 | 1.07 | 1.06 | 1.05 | 1.02 | 0.77 | 0.76 | 0.78 | 0.72 | 0.65 | 0.68 | 0.68 | 0.65 | 0.73 | 0.79 | 0.65 | 0.76 | 0.69 | 0.50 | 0.64 | 0.67 | 0.79 | 0.62 | 0.71 | 0.60 |
| 5.25 | 0.98 | 1.18 | 1.10 | 1.07 | 1.03 | 1.04 | 1.02 | 1.04 | 0.83 | 0.75 | 0.76 | 0.77 | 0.74 | 1.06 | 0.68 | 0.82 | 0.74 | 0.74 | 0.75 | 0.79 | 0.69 | 0.73 | 0.64 | 0.68 | 0.81 | 0.57 | 1.04 | 0.87 |
| 5.35 | 1.00 | 1.18 | 1.03 | 1.00 | 1.02 | 1.04 | 1.05 | 0.97 | 0.82 | 0.72 | 0.79 | 0.76 | 0.68 | 0.59 | 0.69 | 0.81 | 0.81 | 0.84 | 0.80 | 0.90 | 0.74 | 0.81 | 0.83 | 0.91 | 0.80 | 0.98 | 0.66 | 0.91 |
| 5.45 | 1.04 | 1.14 | 1.03 | 1.02 | 1.03 | 1.02 | 1.00 | 0.94 | 0.75 | 0.78 | 0.71 | 0.72 | 0.76 | 0.71 | 0.73 | 0.76 | 0.80 | 0.86 | 0.66 | 0.86 | 0.81 | 0.79 | 0.91 | 0.95 | 0.89 | 0.64 | 0.64 | 1.05 |
| 5.55 | 1.03 | 1.12 | 1.00 | 1.01 | 0.98 | 0.99 | 1.03 | 0.95 | 0.74 | 0.76 | 0.77 | 0.74 | 0.67 | 0.94 | 0.83 | 0.73 | 0.93 | 0.85 | 0.85 | 0.91 | 0.89 | 0.90 | 0.85 | 0.97 | 0.93 | 0.71 | 0.63 | 1.07 |
| 5.65 | 1.03 | 1.09 | 0.99 | 0.96 | 0.99 | 0.98 | 1.05 | 0.90 | 0.75 | 0.77 | 0.73 | 0.76 | 0.74 | 0.97 | 0.81 | 0.82 | 0.93 | 0.72 | 0.93 | 1.21 | 0.99 | 0.76 | 0.94 | 0.93 | 1.15 | 0.82 | 1.02 | 1.00 |
| 5.75 | 1.04 | 1.08 | 1.01 | 0.97 | 0.98 | 0.97 | 1.05 | 0.87 | 0.80 | 0.76 | 0.78 | 0.76 | 0.71 | 0.58 | 0.84 | 1.06 | 1.04 | 1.11 | 0.87 | 1.00 | 1.05 | 1.05 | 0.89 | 1.09 | 0.90 | 0.87 | 0.92 | 1.27 |
| 5.85 | 1.04 | 1.05 | 0.93 | 0.96 | 1.00 | 0.93 | 0.99 | 0.88 | 0.77 | 0.81 | 0.81 | 0.79 | 0.76 | 0.94 | 0.93 | 0.72 | 0.95 | 0.91 | 0.94 | 1.05 | 1.01 | 1.01 | 0.98 | 1.04 | 1.05 | 0.94 | 0.98 | 1.11 |
| 5.95 | 1.05 | 1.03 | 0.99 | 0.96 | 0.97 | 0.95 | 1.03 | 0.86 | 0.88 | 0.79 | 0.86 | 0.83 | 0.80 | 0.93 | 0.87 | 0.94 | 0.97 | 1.19 | 0.87 | 1.19 | 1.12 | 1.16 | 1.01 | 1.04 | 1.22 | 0.95 | 1.03 | 0.79 |

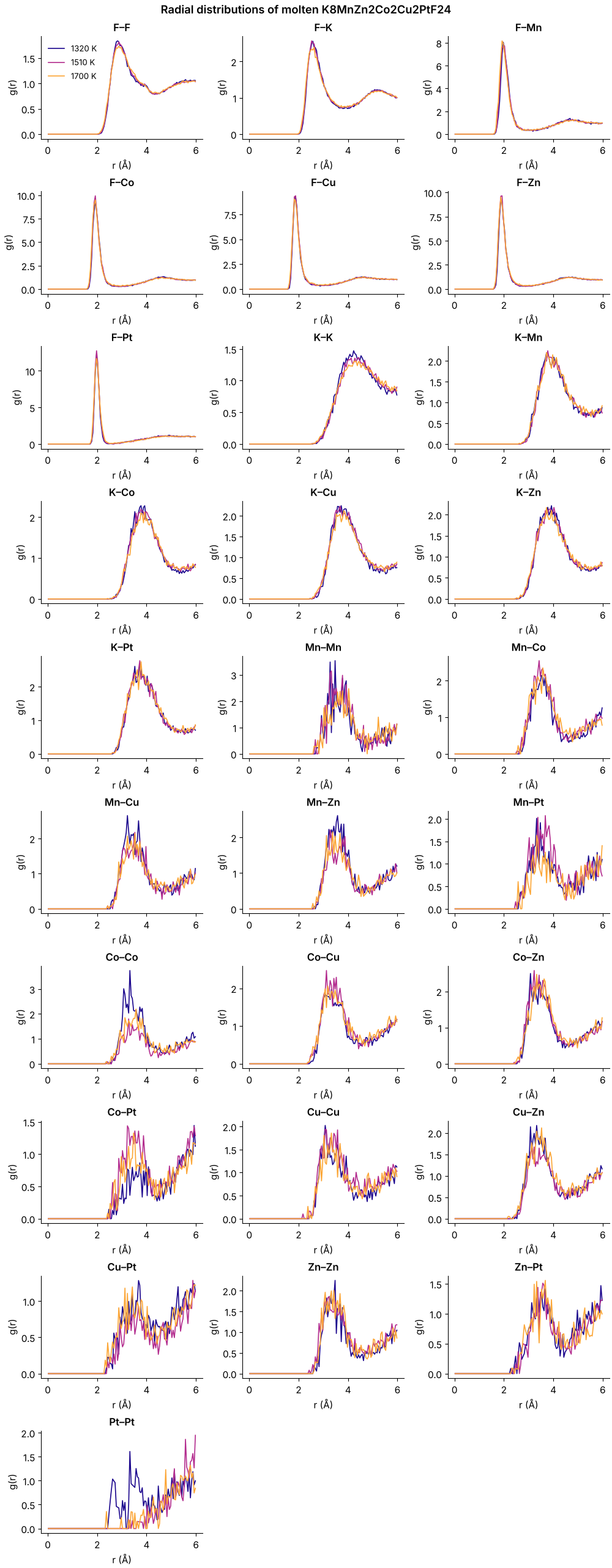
The radial distribution of each pair of elements in molten K8MnZn2Co2Cu2PtF24, at 1320, 1510 and 1700 K.

The number of neighbours is the integral of 4πr²ρ g(r) out to the minimum after the first peak, on the finer steps. A peak under 0.8 doesn't count, and a pair is left out unless g(r), smoothed, then falls to under 1 and under 0.6 of the peak within the range gathered.

| T (K) | Pair | Peak (Å) | Height | Minimum (Å) | Of the second round the first | Of the first round the second |
| --- | --- | --- | --- | --- | --- | --- |
| 1320 | F–F | 2.83 | 1.8 | 4.40 | 9.66 | 9.66 |
| 1510 | F–F | 2.88 | 1.8 | 4.35 | 8.72 | 8.72 |
| 1700 | F–F | 2.88 | 1.7 | 4.50 | 9.22 | 9.22 |
| 1320 | F–K | 2.58 | 2.6 | 3.80 | 2.26 | 6.79 |
| 1510 | F–K | 2.53 | 2.6 | 3.80 | 2.10 | 6.31 |
| 1700 | F–K | 2.62 | 2.4 | 3.90 | 2.15 | 6.44 |
| 1320 | F–Mn | 1.98 | 8.0 | 3.20 | 0.23 | 5.52 |
| 1510 | F–Mn | 2.02 | 7.7 | 3.15 | 0.22 | 5.22 |
| 1700 | F–Mn | 1.93 | 8.2 | 3.00 | 0.20 | 4.92 |
| 1320 | F–Co | 1.93 | 9.3 | 2.95 | 0.41 | 4.92 |
| 1510 | F–Co | 1.93 | 9.9 | 2.90 | 0.39 | 4.70 |
| 1700 | F–Co | 1.93 | 9.5 | 2.95 | 0.39 | 4.63 |
| 1320 | F–Cu | 1.88 | 9.3 | 2.90 | 0.38 | 4.56 |
| 1510 | F–Cu | 1.88 | 9.4 | 3.05 | 0.38 | 4.55 |
| 1700 | F–Cu | 1.83 | 9.0 | 2.80 | 0.35 | 4.14 |
| 1320 | F–Zn | 1.88 | 9.2 | 2.80 | 0.38 | 4.62 |
| 1510 | F–Zn | 1.93 | 9.6 | 2.90 | 0.38 | 4.53 |
| 1700 | F–Zn | 1.88 | 9.5 | 2.90 | 0.38 | 4.52 |
| 1320 | F–Pt | 1.98 | 12.3 | 2.60 | 0.17 | 3.99 |
| 1510 | F–Pt | 1.98 | 12.7 | 2.65 | 0.17 | 4.04 |
| 1700 | F–Pt | 1.98 | 11.7 | 2.60 | 0.17 | 4.00 |
| 1320 | K–K | 4.23 | 1.5 | 5.60 | 6.28 | 6.28 |
| 1320 | K–Mn | 3.73 | 2.2 | 5.45 | 0.83 | 6.65 |
| 1510 | K–Mn | 3.78 | 2.2 | 5.35 | 0.75 | 5.98 |
| 1700 | K–Mn | 3.73 | 2.2 | 5.55 | 0.79 | 6.29 |
| 1320 | K–Co | 3.78 | 2.3 | 5.45 | 1.67 | 6.70 |
| 1510 | K–Co | 3.78 | 2.2 | 5.40 | 1.54 | 6.17 |
| 1700 | K–Co | 3.93 | 2.1 | 5.35 | 1.43 | 5.73 |
| 1320 | K–Cu | 3.73 | 2.2 | 5.55 | 1.74 | 6.97 |
| 1510 | K–Cu | 3.68 | 2.2 | 5.40 | 1.56 | 6.24 |
| 1700 | K–Cu | 3.83 | 2.1 | 5.50 | 1.53 | 6.10 |
| 1320 | K–Zn | 3.93 | 2.2 | 5.45 | 1.68 | 6.71 |
| 1510 | K–Zn | 3.88 | 2.1 | 5.50 | 1.59 | 6.35 |
| 1700 | K–Zn | 3.73 | 2.2 | 5.50 | 1.52 | 6.07 |
| 1320 | K–Pt | 3.73 | 2.7 | 5.75 | 1.01 | 8.09 |
| 1510 | K–Pt | 3.73 | 2.8 | 5.60 | 0.89 | 7.12 |
| 1700 | K–Pt | 3.78 | 2.7 | 5.20 | 0.77 | 6.12 |
| 1510 | Mn–Mn | 3.33 | 3.1 | 4.80 | 0.56 | 0.56 |
| 1700 | Mn–Mn | 3.78 | 2.4 | 4.80 | 0.48 | 0.48 |
| 1320 | Mn–Co | 3.53 | 2.1 | 4.70 | 0.88 | 0.44 |
| 1510 | Mn–Co | 3.43 | 2.6 | 4.60 | 0.89 | 0.45 |
| 1700 | Mn–Co | 3.58 | 2.4 | 4.80 | 0.94 | 0.47 |
| 1320 | Mn–Cu | 3.23 | 2.7 | 5.10 | 1.18 | 0.59 |
| 1510 | Mn–Cu | 3.08 | 1.7 | 4.65 | 0.83 | 0.42 |
| 1700 | Mn–Cu | 3.23 | 2.1 | 5.00 | 0.94 | 0.47 |
| 1320 | Mn–Zn | 3.58 | 2.6 | 4.90 | 1.12 | 0.56 |
| 1700 | Mn–Zn | 3.38 | 2.2 | 4.65 | 0.80 | 0.40 |
| 1320 | Mn–Pt | 3.33 | 2.0 | 4.50 | 0.32 | 0.32 |
| 1700 | Mn–Pt | 3.33 | 1.6 | 4.85 | 0.28 | 0.28 |
| 1320 | Co–Co | 3.33 | 3.7 | 4.70 | 1.12 | 1.12 |
| 1510 | Co–Co | 3.62 | 1.5 | 4.55 | 0.59 | 0.59 |
| 1700 | Co–Co | 3.58 | 2.2 | 4.70 | 0.81 | 0.81 |
| 1320 | Co–Cu | 3.08 | 1.8 | 4.55 | 0.81 | 0.81 |
| 1510 | Co–Cu | 3.12 | 2.5 | 4.55 | 0.88 | 0.88 |
| 1700 | Co–Cu | 3.18 | 2.1 | 4.70 | 0.85 | 0.85 |
| 1320 | Co–Zn | 3.08 | 2.5 | 4.60 | 0.93 | 0.93 |
| 1510 | Co–Zn | 3.23 | 2.6 | 4.60 | 0.94 | 0.94 |
| 1700 | Co–Zn | 3.33 | 2.5 | 4.90 | 1.00 | 1.00 |
| 1510 | Co–Pt | 3.23 | 1.4 | 4.55 | 0.29 | 0.57 |
| 1700 | Co–Pt | 3.48 | 1.3 | 4.45 | 0.22 | 0.44 |
| 1320 | Cu–Cu | 3.08 | 2.0 | 4.80 | 0.83 | 0.83 |
| 1510 | Cu–Cu | 3.08 | 1.9 | 4.55 | 0.78 | 0.78 |
| 1700 | Cu–Cu | 3.33 | 1.9 | 4.55 | 0.67 | 0.67 |
| 1320 | Cu–Zn | 3.33 | 2.2 | 4.60 | 0.87 | 0.87 |
| 1510 | Cu–Zn | 3.23 | 1.7 | 4.50 | 0.69 | 0.69 |
| 1700 | Cu–Zn | 3.53 | 2.1 | 4.50 | 0.79 | 0.79 |
| 1320 | Cu–Pt | 3.68 | 1.3 | 4.35 | 0.24 | 0.48 |
| 1700 | Cu–Pt | 3.43 | 1.2 | 4.45 | 0.23 | 0.46 |
| 1320 | Zn–Zn | 3.48 | 2.2 | 4.45 | 0.70 | 0.70 |
| 1510 | Zn–Zn | 3.23 | 1.9 | 4.70 | 0.79 | 0.79 |
| 1700 | Zn–Zn | 3.43 | 2.0 | 4.80 | 0.80 | 0.80 |
| 1320 | Zn–Pt | 3.53 | 1.4 | 4.55 | 0.29 | 0.59 |
| 1510 | Zn–Pt | 3.58 | 1.5 | 4.65 | 0.29 | 0.57 |
| 1700 | Zn–Pt | 3.68 | 1.6 | 4.70 | 0.30 | 0.61 |
| 1320 | Pt–Pt | 2.62 | 1.0 | 3.20 | 0.05 | 0.05 |

### Diffusion

The mean squared displacement of F, in Å²:

| Time (ps) | 1320 K | 1510 K | 1700 K |
| --- | --- | --- | --- |
| 0.1 | 0.61 | 0.72 | 0.86 |
| 0.2 | 1.22 | 1.51 | 1.84 |
| 0.3 | 1.79 | 2.28 | 2.83 |
| 0.4 | 2.33 | 3.03 | 3.79 |
| 0.7 | 3.77 | 5.06 | 6.49 |
| 1.2 | 5.92 | 8.05 | 10.58 |
| 1.9 | 8.67 | 11.84 | 15.92 |
| 3.1 | 13.06 | 17.77 | 24.57 |
| 5.0 | 19.59 | 26.42 | 37.81 |
| 7.5 | 27.88 | 38.14 | 54.79 |
| 10.0 | 36.22 | 49.48 | 71.41 |
| 12.5 | 44.00 | 60.83 | 88.38 |
| 15.0 | 52.54 | 72.08 | 105.41 |
| 17.5 | 60.58 | 83.52 | 121.07 |
| 20.0 | 68.79 | 96.00 | 136.84 |

The mean squared displacement of K, in Å²:

| Time (ps) | 1320 K | 1510 K | 1700 K |
| --- | --- | --- | --- |
| 0.1 | 0.58 | 0.67 | 0.79 |
| 0.2 | 1.30 | 1.61 | 1.94 |
| 0.3 | 1.87 | 2.41 | 2.98 |
| 0.4 | 2.37 | 3.14 | 3.97 |
| 0.7 | 3.73 | 5.18 | 6.85 |
| 1.2 | 5.85 | 8.38 | 11.56 |
| 1.9 | 8.76 | 12.71 | 18.21 |
| 3.1 | 13.70 | 20.22 | 29.68 |
| 5.0 | 21.46 | 31.90 | 48.18 |
| 7.5 | 31.49 | 47.23 | 72.34 |
| 10.0 | 41.97 | 62.51 | 96.97 |
| 12.5 | 52.84 | 77.06 | 121.25 |
| 15.0 | 62.57 | 90.80 | 147.27 |
| 17.5 | 72.66 | 105.07 | 171.83 |
| 20.0 | 83.30 | 117.91 | 197.35 |

The mean squared displacement of Mn, in Å²:

| Time (ps) | 1320 K | 1510 K | 1700 K |
| --- | --- | --- | --- |
| 0.1 | 0.28 | 0.33 | 0.39 |
| 0.2 | 0.59 | 0.75 | 0.93 |
| 0.3 | 0.90 | 1.18 | 1.52 |
| 0.4 | 1.20 | 1.59 | 2.12 |
| 0.7 | 2.04 | 2.74 | 3.87 |
| 1.2 | 3.43 | 4.51 | 6.66 |
| 1.9 | 5.29 | 6.96 | 10.49 |
| 3.1 | 8.66 | 11.33 | 16.64 |
| 5.0 | 13.81 | 17.96 | 25.94 |
| 7.5 | 21.49 | 26.44 | 38.16 |
| 10.0 | 28.13 | 34.97 | 50.30 |
| 12.5 | 35.97 | 43.80 | 62.42 |
| 15.0 | 43.06 | 51.98 | 74.33 |
| 17.5 | 50.79 | 59.08 | 84.83 |
| 20.0 | 59.21 | 64.38 | 98.46 |

The mean squared displacement of Co, in Å²:

| Time (ps) | 1320 K | 1510 K | 1700 K |
| --- | --- | --- | --- |
| 0.1 | 0.27 | 0.32 | 0.38 |
| 0.2 | 0.61 | 0.74 | 0.92 |
| 0.3 | 0.94 | 1.18 | 1.51 |
| 0.4 | 1.24 | 1.60 | 2.09 |
| 0.7 | 2.05 | 2.83 | 3.83 |
| 1.2 | 3.32 | 4.75 | 6.70 |
| 1.9 | 5.03 | 7.27 | 10.75 |
| 3.1 | 7.95 | 11.52 | 17.60 |
| 5.0 | 12.51 | 17.88 | 28.56 |
| 7.5 | 18.28 | 26.74 | 43.62 |
| 10.0 | 24.34 | 35.87 | 59.61 |
| 12.5 | 30.87 | 44.40 | 78.34 |
| 15.0 | 37.88 | 51.95 | 96.30 |
| 17.5 | 44.67 | 57.43 | 114.46 |
| 20.0 | 52.15 | 63.91 | 130.36 |

The mean squared displacement of Cu, in Å²:

| Time (ps) | 1320 K | 1510 K | 1700 K |
| --- | --- | --- | --- |
| 0.1 | 0.27 | 0.32 | 0.39 |
| 0.2 | 0.66 | 0.79 | 1.00 |
| 0.3 | 1.05 | 1.29 | 1.67 |
| 0.4 | 1.41 | 1.77 | 2.36 |
| 0.7 | 2.38 | 3.14 | 4.37 |
| 1.2 | 3.88 | 5.23 | 7.67 |
| 1.9 | 5.88 | 8.07 | 12.19 |
| 3.1 | 9.17 | 12.85 | 19.76 |
| 5.0 | 14.13 | 20.51 | 31.98 |
| 7.5 | 20.79 | 32.06 | 48.85 |
| 10.0 | 27.71 | 43.58 | 66.57 |
| 12.5 | 34.31 | 55.31 | 81.69 |
| 15.0 | 41.08 | 66.26 | 99.80 |
| 17.5 | 48.92 | 78.52 | 115.15 |
| 20.0 | 56.53 | 88.15 | 133.59 |

The mean squared displacement of Zn, in Å²:

| Time (ps) | 1320 K | 1510 K | 1700 K |
| --- | --- | --- | --- |
| 0.1 | 0.27 | 0.32 | 0.37 |
| 0.2 | 0.62 | 0.76 | 0.90 |
| 0.3 | 0.96 | 1.23 | 1.48 |
| 0.4 | 1.28 | 1.69 | 2.07 |
| 0.7 | 2.15 | 2.98 | 3.79 |
| 1.2 | 3.47 | 4.96 | 6.54 |
| 1.9 | 5.15 | 7.60 | 10.46 |
| 3.1 | 8.01 | 11.88 | 17.42 |
| 5.0 | 12.46 | 18.69 | 28.08 |
| 7.5 | 18.32 | 28.66 | 42.08 |
| 10.0 | 24.68 | 38.68 | 56.16 |
| 12.5 | 31.10 | 50.06 | 70.10 |
| 15.0 | 38.23 | 60.81 | 82.43 |
| 17.5 | 45.19 | 72.34 | 94.05 |
| 20.0 | 50.98 | 88.29 | 104.69 |

The mean squared displacement of Pt, in Å²:

| Time (ps) | 1320 K | 1510 K | 1700 K |
| --- | --- | --- | --- |
| 0.1 | 0.12 | 0.14 | 0.16 |
| 0.2 | 0.37 | 0.43 | 0.50 |
| 0.3 | 0.66 | 0.79 | 0.93 |
| 0.4 | 0.95 | 1.18 | 1.40 |
| 0.7 | 1.72 | 2.33 | 2.82 |
| 1.2 | 2.77 | 4.03 | 5.09 |
| 1.9 | 4.08 | 6.06 | 8.05 |
| 3.1 | 6.24 | 9.47 | 12.78 |
| 5.0 | 9.58 | 14.48 | 20.20 |
| 7.5 | 13.95 | 21.12 | 30.97 |
| 10.0 | 17.91 | 27.09 | 42.64 |
| 12.5 | 21.83 | 31.91 | 56.03 |
| 15.0 | 25.75 | 39.38 | 70.14 |
| 17.5 | 29.08 | 46.55 | 82.03 |
| 20.0 | 34.40 | 53.53 | 98.16 |

D is a sixth of the slope between a tenth and four tenths of the run, with an error from resampling the atoms. The table has it in 10⁻⁵ cm²/s, which is a tenth of an Å²/ps.

| Element | 1320 K | 1510 K | 1700 K |
| --- | --- | --- | --- |
| F | 5.46 ± 0.23 | 7.67 ± 0.34 | 11.04 ± 0.46 |
| K | 6.87 ± 0.45 | 9.57 ± 0.68 | 16.59 ± 1.03 |
| Mn | 4.99 ± 0.75 | 5.28 ± 1.09 | 7.97 ± 1.51 |
| Co | 4.41 ± 0.62 | 5.13 ± 0.44 | 11.52 ± 1.36 |
| Cu | 4.69 ± 0.71 | 7.58 ± 0.61 | 11.21 ± 1.37 |
| Zn | 4.35 ± 0.51 | 7.58 ± 1.60 | 8.57 ± 1.05 |
| Pt | 2.68 ± 0.42 | 4.29 ± 0.91 | 8.65 ± 2.05 |

### Ionic conductivity

If the ions moved independently with their nominal charges, σ would be Σ N q² D / (V kT), which is 16.02 S/cm when q is in e, D in Å²/ps, V in Å³ and kT in eV. At 1320 K that is 16.02 × (288 × 1² × 0.5460 + 96 × 1² × 0.6868 + 12 × 2² × 0.4994 + 24 × 2² × 0.4410 + 24 × 2² × 0.4686 + 24 × 2² × 0.4353 + 12 × 2² × 0.2680)/(10065 × 0.1137) = 5.45 S/cm. Ions that are bound in a complex move together and carry less. So the second value uses the growth of the squared total dipole, Σ q r, between 1 and 3 ps, in the place of 6 t Σ N q² D. Its error is from five blocks.

| T (K) | Independent (S/cm) | Dipole's growth over 6 t V (e²/Å ps) | Together (S/cm) |
| --- | --- | --- | --- |
| 1320 | 5.45 ± 0.19 | 1.73e-2 ± 4.06e-3 | 2.43 ± 0.57 |
| 1510 | 6.24 ± 0.25 | 1.94e-2 ± 5.23e-3 | 2.39 ± 0.64 |
| 1700 | 8.28 ± 0.28 | 3.42e-2 ± 6.09e-3 | 3.74 ± 0.67 |

### Viscosity

The viscosity is V/kT times the integral of a shear stress's correlation with itself. Five independent shear stresses were followed, each in two halves of the run, and the error is the standard error of those ten. The table has the integral in mPa s against its upper limit.

| Limit (ps) | 1320 K | 1510 K | 1700 K |
| --- | --- | --- | --- |
| 0.2 | 0.92 ± 0.04 | 0.69 ± 0.03 | 0.58 ± 0.03 |
| 0.4 | 1.11 ± 0.06 | 0.85 ± 0.05 | 0.65 ± 0.05 |
| 0.6 | 1.21 ± 0.08 | 0.93 ± 0.06 | 0.67 ± 0.06 |
| 0.8 | 1.23 ± 0.11 | 0.95 ± 0.08 | 0.68 ± 0.07 |
| 1.0 | 1.30 ± 0.09 | 0.99 ± 0.09 | 0.66 ± 0.07 |
| 1.2 | 1.33 ± 0.09 | 1.01 ± 0.13 | 0.66 ± 0.10 |
| 1.4 | 1.37 ± 0.09 | 1.02 ± 0.14 | 0.65 ± 0.09 |
| 1.6 | 1.38 ± 0.09 | 1.04 ± 0.14 | 0.62 ± 0.10 |
| 1.8 | 1.37 ± 0.09 | 1.10 ± 0.12 | 0.60 ± 0.11 |
| 2.0 | 1.40 ± 0.09 | 1.13 ± 0.11 | 0.58 ± 0.12 |
| 2.2 | 1.45 ± 0.12 | 1.15 ± 0.10 | 0.56 ± 0.13 |
| 2.4 | 1.46 ± 0.15 | 1.18 ± 0.12 | 0.53 ± 0.13 |
| 2.6 | 1.47 ± 0.21 | 1.14 ± 0.13 | 0.58 ± 0.12 |
| 2.8 | 1.48 ± 0.24 | 1.10 ± 0.14 | 0.57 ± 0.11 |
| 3.0 | 1.51 ± 0.25 | 1.02 ± 0.15 | 0.58 ± 0.09 |
| 3.2 | 1.63 ± 0.25 | 1.03 ± 0.15 | 0.63 ± 0.10 |
| 3.4 | 1.65 ± 0.26 | 1.02 ± 0.16 | 0.65 ± 0.11 |
| 3.6 | 1.64 ± 0.26 | 1.03 ± 0.19 | 0.61 ± 0.10 |
| 3.8 | 1.56 ± 0.28 | 1.02 ± 0.19 | 0.58 ± 0.10 |
| 4.0 | 1.45 ± 0.27 | 0.99 ± 0.20 | 0.59 ± 0.12 |

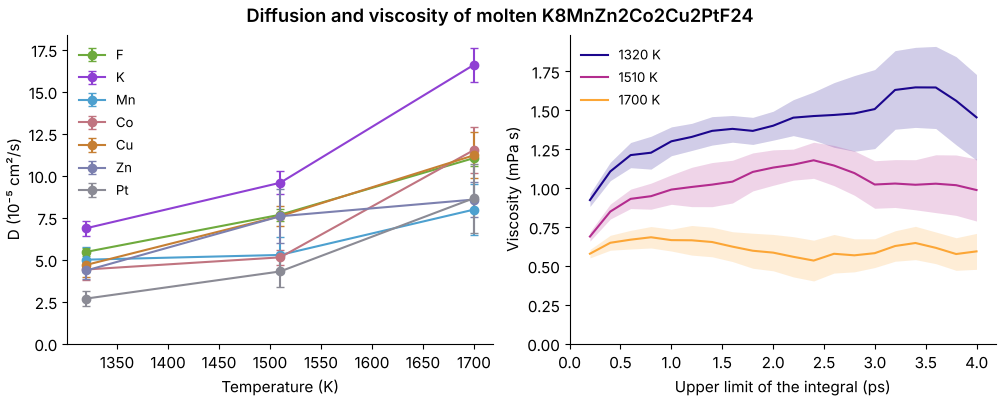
Each element's diffusion coefficient in molten K8MnZn2Co2Cu2PtF24 against temperature (left), and the Green–Kubo integral of its shear stress with its standard error (right). Its noise grows with the limit, so a viscosity is read from the first stretch that rises by under 15%, if there is one, and leaves out any later drift.

Noise grows with the limit, so the value taken is the mean over the first stretch, from 0.6, 1, 1.4 or 2 ps to twice that, in which the integral rises by under 15%. Half that stretch's change is added to its error in quadrature. Failing such a stretch the last is used, and gives only a lower limit if the rise is larger than the error. At 1320 K it is 1.27 ± 0.11 mPa s, from 0.6 to 1.2 ps. At 1510 K it is 0.97 ± 0.10 mPa s, from 0.6 to 1.2 ps. At 1700 K it is 0.67 ± 0.07 mPa s, from 0.6 to 1.2 ps.

In the runs of the melt the potential warned, for 1% of the configurations, that its answers are less reliable.

## Ion migration in K8MnZn2Co2Cu2PtF24, polymorph F1

Barriers to a vacancy's hops by the climbing-image nudged elastic band, and its diffusion by molecular dynamics, in a learned interatomic potential that is given the cell's charge. It asks whether any ion moves easily enough to conduct. Only single vacancies are followed. Interstitials, the cost of making a vacancy, its trapping by dopants, grain boundaries and electronic conduction are left out, and the nuclei are classical. Runs with vacancies were made only for F, which needn't be the most mobile ion. No barrier was checked in DFT.

Polymorph F1 has several orderings. Only F2-14 was run, and it stands for orderings that have 100% of the weight at 300 K. No run is long enough for the orderings to come to equilibrium, so each keeps the one that it began with unless atoms are seen to move.

### The cell

The hops below are between the numbered atoms of the cell as the potential relaxed it.

Relaxed again in the learned potential, the cell has 40 atoms, with a = 5.800, b = 8.061 and c = 11.734 Å, α = 89.8°, β = 88.1° and γ = 89.3°. Its volume is 13.706 Å³ per atom, 0.6% more than in r²SCAN+rVV10. This is the smallest cell with its shortest edges, and all directions below refer to it.

(This table is printed above, under “Molecular dynamics of K8MnZn2Co2Cu2PtF24, polymorph F1”.)

### Hops of a K vacancy

Taking out one K ion leaves a cell of charge -1, by the nominal charges, and that was given to the potential. The box was 2×2×1 cells, with 160 sites and a width of 11.6 Å. All energies are differences at one charge. In P1 the cell's 8 K sites are of 8 kinds, with 72 distinct hops of up to 6.5 Å. The shortest, and any others needed to join the sites, were calculated, 24 in all. A longer hop, or a way through another element's sites, can be easier, so the barriers below are upper bounds in that respect.

For each hop both ends were relaxed, and a band of seven images between them was relaxed with its highest image climbing to the saddle, until no nudged force was over 0.03 eV/Å. Each band follows, with the moving ion's fractional coordinates. Energies are measured from the lowest point of all the bands, which is the vacancy's lowest form and can lie between two sites. A band can settle on a ridge or fail to converge, so those that failed, and those within 0.25 eV of the highest crossing, were tried twice more from other starts. The lowest is kept.

Hop 1 takes the ion from the site of atom 26 in cell [0 0 0] to that of atom 25. At the highest image its neighbours are F at 2.43, F at 2.43, F at 2.45, F at 2.56, Pt at 2.95, F at 3.00 Å. The tries that converged had saddles at 1.017, 1.010 and 1.013 eV.

| Path (Å) | x | y | z | Energy (eV) |
| --- | --- | --- | --- | --- |
| 0.00 | 0.020 | 0.246 | 0.485 | 0.068 |
| 0.56 | 0.047 | 0.242 | 0.472 | 0.121 |
| 1.13 | 0.100 | 0.239 | 0.447 | 0.392 |
| 1.70 | 0.162 | 0.238 | 0.415 | 0.796 |
| 2.29 | 0.229 | 0.234 | 0.379 | 1.010 |
| 2.90 | 0.297 | 0.232 | 0.341 | 0.789 |
| 3.52 | 0.358 | 0.234 | 0.303 | 0.410 |
| 4.15 | 0.411 | 0.239 | 0.272 | 0.150 |
| 4.79 | 0.451 | 0.243 | 0.252 | 0.070 |

Hop 2 takes the ion from the site of atom 30 in cell [1 0 0] to that of atom 28. At the highest image its neighbours are F at 2.36, F at 2.39, F at 2.40, F at 2.41, Cu at 2.95, Co at 3.01 Å. The tries that converged had saddles at 1.637, 1.638 and 1.636 eV.

| Path (Å) | x | y | z | Energy (eV) |
| --- | --- | --- | --- | --- |
| 0.00 | 1.448 | 0.743 | 0.239 | 0.085 |
| 0.63 | 1.414 | 0.752 | 0.225 | 0.171 |
| 1.24 | 1.360 | 0.763 | 0.200 | 0.575 |
| 1.85 | 1.296 | 0.767 | 0.166 | 1.256 |
| 2.47 | 1.228 | 0.769 | 0.130 | 1.636 |
| 3.10 | 1.160 | 0.769 | 0.091 | 1.254 |
| 3.73 | 1.098 | 0.765 | 0.055 | 0.590 |
| 4.37 | 1.041 | 0.757 | 0.024 | 0.177 |
| 5.00 | 1.007 | 0.751 | 0.007 | 0.092 |

Hop 3 takes the ion from the site of atom 31 in cell [0 0 0] to that of atom 25. At the highest image its neighbours are F at 2.34, F at 2.38, F at 2.41, F at 2.43, Cu at 2.95, Co at 3.01 Å. The tries that converged had saddles at 1.622, 1.623 and 1.620 eV.

| Path (Å) | x | y | z | Energy (eV) |
| --- | --- | --- | --- | --- |
| 0.00 | 0.009 | 0.249 | 0.009 | 0.069 |
| 0.66 | 0.037 | 0.246 | 0.022 | 0.127 |
| 1.31 | 0.091 | 0.239 | 0.055 | 0.544 |
| 1.95 | 0.154 | 0.235 | 0.092 | 1.225 |
| 2.59 | 0.225 | 0.233 | 0.130 | 1.620 |
| 3.25 | 0.301 | 0.234 | 0.168 | 1.194 |
| 3.91 | 0.372 | 0.236 | 0.202 | 0.475 |
| 4.58 | 0.432 | 0.246 | 0.228 | 0.127 |
| 5.27 | 0.458 | 0.247 | 0.239 | 0.087 |

Hop 4 takes the ion from the site of atom 32 in cell [−1 0 −1] to that of atom 31. At the highest image its neighbours are F at 2.36, F at 2.41, F at 2.42, F at 2.44, Cu at 2.97, Co at 3.02 Å. The tries that converged had saddles at 1.508, 1.508 and 1.511 eV.

| Path (Å) | x | y | z | Energy (eV) |
| --- | --- | --- | --- | --- |
| 0.00 | -0.451 | 0.250 | -0.234 | 0.087 |
| 0.84 | -0.409 | 0.241 | -0.214 | 0.219 |
| 1.70 | -0.327 | 0.227 | -0.176 | 0.896 |
| 2.56 | -0.231 | 0.223 | -0.127 | 1.508 |
| 3.08 | -0.175 | 0.223 | -0.095 | 1.256 |
| 3.59 | -0.123 | 0.226 | -0.065 | 0.751 |
| 4.11 | -0.077 | 0.231 | -0.036 | 0.313 |
| 4.64 | -0.036 | 0.241 | -0.013 | 0.062 |
| 5.17 | -0.012 | 0.246 | -0.001 | 0.007 |

Hop 5 takes the ion from the site of atom 30 in cell [0 0 0] to that of atom 25. At the highest image its neighbours are F at 2.37, F at 2.38, F at 2.40, F at 2.43, Zn at 3.02, Zn at 3.03 Å. The tries that converged had saddles at 1.652, 1.649 and 1.649 eV.

| Path (Å) | x | y | z | Energy (eV) |
| --- | --- | --- | --- | --- |
| 0.00 | 0.462 | 0.733 | 0.241 | 0.070 |
| 0.81 | 0.484 | 0.676 | 0.248 | 0.296 |
| 1.61 | 0.489 | 0.591 | 0.250 | 1.106 |
| 2.39 | 0.491 | 0.498 | 0.252 | 1.649 |
| 2.90 | 0.494 | 0.437 | 0.254 | 1.402 |
| 3.39 | 0.495 | 0.381 | 0.255 | 0.895 |
| 3.88 | 0.494 | 0.329 | 0.253 | 0.431 |
| 4.38 | 0.487 | 0.285 | 0.248 | 0.157 |
| 4.89 | 0.474 | 0.258 | 0.242 | 0.095 |

Hop 6 takes the ion from the site of atom 28 in cell [0 0 1] to that of atom 27. At the highest image its neighbours are F at 2.34, F at 2.41, F at 2.44, F at 2.45, Cu at 2.97, Co at 3.02 Å. The tries that converged had saddles at 1.506, 1.507 and 1.505 eV.

| Path (Å) | x | y | z | Energy (eV) |
| --- | --- | --- | --- | --- |
| 0.00 | 0.986 | 0.750 | 0.998 | 0.002 |
| 0.70 | 0.968 | 0.753 | 0.990 | 0.030 |
| 1.40 | 0.915 | 0.763 | 0.955 | 0.382 |
| 2.12 | 0.848 | 0.770 | 0.914 | 1.064 |
| 2.84 | 0.770 | 0.773 | 0.871 | 1.505 |
| 3.51 | 0.691 | 0.772 | 0.833 | 1.093 |
| 4.19 | 0.616 | 0.767 | 0.799 | 0.432 |
| 4.88 | 0.559 | 0.755 | 0.776 | 0.124 |
| 5.59 | 0.535 | 0.754 | 0.764 | 0.085 |

Hop 7 takes the ion from the site of atom 30 in cell [1 0 0] to that of atom 29. At the highest image its neighbours are F at 2.41, F at 2.43, F at 2.46, F at 2.57, F at 2.93, Pt at 2.99 Å. The tries that converged had saddles at 1.006, 1.006 and 1.011 eV.

| Path (Å) | x | y | z | Energy (eV) |
| --- | --- | --- | --- | --- |
| 0.00 | 1.444 | 0.745 | 0.248 | 0.045 |
| 0.64 | 1.410 | 0.748 | 0.268 | 0.133 |
| 1.27 | 1.360 | 0.753 | 0.302 | 0.419 |
| 1.89 | 1.299 | 0.756 | 0.339 | 0.795 |
| 2.51 | 1.229 | 0.754 | 0.376 | 1.006 |
| 3.12 | 1.155 | 0.751 | 0.412 | 0.787 |
| 3.75 | 1.087 | 0.752 | 0.446 | 0.403 |
| 4.38 | 1.034 | 0.756 | 0.475 | 0.146 |
| 5.03 | 1.005 | 0.754 | 0.493 | 0.095 |

Hop 8 takes the ion from the site of atom 29 in cell [0 0 0] to that of atom 27. At the highest image its neighbours are F at 2.42, F at 2.42, F at 2.48, F at 2.54, F at 2.86, Pt at 2.88 Å. The tries that converged had saddles at 1.035, 1.029 and 1.031 eV.

| Path (Å) | x | y | z | Energy (eV) |
| --- | --- | --- | --- | --- |
| 0.00 | 0.986 | 0.755 | 0.507 | 0.000 |
| 0.76 | 0.935 | 0.767 | 0.534 | 0.122 |
| 1.52 | 0.851 | 0.774 | 0.575 | 0.670 |
| 2.27 | 0.764 | 0.778 | 0.620 | 1.029 |
| 2.76 | 0.709 | 0.779 | 0.651 | 0.863 |
| 3.24 | 0.661 | 0.778 | 0.681 | 0.549 |
| 3.72 | 0.617 | 0.774 | 0.710 | 0.262 |
| 4.22 | 0.573 | 0.766 | 0.735 | 0.087 |
| 4.74 | 0.544 | 0.760 | 0.752 | 0.041 |

Hop 9 takes the ion from the site of atom 29 in cell [−1 −1 0] to that of atom 26. At the highest image its neighbours are F at 2.43, F at 2.44, F at 2.59, F at 2.61, Pt at 2.98, Pt at 2.98 Å. The tries that converged had saddles at 0.769, 0.772 and 0.767 eV.

| Path (Å) | x | y | z | Energy (eV) |
| --- | --- | --- | --- | --- |
| 0.00 | -0.008 | -0.227 | 0.500 | 0.071 |
| 0.62 | -0.005 | -0.200 | 0.502 | 0.107 |
| 1.24 | 0.004 | -0.146 | 0.506 | 0.263 |
| 1.86 | 0.006 | -0.077 | 0.505 | 0.565 |
| 2.48 | 0.004 | -0.002 | 0.501 | 0.767 |
| 3.14 | 0.001 | 0.077 | 0.498 | 0.561 |
| 3.80 | 0.002 | 0.150 | 0.495 | 0.230 |
| 4.43 | 0.009 | 0.204 | 0.496 | 0.070 |
| 5.04 | 0.011 | 0.230 | 0.493 | 0.044 |

Hop 10 takes the ion from the site of atom 31 in cell [1 0 0] to that of atom 28. At the highest image its neighbours are F at 2.37, F at 2.38, F at 2.39, F at 2.42, Zn at 2.98, Zn at 3.01 Å. The tries that converged had saddles at 1.692, 1.690 and 1.688 eV.

| Path (Å) | x | y | z | Energy (eV) |
| --- | --- | --- | --- | --- |
| 0.00 | 1.001 | 0.258 | 0.004 | 0.084 |
| 0.48 | 1.000 | 0.286 | 0.006 | 0.147 |
| 0.96 | 0.999 | 0.336 | 0.005 | 0.446 |
| 1.44 | 0.999 | 0.388 | 0.004 | 0.949 |
| 1.91 | 0.998 | 0.442 | 0.005 | 1.462 |
| 2.37 | 0.996 | 0.498 | 0.007 | 1.688 |
| 3.14 | 0.994 | 0.590 | 0.008 | 1.140 |
| 3.91 | 0.994 | 0.675 | 0.005 | 0.348 |
| 4.68 | 0.996 | 0.741 | 0.002 | 0.090 |

Hop 11 takes the ion from the site of atom 32 in cell [0 0 0] to that of atom 27. At the highest image its neighbours are F at 2.37, F at 2.37, F at 2.39, F at 2.42, Mn at 2.96, Zn at 3.05 Å. The tries that converged had saddles at 1.666, 1.668 and 1.665 eV.

| Path (Å) | x | y | z | Energy (eV) |
| --- | --- | --- | --- | --- |
| 0.00 | 0.534 | 0.261 | 0.762 | 0.000 |
| 0.58 | 0.515 | 0.301 | 0.759 | 0.097 |
| 1.17 | 0.504 | 0.363 | 0.754 | 0.586 |
| 1.75 | 0.500 | 0.430 | 0.753 | 1.305 |
| 2.32 | 0.498 | 0.500 | 0.752 | 1.665 |
| 2.90 | 0.496 | 0.569 | 0.751 | 1.320 |
| 3.48 | 0.495 | 0.636 | 0.750 | 0.632 |
| 4.07 | 0.504 | 0.700 | 0.754 | 0.123 |
| 4.68 | 0.522 | 0.745 | 0.760 | 0.007 |

Hop 12 takes the ion from the site of atom 32 in cell [0 1 0] to that of atom 27. At the highest image its neighbours are F at 2.39, F at 2.43, F at 2.47, F at 2.51, Cu at 2.99, Pt at 3.03 Å. The tries that converged had saddles at 1.083, 1.081 and 1.075 eV.

| Path (Å) | x | y | z | Energy (eV) |
| --- | --- | --- | --- | --- |
| 0.00 | 0.545 | 1.239 | 0.760 | 0.001 |
| 0.72 | 0.545 | 1.219 | 0.757 | 0.052 |
| 1.44 | 0.550 | 1.165 | 0.749 | 0.284 |
| 2.16 | 0.553 | 1.087 | 0.743 | 0.771 |
| 2.87 | 0.552 | 1.002 | 0.740 | 1.075 |
| 3.58 | 0.549 | 0.919 | 0.739 | 0.747 |
| 4.28 | 0.546 | 0.845 | 0.741 | 0.293 |
| 4.99 | 0.540 | 0.794 | 0.751 | 0.069 |
| 5.70 | 0.534 | 0.766 | 0.760 | 0.007 |

Hop 13 takes the ion from the site of atom 31 in cell [1 1 0] to that of atom 28. At the highest image its neighbours are F at 2.36, F at 2.37, F at 2.39, F at 2.41, Cu at 3.00, Cu at 3.00 Å. The tries that converged had saddles at 1.633, 1.633 and 1.636 eV.

| Path (Å) | x | y | z | Energy (eV) |
| --- | --- | --- | --- | --- |
| 0.00 | 1.001 | 1.240 | 0.004 | 0.086 |
| 0.65 | 0.995 | 1.211 | 0.002 | 0.145 |
| 1.32 | 0.993 | 1.149 | -0.002 | 0.539 |
| 1.99 | 0.994 | 1.075 | -0.003 | 1.230 |
| 2.65 | 0.996 | 0.996 | -0.002 | 1.633 |
| 3.29 | 0.997 | 0.920 | 0.000 | 1.224 |
| 3.93 | 0.998 | 0.850 | 0.001 | 0.565 |
| 4.57 | 0.998 | 0.789 | 0.000 | 0.167 |
| 5.22 | 0.996 | 0.759 | 0.002 | 0.086 |

Hop 14 takes the ion from the site of atom 29 in cell [−1 0 0] to that of atom 26. At the highest image its neighbours are F at 2.34, F at 2.40, F at 2.40, F at 2.44, Co at 3.05, Co at 3.07 Å. The tries that converged had saddles at 1.730, 1.731 and 1.724 eV.

| Path (Å) | x | y | z | Energy (eV) |
| --- | --- | --- | --- | --- |
| 0.00 | -0.003 | 0.745 | 0.501 | 0.070 |
| 0.64 | 0.004 | 0.715 | 0.496 | 0.174 |
| 1.31 | 0.011 | 0.656 | 0.491 | 0.606 |
| 1.98 | 0.010 | 0.582 | 0.489 | 1.314 |
| 2.66 | 0.008 | 0.501 | 0.487 | 1.724 |
| 3.32 | 0.007 | 0.422 | 0.487 | 1.326 |
| 3.98 | 0.006 | 0.349 | 0.488 | 0.637 |
| 4.65 | 0.006 | 0.286 | 0.491 | 0.170 |
| 5.34 | 0.004 | 0.257 | 0.491 | 0.041 |

Hop 15 takes the ion from the site of atom 30 in cell [0 −1 0] to that of atom 25. At the highest image its neighbours are F at 2.38, F at 2.41, F at 2.44, F at 2.49, Cu at 2.97, Pt at 3.01 Å. The tries that converged had saddles at 1.360, 1.360 and 1.364 eV.

| Path (Å) | x | y | z | Energy (eV) |
| --- | --- | --- | --- | --- |
| 0.00 | 0.451 | -0.246 | 0.242 | 0.070 |
| 0.67 | 0.449 | -0.221 | 0.244 | 0.134 |
| 1.35 | 0.444 | -0.162 | 0.251 | 0.442 |
| 2.05 | 0.442 | -0.086 | 0.256 | 1.015 |
| 2.74 | 0.442 | -0.003 | 0.259 | 1.360 |
| 3.42 | 0.445 | 0.077 | 0.260 | 1.008 |
| 4.09 | 0.448 | 0.148 | 0.258 | 0.482 |
| 4.75 | 0.455 | 0.204 | 0.249 | 0.177 |
| 5.43 | 0.463 | 0.237 | 0.241 | 0.093 |

Hop 16 takes the ion from the site of atom 31 in cell [1 0 0] to that of atom 25. At the highest image its neighbours are F at 2.37, F at 2.39, F at 2.41, F at 2.43, Cu at 2.83, F at 3.01 Å. The tries that converged had saddles at 1.697, 1.691 and 1.691 eV.

| Path (Å) | x | y | z | Energy (eV) |
| --- | --- | --- | --- | --- |
| 0.00 | 0.993 | 0.251 | 0.008 | 0.069 |
| 0.68 | 0.967 | 0.253 | 0.022 | 0.146 |
| 1.35 | 0.911 | 0.252 | 0.055 | 0.581 |
| 2.01 | 0.839 | 0.249 | 0.092 | 1.279 |
| 2.69 | 0.758 | 0.246 | 0.131 | 1.691 |
| 3.38 | 0.669 | 0.247 | 0.168 | 1.270 |
| 4.09 | 0.583 | 0.252 | 0.200 | 0.561 |
| 4.81 | 0.510 | 0.255 | 0.227 | 0.158 |
| 5.53 | 0.477 | 0.249 | 0.239 | 0.087 |

Hop 17 takes the ion from the site of atom 32 in cell [−1 0 0] to that of atom 26. At the highest image its neighbours are F at 2.41, F at 2.43, F at 2.46, F at 2.52, F at 2.80, Pt at 2.90 Å. The tries that converged had saddles at 1.068, 1.060 and 1.063 eV.

| Path (Å) | x | y | z | Energy (eV) |
| --- | --- | --- | --- | --- |
| 0.00 | -0.451 | 0.249 | 0.757 | 0.070 |
| 0.55 | -0.437 | 0.246 | 0.746 | 0.091 |
| 1.10 | -0.394 | 0.239 | 0.717 | 0.257 |
| 1.63 | -0.347 | 0.233 | 0.684 | 0.559 |
| 2.16 | -0.294 | 0.230 | 0.652 | 0.890 |
| 2.68 | -0.234 | 0.230 | 0.620 | 1.060 |
| 3.54 | -0.130 | 0.233 | 0.571 | 0.616 |
| 4.41 | -0.037 | 0.237 | 0.525 | 0.071 |
| 5.30 | -0.002 | 0.248 | 0.497 | 0.009 |

Hop 18 takes the ion from the site of atom 28 in cell [−1 0 1] to that of atom 27. At the highest image its neighbours are F at 2.37, F at 2.38, F at 2.40, F at 2.40, Cu at 2.87, Zn at 3.01 Å. The tries that converged had saddles at 1.804, 1.810 and 1.807 eV.

| Path (Å) | x | y | z | Energy (eV) |
| --- | --- | --- | --- | --- |
| 0.00 | 0.002 | 0.748 | 0.999 | 0.002 |
| 0.72 | 0.022 | 0.749 | 0.988 | 0.055 |
| 1.43 | 0.085 | 0.749 | 0.954 | 0.518 |
| 2.14 | 0.162 | 0.750 | 0.916 | 1.330 |
| 2.83 | 0.247 | 0.752 | 0.877 | 1.804 |
| 3.57 | 0.342 | 0.752 | 0.838 | 1.285 |
| 4.30 | 0.427 | 0.748 | 0.805 | 0.514 |
| 5.02 | 0.492 | 0.747 | 0.778 | 0.143 |
| 5.74 | 0.519 | 0.754 | 0.764 | 0.084 |

Hop 19 takes the ion from the site of atom 30 in cell [0 0 0] to that of atom 28. At the highest image its neighbours are F at 2.38, F at 2.38, F at 2.41, F at 2.43, Cu at 2.86, F at 2.92 Å. The tries that converged had saddles at 1.694, 1.695 and 1.693 eV.

| Path (Å) | x | y | z | Energy (eV) |
| --- | --- | --- | --- | --- |
| 0.00 | 0.468 | 0.742 | 0.238 | 0.086 |
| 0.74 | 0.502 | 0.737 | 0.228 | 0.156 |
| 1.47 | 0.582 | 0.742 | 0.202 | 0.565 |
| 2.20 | 0.668 | 0.750 | 0.169 | 1.268 |
| 2.92 | 0.758 | 0.752 | 0.130 | 1.693 |
| 3.60 | 0.837 | 0.749 | 0.089 | 1.275 |
| 4.28 | 0.908 | 0.747 | 0.051 | 0.561 |
| 4.96 | 0.969 | 0.746 | 0.018 | 0.146 |
| 5.63 | 0.989 | 0.747 | 0.004 | 0.095 |

Hop 20 takes the ion from the site of atom 32 in cell [0 0 −1] to that of atom 31. At the highest image its neighbours are F at 2.38, F at 2.39, F at 2.39, F at 2.39, Cu at 2.91, Co at 2.97 Å. The tries that converged had saddles at 1.789, 1.792 and 1.794 eV.

| Path (Å) | x | y | z | Energy (eV) |
| --- | --- | --- | --- | --- |
| 0.00 | 0.529 | 0.253 | -0.234 | 0.087 |
| 0.72 | 0.493 | 0.258 | -0.220 | 0.155 |
| 1.44 | 0.420 | 0.253 | -0.193 | 0.567 |
| 2.14 | 0.337 | 0.248 | -0.161 | 1.311 |
| 2.85 | 0.250 | 0.248 | -0.121 | 1.789 |
| 3.52 | 0.171 | 0.250 | -0.081 | 1.333 |
| 4.19 | 0.097 | 0.251 | -0.044 | 0.546 |
| 4.86 | 0.031 | 0.250 | -0.013 | 0.081 |
| 5.52 | 0.006 | 0.251 | 0.002 | 0.009 |

Hop 21 takes the ion from the site of atom 26 in cell [1 0 0] to that of atom 25. At the highest image its neighbours are F at 2.39, F at 2.40, F at 2.41, F at 2.45, F at 2.73, Cu at 2.83 Å. The tries that converged had saddles at 1.790, 1.793 and 1.791 eV.

| Path (Å) | x | y | z | Energy (eV) |
| --- | --- | --- | --- | --- |
| 0.00 | 1.005 | 0.252 | 0.488 | 0.069 |
| 0.74 | 0.963 | 0.246 | 0.474 | 0.164 |
| 1.49 | 0.890 | 0.230 | 0.446 | 0.586 |
| 2.26 | 0.812 | 0.223 | 0.407 | 1.341 |
| 3.04 | 0.727 | 0.224 | 0.362 | 1.790 |
| 3.75 | 0.643 | 0.234 | 0.324 | 1.396 |
| 4.47 | 0.566 | 0.244 | 0.289 | 0.660 |
| 5.20 | 0.504 | 0.248 | 0.260 | 0.181 |
| 5.94 | 0.476 | 0.250 | 0.245 | 0.069 |

Hop 22 takes the ion from the site of atom 29 in cell [−1 0 0] to that of atom 27. At the highest image its neighbours are F at 2.40, F at 2.42, F at 2.43, F at 2.49, F at 2.70, Cu at 2.85 Å. The tries that converged had saddles at 1.625, 1.624 and 1.625 eV.

| Path (Å) | x | y | z | Energy (eV) |
| --- | --- | --- | --- | --- |
| 0.00 | -0.002 | 0.751 | 0.505 | 0.002 |
| 0.63 | 0.022 | 0.754 | 0.517 | 0.051 |
| 1.26 | 0.078 | 0.768 | 0.539 | 0.280 |
| 1.91 | 0.143 | 0.781 | 0.567 | 0.753 |
| 2.56 | 0.210 | 0.783 | 0.602 | 1.354 |
| 3.20 | 0.280 | 0.782 | 0.638 | 1.624 |
| 4.21 | 0.398 | 0.767 | 0.690 | 0.975 |
| 5.21 | 0.488 | 0.759 | 0.734 | 0.218 |
| 6.20 | 0.523 | 0.754 | 0.757 | 0.041 |

Hop 23 takes the ion from the site of atom 30 in cell [0 0 0] to that of atom 29. At the highest image its neighbours are F at 2.37, F at 2.39, F at 2.40, F at 2.44, F at 2.70, Cu at 2.84 Å. The tries that converged had saddles at 1.870, 1.872 and 1.849 eV.

| Path (Å) | x | y | z | Energy (eV) |
| --- | --- | --- | --- | --- |
| 0.00 | 0.467 | 0.741 | 0.245 | 0.044 |
| 0.75 | 0.491 | 0.744 | 0.254 | 0.111 |
| 1.50 | 0.559 | 0.748 | 0.284 | 0.570 |
| 2.24 | 0.639 | 0.756 | 0.320 | 1.389 |
| 2.98 | 0.727 | 0.765 | 0.360 | 1.849 |
| 3.74 | 0.809 | 0.765 | 0.403 | 1.416 |
| 4.50 | 0.883 | 0.759 | 0.443 | 0.646 |
| 5.28 | 0.954 | 0.752 | 0.478 | 0.190 |
| 6.07 | 0.991 | 0.750 | 0.498 | 0.092 |

Hop 24 takes the ion from the site of atom 32 in cell [0 0 0] to that of atom 26. At the highest image its neighbours are F at 2.38, F at 2.44, F at 2.45, F at 2.45, F at 2.62, Cu at 2.86 Å. The tries that converged had saddles at 1.693, 1.688 and 1.696 eV.

| Path (Å) | x | y | z | Energy (eV) |
| --- | --- | --- | --- | --- |
| 0.00 | 0.535 | 0.253 | 0.758 | 0.071 |
| 1.13 | 0.507 | 0.244 | 0.742 | 0.179 |
| 2.25 | 0.408 | 0.235 | 0.694 | 0.963 |
| 3.36 | 0.279 | 0.222 | 0.636 | 1.688 |
| 4.06 | 0.205 | 0.222 | 0.597 | 1.368 |
| 4.76 | 0.137 | 0.227 | 0.558 | 0.711 |
| 5.48 | 0.068 | 0.238 | 0.526 | 0.228 |
| 6.22 | 0.020 | 0.248 | 0.503 | 0.050 |
| 6.95 | 0.013 | 0.250 | 0.493 | 0.007 |

A hop's forward barrier is its saddle less its start, and its backward one the saddle less its end. The last column is the furthest that any other atom ends from where it began, which is large when the hop rearranges its surroundings.

| Hop | Length (Å) | Start (eV) | Saddle (eV) | End (eV) | Forward (eV) | Back (eV) | Steps | Others move (Å) |
| --- | --- | --- | --- | --- | --- | --- | --- | --- |
| 1 | 3.90 | 0.068 | 1.010 | 0.070 | 0.942 | 0.940 | 77 | 0.35 |
| 2 | 3.95 | 0.085 | 1.636 | 0.092 | 1.551 | 1.544 | 67 | 0.19 |
| 3 | 3.96 | 0.069 | 1.620 | 0.087 | 1.551 | 1.534 | 75 | 0.19 |
| 4 | 3.97 | 0.087 | 1.508 | 0.007 | 1.421 | 1.500 | 82 | 0.20 |
| 5 | 3.98 | 0.070 | 1.649 | 0.095 | 1.579 | 1.554 | 96 | 0.20 |
| 6 | 3.99 | 0.002 | 1.505 | 0.085 | 1.503 | 1.420 | 109 | 0.22 |
| 7 | 4.00 | 0.045 | 1.006 | 0.095 | 0.960 | 0.911 | 73 | 0.32 |
| 8 | 4.00 | 0.000 | 1.029 | 0.041 | 1.029 | 0.988 | 97 | 0.37 |
| 9 | 4.00 | 0.071 | 0.767 | 0.044 | 0.696 | 0.723 | 63 | 0.29 |
| 10 | 4.02 | 0.084 | 1.688 | 0.090 | 1.604 | 1.598 | 93 | 0.16 |
| 11 | 4.03 | 0.000 | 1.665 | 0.007 | 1.665 | 1.658 | 58 | 0.20 |
| 12 | 4.03 | 0.001 | 1.075 | 0.007 | 1.074 | 1.068 | 91 | 0.32 |
| 13 | 4.04 | 0.086 | 1.633 | 0.086 | 1.547 | 1.547 | 77 | 0.18 |
| 14 | 4.06 | 0.070 | 1.724 | 0.041 | 1.654 | 1.683 | 100 | 0.39 |
| 15 | 4.08 | 0.070 | 1.360 | 0.093 | 1.290 | 1.267 | 91 | 0.28 |
| 16 | 4.09 | 0.069 | 1.691 | 0.087 | 1.622 | 1.604 | 84 | 0.24 |
| 17 | 4.11 | 0.070 | 1.060 | 0.009 | 0.990 | 1.051 | 129 | 0.44 |
| 18 | 4.12 | 0.002 | 1.804 | 0.084 | 1.802 | 1.720 | 97 | 0.26 |
| 19 | 4.13 | 0.086 | 1.693 | 0.095 | 1.607 | 1.598 | 75 | 0.23 |
| 20 | 4.16 | 0.087 | 1.789 | 0.009 | 1.702 | 1.781 | 88 | 0.26 |
| 21 | 4.35 | 0.069 | 1.790 | 0.069 | 1.720 | 1.720 | 101 | 0.37 |
| 22 | 4.40 | 0.002 | 1.624 | 0.041 | 1.622 | 1.582 | 116 | 0.35 |
| 23 | 4.42 | 0.044 | 1.849 | 0.092 | 1.806 | 1.757 | 122 | 0.30 |
| 24 | 4.50 | 0.071 | 1.688 | 0.007 | 1.617 | 1.681 | 117 | 0.40 |

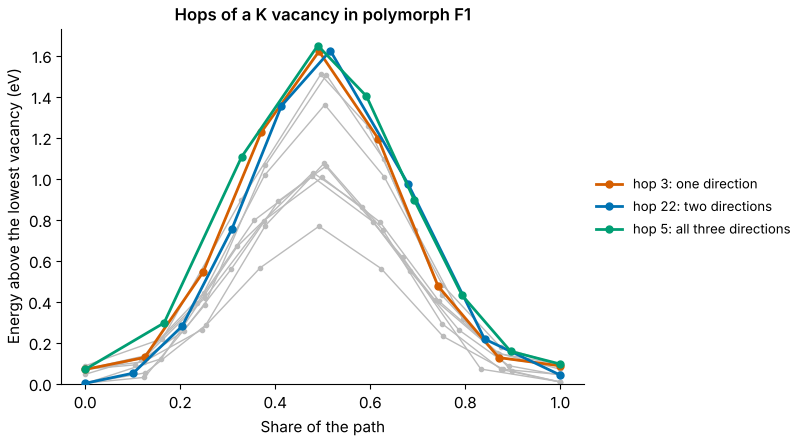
The energy along the ten lowest hops of a K vacancy in polymorph F1, and 2 more that open a way across, with a point for each image of the band. The coloured ones are those that first open a way across the crystal.

The ends also give a vacancy's energy on each kind of site. Where the lowest and highest differ, the vacancy can relax in more than one way.

| Atoms | Lowest end (eV) | Highest end (eV) |
| --- | --- | --- |
| 27 | 0.000 | 0.002 |
| 32 | 0.007 | 0.009 |
| 29 | 0.041 | 0.045 |
| 25 | 0.068 | 0.070 |
| 26 | 0.069 | 0.071 |
| 28 | 0.084 | 0.086 |
| 31 | 0.086 | 0.090 |
| 30 | 0.092 | 0.095 |

An easy hop may only rattle a vacancy between two sites. So the hops and their copies under the symmetry were added in order of their saddles, until they joined a site to its own image in another cell. That saddle, measured from the lowest vacancy, is the barrier to crossing the crystal.

| Crosses | Barrier (eV) | Set by hop |
| --- | --- | --- |
| along [0 0 1] | 1.620 | 3 |
| within the (0 1 0) planes | 1.624 | 22 |
| in all three directions | 1.649 | 5 |

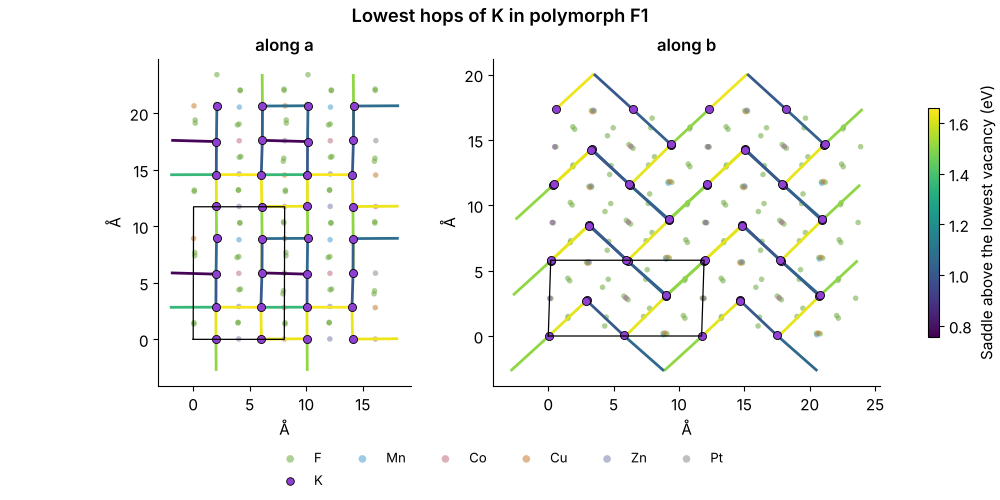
The K sites of polymorph F1 (outlined) and the hops between them whose saddles lie at most 1.65 eV above the lowest vacancy, drawn as straight lines and coloured by that height. They cross the crystal in all three directions. The black outline is the smallest cell (a, b, c = 5.80, 8.06, 11.73 Å; α, β, γ = 90°, 88°, 89°), whose axes needn't be the conventional cell's. Hops that overlap in projection may lie at different depths.

A vacancy's strain and charge reach its images, so the limiting hops were found again in 3×2×2 cells (480 sites, 16.1 Å wide). The largest of the changes in a hop's forward barrier, its backward barrier and its saddle's height above the band's lowest point is taken as the error, or 0.01 eV if it's less.

| Hop | The band's energies in the larger box (eV) | Forward and back there (eV) | In the first box (eV) |
| --- | --- | --- | --- |
| 3 | 0.000, 0.070, 0.492, 1.165, 1.555, 1.165, 0.468, 0.078, 0.016 | 1.555, 1.539 | 1.551, 1.534 |
| 5 | 0.000, 0.104, 0.524, 1.175, 1.524, 1.161, 0.532, 0.126, 0.023 | 1.524, 1.500 | 1.579, 1.554 |
| 22 | 0.000, 0.077, 0.459, 1.153, 1.544, 1.141, 0.485, 0.117, 0.033 | 1.544, 1.511 | 1.622, 1.582 |

A K vacancy crosses the crystal along [0 0 1] over 1.62 ± 0.01 eV, within the (0 1 0) planes over 1.62 ± 0.08 eV and in all three directions over 1.65 ± 0.06 eV. The error is the change in the limiting hop's own barrier in a larger box,
  though a way in more directions may need an earlier row's hop too, and share its error. It leaves out any change in that hop's height above the lowest vacancy, and the potential's own error.

With no vacancies put in, no diffusion of K through the framework was resolved in 40 ps at up to 1150 K.

### Hops of an F vacancy

Taking out one F ion leaves a cell of charge +1, by the nominal charges, and that was given to the potential. The box was 2×2×1 cells, with 160 sites and a width of 11.6 Å. All energies are differences at one charge. In P1 the cell's 24 F sites are of 24 kinds, with 618 distinct hops of up to 6.5 Å. The shortest, and any others needed to join the sites, were calculated, 48 in all. A longer hop, or a way through another element's sites, can be easier, so the barriers below are upper bounds in that respect.

For each hop both ends were relaxed, and a band of seven images between them was relaxed with its highest image climbing to the saddle, until no nudged force was over 0.03 eV/Å. Each band follows, with the moving ion's fractional coordinates. Energies are measured from the lowest point of all the bands, which is the vacancy's lowest form and can lie between two sites. A band can settle on a ridge or fail to converge, so those that failed, and those within 0.25 eV of the highest crossing, were tried twice more from other starts. The lowest is kept.

In hops 1, 2, 3 and 4 the ends merged: once they were relaxed, no atom differed by 0.5 Å between them. There is then no real hop, since the two sites share one split vacancy, and such a pair counts as joined.

Hop 5 takes the ion from the site of atom 17 in cell [0 −1 0] to that of atom 16. At the highest image its neighbours are Cu at 1.90, Mn at 2.34, K at 2.47, F at 2.50, K at 2.58, F at 2.65 Å. The tries that converged had saddles at 1.429, 1.433 and 1.437 eV.

| Path (Å) | x | y | z | Energy (eV) |
| --- | --- | --- | --- | --- |
| 0.00 | 0.249 | -0.005 | 0.885 | 0.003 |
| 0.71 | 0.244 | 0.039 | 0.882 | 0.111 |
| 1.43 | 0.227 | 0.100 | 0.871 | 0.581 |
| 2.17 | 0.178 | 0.159 | 0.847 | 1.196 |
| 2.92 | 0.133 | 0.207 | 0.823 | 1.429 |
| 3.57 | 0.102 | 0.223 | 0.808 | 1.356 |
| 4.23 | 0.072 | 0.229 | 0.796 | 1.290 |
| 4.89 | 0.035 | 0.232 | 0.783 | 1.165 |
| 5.55 | -0.011 | 0.235 | 0.764 | 1.087 |

Hop 6 takes the ion from the site of atom 23 in cell [0 −1 0] to that of atom 6. At the highest image its neighbours are Cu at 2.07, Pt at 2.43, K at 2.47, K at 2.47, F at 2.51, F at 2.88 Å. The tries that converged had saddles at 1.607, 1.606 and 1.606 eV.

| Path (Å) | x | y | z | Energy (eV) |
| --- | --- | --- | --- | --- |
| 0.00 | 0.640 | -0.007 | 0.318 | 1.157 |
| 0.70 | 0.647 | -0.005 | 0.302 | 1.225 |
| 1.37 | 0.656 | -0.003 | 0.267 | 1.606 |
| 2.56 | 0.675 | -0.002 | 0.183 | 0.375 |
| 3.74 | 0.723 | 0.002 | 0.137 | 0.089 |
| 4.93 | 0.750 | 0.002 | 0.124 | 0.551 |
| 6.11 | 0.755 | 0.002 | 0.118 | 0.701 |
| 7.29 | 0.745 | 0.003 | 0.123 | 0.584 |
| 8.47 | 0.746 | 0.008 | 0.122 | 0.411 |

Hop 9 takes the ion from the site of atom 17 in cell [0 0 0] to that of atom 11. At the highest image its neighbours are Cu at 1.88, Mn at 2.46, K at 2.48, F at 2.51, K at 2.53, F at 2.64 Å. The tries that converged had saddles at 1.487, 1.476 and 1.484 eV.

| Path (Å) | x | y | z | Energy (eV) |
| --- | --- | --- | --- | --- |
| 0.00 | 0.248 | 0.997 | 0.887 | 0.008 |
| 0.72 | 0.245 | 0.953 | 0.880 | 0.127 |
| 1.44 | 0.228 | 0.896 | 0.869 | 0.625 |
| 2.16 | 0.183 | 0.841 | 0.845 | 1.225 |
| 2.88 | 0.142 | 0.798 | 0.822 | 1.476 |
| 3.55 | 0.109 | 0.776 | 0.804 | 1.396 |
| 4.22 | 0.079 | 0.769 | 0.791 | 1.307 |
| 4.89 | 0.043 | 0.766 | 0.775 | 1.148 |
| 5.56 | 0.003 | 0.764 | 0.755 | 1.089 |

Hop 10 takes the ion from the site of atom 7 in cell [0 0 0] to that of atom 4. At the highest image its neighbours are Zn at 1.89, K at 2.55, K at 2.56, Cu at 2.68, F at 2.79, F at 2.83 Å. The tries that converged had saddles at 0.860, 0.862 and 0.860 eV.

| Path (Å) | x | y | z | Energy (eV) |
| --- | --- | --- | --- | --- |
| 0.00 | 0.736 | 0.472 | 0.134 | 0.100 |
| 0.43 | 0.741 | 0.456 | 0.139 | 0.146 |
| 0.87 | 0.754 | 0.438 | 0.147 | 0.343 |
| 1.31 | 0.769 | 0.420 | 0.155 | 0.616 |
| 1.75 | 0.786 | 0.398 | 0.164 | 0.767 |
| 2.19 | 0.812 | 0.366 | 0.178 | 0.842 |
| 2.62 | 0.841 | 0.332 | 0.192 | 0.860 |
| 3.13 | 0.870 | 0.305 | 0.206 | 0.845 |
| 3.63 | 0.893 | 0.289 | 0.217 | 0.840 |

Hop 11 takes the ion from the site of atom 21 in cell [0 −1 −1] to that of atom 6. At the highest image its neighbours are Co at 1.89, K at 2.49, K at 2.50, F at 2.74, F at 2.78, F at 2.96 Å. The tries that converged had saddles at 1.358, 1.359 and 1.358 eV.

| Path (Å) | x | y | z | Energy (eV) |
| --- | --- | --- | --- | --- |
| 0.00 | 0.770 | -0.006 | -0.087 | 1.159 |
| 0.37 | 0.785 | -0.004 | -0.072 | 1.169 |
| 0.74 | 0.799 | -0.001 | -0.049 | 1.225 |
| 1.12 | 0.805 | 0.000 | -0.020 | 1.314 |
| 1.50 | 0.804 | 0.000 | 0.010 | 1.358 |
| 2.09 | 0.797 | 0.000 | 0.055 | 1.262 |
| 2.68 | 0.795 | 0.001 | 0.088 | 0.997 |
| 3.28 | 0.784 | 0.003 | 0.098 | 0.917 |
| 3.86 | 0.775 | 0.004 | 0.103 | 0.913 |

Hop 12 takes the ion from the site of atom 17 in cell [0 −1 −1] to that of atom 9. At the highest image its neighbours are Co at 1.89, K at 2.50, K at 2.51, F at 2.74, F at 2.79, F at 2.97 Å. The tries that converged had saddles at 1.323, 1.316 and 1.318 eV.

| Path (Å) | x | y | z | Energy (eV) |
| --- | --- | --- | --- | --- |
| 0.00 | 0.221 | -0.007 | -0.098 | 0.946 |
| 0.54 | 0.214 | -0.004 | -0.095 | 0.947 |
| 1.09 | 0.202 | -0.002 | -0.083 | 1.026 |
| 1.64 | 0.198 | -0.001 | -0.051 | 1.236 |
| 2.18 | 0.192 | -0.001 | -0.011 | 1.316 |
| 2.56 | 0.190 | 0.000 | 0.020 | 1.271 |
| 2.95 | 0.194 | 0.000 | 0.050 | 1.169 |
| 3.35 | 0.208 | 0.003 | 0.075 | 1.098 |
| 3.77 | 0.225 | 0.005 | 0.093 | 1.085 |

Hop 13 takes the ion from the site of atom 14 in cell [−1 0 0] to that of atom 1. At the highest image its neighbours are Zn at 1.86, K at 2.50, K at 2.51, Cu at 2.65, F at 2.77, F at 2.91 Å. The tries that converged had saddles at 1.117, 1.118 and 1.116 eV.

| Path (Å) | x | y | z | Energy (eV) |
| --- | --- | --- | --- | --- |
| 0.00 | 0.040 | 0.714 | 0.206 | 1.092 |
| 0.61 | 0.085 | 0.678 | 0.186 | 1.116 |
| 1.16 | 0.130 | 0.634 | 0.166 | 1.075 |
| 1.70 | 0.171 | 0.586 | 0.149 | 0.905 |
| 2.25 | 0.204 | 0.543 | 0.137 | 0.725 |
| 2.80 | 0.219 | 0.523 | 0.134 | 0.636 |
| 3.36 | 0.225 | 0.518 | 0.132 | 0.469 |
| 3.92 | 0.231 | 0.509 | 0.130 | 0.174 |
| 4.50 | 0.238 | 0.497 | 0.127 | 0.092 |

Hop 14 takes the ion from the site of atom 20 in cell [0 0 0] to that of atom 14. At the highest image its neighbours are Zn at 1.86, Cu at 2.63, K at 2.65, K at 2.65, F at 2.79, F at 2.80 Å. The tries that converged had saddles at 1.303, 1.303 and 1.303 eV.

| Path (Å) | x | y | z | Energy (eV) |
| --- | --- | --- | --- | --- |
| 0.00 | 0.755 | 0.524 | 0.379 | 0.094 |
| 0.56 | 0.757 | 0.531 | 0.379 | 0.196 |
| 1.13 | 0.759 | 0.537 | 0.376 | 0.503 |
| 1.70 | 0.760 | 0.544 | 0.374 | 0.644 |
| 2.29 | 0.764 | 0.562 | 0.369 | 0.729 |
| 2.89 | 0.783 | 0.599 | 0.356 | 0.945 |
| 3.49 | 0.825 | 0.646 | 0.331 | 1.231 |
| 4.08 | 0.872 | 0.688 | 0.304 | 1.303 |
| 4.63 | 0.916 | 0.715 | 0.277 | 1.299 |

Hop 15 takes the ion from the site of atom 14 in cell [0 0 0] to that of atom 7. At the highest image its neighbours are Zn at 1.89, K at 2.53, K at 2.56, Cu at 2.69, F at 2.78, F at 2.79 Å. The tries that converged had saddles at 0.871, 0.870 and 0.873 eV.

| Path (Å) | x | y | z | Energy (eV) |
| --- | --- | --- | --- | --- |
| 0.00 | 0.904 | 0.714 | 0.209 | 0.843 |
| 0.54 | 0.875 | 0.696 | 0.198 | 0.849 |
| 1.08 | 0.843 | 0.666 | 0.185 | 0.870 |
| 1.52 | 0.813 | 0.630 | 0.171 | 0.845 |
| 1.98 | 0.786 | 0.595 | 0.158 | 0.749 |
| 2.43 | 0.768 | 0.572 | 0.149 | 0.574 |
| 2.89 | 0.754 | 0.553 | 0.142 | 0.298 |
| 3.35 | 0.744 | 0.534 | 0.136 | 0.130 |
| 3.81 | 0.742 | 0.518 | 0.132 | 0.093 |

Hop 16 takes the ion from the site of atom 17 in cell [0 −1 0] to that of atom 8. At the highest image its neighbours are Cu at 2.08, Pt at 2.42, K at 2.45, K at 2.45, F at 2.50, F at 2.87 Å. The tries that converged had saddles at 1.538, 1.537 and 1.538 eV.

| Path (Å) | x | y | z | Energy (eV) |
| --- | --- | --- | --- | --- |
| 0.00 | 0.250 | -0.010 | 0.882 | 0.242 |
| 1.26 | 0.257 | -0.002 | 0.878 | 0.407 |
| 2.53 | 0.230 | -0.004 | 0.892 | 0.515 |
| 3.78 | 0.236 | -0.004 | 0.884 | 0.441 |
| 5.03 | 0.273 | -0.003 | 0.868 | 0.002 |
| 6.29 | 0.320 | 0.001 | 0.824 | 0.257 |
| 7.55 | 0.344 | 0.002 | 0.734 | 1.537 |
| 8.28 | 0.355 | 0.004 | 0.697 | 1.133 |
| 9.03 | 0.365 | 0.007 | 0.680 | 1.086 |

Hop 17 takes the ion from the site of atom 14 in cell [0 −1 0] to that of atom 6. At the highest image its neighbours are Cu at 1.83, K at 2.44, K at 2.57, F at 2.61, F at 2.79, F at 2.81 Å. The tries that converged had saddles at 1.585, 1.585 and 1.585 eV.

| Path (Å) | x | y | z | Energy (eV) |
| --- | --- | --- | --- | --- |
| 0.00 | 1.008 | -0.239 | 0.239 | 1.161 |
| 0.75 | 0.957 | -0.234 | 0.218 | 1.270 |
| 1.50 | 0.907 | -0.217 | 0.197 | 1.459 |
| 2.24 | 0.853 | -0.173 | 0.170 | 1.585 |
| 2.89 | 0.801 | -0.125 | 0.144 | 1.423 |
| 3.54 | 0.763 | -0.070 | 0.123 | 0.928 |
| 4.18 | 0.756 | -0.042 | 0.119 | 0.572 |
| 4.83 | 0.754 | -0.020 | 0.118 | 0.203 |
| 5.47 | 0.750 | 0.004 | 0.116 | 0.095 |

Hop 18 takes the ion from the site of atom 20 in cell [0 0 0] to that of atom 10. At the highest image its neighbours are Co at 1.88, K at 2.57, Pt at 2.57, K at 2.59, F at 2.80, F at 2.84 Å.

| Path (Å) | x | y | z | Energy (eV) |
| --- | --- | --- | --- | --- |
| 0.00 | 0.741 | 0.489 | 0.379 | 0.529 |
| 0.53 | 0.738 | 0.464 | 0.380 | 0.562 |
| 1.06 | 0.726 | 0.430 | 0.386 | 0.707 |
| 1.58 | 0.696 | 0.387 | 0.400 | 1.063 |
| 2.11 | 0.659 | 0.346 | 0.420 | 1.533 |
| 2.65 | 0.631 | 0.316 | 0.434 | 2.030 |
| 3.27 | 0.598 | 0.280 | 0.452 | 1.724 |
| 3.88 | 0.572 | 0.261 | 0.467 | 1.358 |
| 4.49 | 0.555 | 0.253 | 0.479 | 1.298 |

Hop 19 takes the ion from the site of atom 13 in cell [0 0 0] to that of atom 5. At the highest image its neighbours are Co at 1.89, K at 2.57, K at 2.61, Pt at 2.63, F at 2.78, F at 2.85 Å.

| Path (Å) | x | y | z | Energy (eV) |
| --- | --- | --- | --- | --- |
| 0.00 | 0.465 | 0.746 | 0.525 | 1.484 |
| 0.47 | 0.444 | 0.741 | 0.531 | 1.516 |
| 0.93 | 0.422 | 0.731 | 0.540 | 1.654 |
| 1.37 | 0.393 | 0.709 | 0.554 | 2.032 |
| 1.81 | 0.365 | 0.679 | 0.568 | 2.177 |
| 2.43 | 0.334 | 0.646 | 0.584 | 1.604 |
| 3.04 | 0.292 | 0.597 | 0.605 | 0.928 |
| 3.64 | 0.270 | 0.549 | 0.615 | 0.611 |
| 4.23 | 0.265 | 0.518 | 0.619 | 0.562 |

Hop 20 takes the ion from the site of atom 12 in cell [0 −1 0] to that of atom 9. At the highest image its neighbours are Co at 1.87, K at 2.46, K at 2.55, F at 2.68, F at 2.86, F at 2.92 Å. The tries that converged had saddles at 1.331, 1.330 and 1.330 eV.

| Path (Å) | x | y | z | Energy (eV) |
| --- | --- | --- | --- | --- |
| 0.00 | 0.471 | -0.241 | 0.022 | 0.946 |
| 0.41 | 0.448 | -0.233 | 0.033 | 0.972 |
| 0.82 | 0.411 | -0.211 | 0.049 | 1.104 |
| 1.24 | 0.374 | -0.180 | 0.067 | 1.269 |
| 1.66 | 0.339 | -0.144 | 0.084 | 1.330 |
| 2.00 | 0.313 | -0.114 | 0.096 | 1.291 |
| 2.34 | 0.291 | -0.081 | 0.107 | 1.215 |
| 2.68 | 0.279 | -0.050 | 0.115 | 1.155 |
| 3.04 | 0.273 | -0.024 | 0.120 | 1.137 |

Hop 21 takes the ion from the site of atom 22 in cell [0 0 0] to that of atom 18. At the highest image its neighbours are Zn at 1.89, K at 2.52, K at 2.52, F at 2.73, F at 2.74, Mn at 3.02 Å. The tries that converged had saddles at 1.506, 1.508 and 1.505 eV.

| Path (Å) | x | y | z | Energy (eV) |
| --- | --- | --- | --- | --- |
| 0.00 | 0.310 | 0.508 | 0.867 | 1.269 |
| 0.40 | 0.331 | 0.507 | 0.861 | 1.271 |
| 0.81 | 0.366 | 0.507 | 0.854 | 1.318 |
| 1.23 | 0.420 | 0.507 | 0.850 | 1.436 |
| 1.66 | 0.486 | 0.508 | 0.849 | 1.505 |
| 2.13 | 0.561 | 0.508 | 0.850 | 1.428 |
| 2.60 | 0.634 | 0.508 | 0.853 | 1.197 |
| 3.09 | 0.695 | 0.508 | 0.862 | 1.009 |
| 3.58 | 0.730 | 0.507 | 0.873 | 0.964 |

Hop 22 takes the ion from the site of atom 12 in cell [0 0 0] to that of atom 7. At the highest image its neighbours are Zn at 1.86, K at 2.52, K at 2.54, F at 2.75, F at 2.77, F at 2.86 Å. The tries that converged had saddles at 1.280, 1.279 and 1.278 eV.

| Path (Å) | x | y | z | Energy (eV) |
| --- | --- | --- | --- | --- |
| 0.00 | 0.513 | 0.738 | 0.019 | 0.842 |
| 0.44 | 0.527 | 0.734 | 0.026 | 0.853 |
| 0.87 | 0.549 | 0.726 | 0.036 | 0.908 |
| 1.29 | 0.581 | 0.704 | 0.052 | 1.053 |
| 1.71 | 0.614 | 0.672 | 0.068 | 1.216 |
| 2.12 | 0.646 | 0.636 | 0.085 | 1.278 |
| 2.64 | 0.682 | 0.591 | 0.102 | 1.230 |
| 3.16 | 0.708 | 0.550 | 0.115 | 1.150 |
| 3.70 | 0.718 | 0.523 | 0.120 | 1.136 |

Hop 23 takes the ion from the site of atom 15 in cell [0 0 −1] to that of atom 9. At the highest image its neighbours are Co at 1.87, K at 2.48, K at 2.51, F at 2.74, F at 2.80, F at 2.90 Å. The tries that converged had saddles at 1.336, 1.338 and 1.337 eV.

| Path (Å) | x | y | z | Energy (eV) |
| --- | --- | --- | --- | --- |
| 0.00 | 0.475 | 0.240 | 0.010 | 0.946 |
| 0.41 | 0.451 | 0.233 | 0.023 | 0.966 |
| 0.84 | 0.414 | 0.215 | 0.042 | 1.090 |
| 1.28 | 0.375 | 0.184 | 0.062 | 1.266 |
| 1.73 | 0.336 | 0.148 | 0.082 | 1.336 |
| 2.03 | 0.313 | 0.122 | 0.093 | 1.307 |
| 2.35 | 0.291 | 0.094 | 0.104 | 1.239 |
| 2.67 | 0.275 | 0.065 | 0.113 | 1.180 |
| 3.02 | 0.267 | 0.042 | 0.119 | 1.164 |

Hop 24 takes the ion from the site of atom 21 in cell [0 0 −1] to that of atom 12. At the highest image its neighbours are Co at 1.87, K at 2.48, K at 2.51, F at 2.73, F at 2.80, F at 2.91 Å. The tries that converged had saddles at 1.283, 1.284 and 1.284 eV.

| Path (Å) | x | y | z | Energy (eV) |
| --- | --- | --- | --- | --- |
| 0.00 | 0.728 | 0.953 | -0.116 | 1.133 |
| 0.43 | 0.717 | 0.921 | -0.108 | 1.160 |
| 0.85 | 0.692 | 0.883 | -0.094 | 1.240 |
| 1.27 | 0.660 | 0.846 | -0.078 | 1.283 |
| 1.61 | 0.632 | 0.820 | -0.063 | 1.242 |
| 1.95 | 0.602 | 0.795 | -0.047 | 1.135 |
| 2.30 | 0.572 | 0.775 | -0.031 | 1.001 |
| 2.66 | 0.543 | 0.763 | -0.014 | 0.925 |
| 3.04 | 0.524 | 0.759 | -0.004 | 0.913 |

Hop 25 takes the ion from the site of atom 21 in cell [0 −1 0] to that of atom 15. At the highest image its neighbours are Co at 1.88, K at 2.47, K at 2.55, F at 2.68, F at 2.86, F at 2.93 Å. The tries that converged had saddles at 1.299, 1.300 and 1.302 eV.

| Path (Å) | x | y | z | Energy (eV) |
| --- | --- | --- | --- | --- |
| 0.00 | 0.720 | 0.026 | 0.882 | 1.165 |
| 0.46 | 0.714 | 0.061 | 0.890 | 1.185 |
| 0.91 | 0.691 | 0.104 | 0.902 | 1.258 |
| 1.36 | 0.659 | 0.145 | 0.918 | 1.299 |
| 1.70 | 0.630 | 0.174 | 0.933 | 1.251 |
| 2.04 | 0.600 | 0.200 | 0.947 | 1.135 |
| 2.40 | 0.569 | 0.223 | 0.963 | 0.995 |
| 2.76 | 0.540 | 0.236 | 0.977 | 0.923 |
| 3.14 | 0.525 | 0.240 | 0.984 | 0.911 |

Hop 26 takes the ion from the site of atom 22 in cell [0 0 0] to that of atom 15. At the highest image its neighbours are Zn at 1.87, K at 2.54, K at 2.55, F at 2.76, F at 2.76, F at 2.87 Å. The tries that converged had saddles at 1.382, 1.380 and 1.379 eV.

| Path (Å) | x | y | z | Energy (eV) |
| --- | --- | --- | --- | --- |
| 0.00 | 0.279 | 0.476 | 0.883 | 1.166 |
| 0.47 | 0.281 | 0.462 | 0.884 | 1.156 |
| 0.94 | 0.292 | 0.440 | 0.888 | 1.173 |
| 1.43 | 0.319 | 0.399 | 0.902 | 1.295 |
| 1.92 | 0.356 | 0.357 | 0.920 | 1.379 |
| 2.44 | 0.397 | 0.315 | 0.941 | 1.290 |
| 2.96 | 0.439 | 0.280 | 0.963 | 1.083 |
| 3.50 | 0.468 | 0.265 | 0.979 | 0.989 |
| 4.03 | 0.484 | 0.260 | 0.987 | 0.964 |

Hop 27 takes the ion from the site of atom 22 in cell [0 0 −1] to that of atom 12. At the highest image its neighbours are Zn at 1.87, K at 2.51, K at 2.55, F at 2.72, F at 2.78, F at 2.88 Å. The tries that converged had saddles at 1.408, 1.408 and 1.407 eV.

| Path (Å) | x | y | z | Energy (eV) |
| --- | --- | --- | --- | --- |
| 0.00 | 0.275 | 0.540 | -0.116 | 1.133 |
| 0.38 | 0.282 | 0.554 | -0.113 | 1.143 |
| 0.77 | 0.297 | 0.579 | -0.105 | 1.214 |
| 1.15 | 0.321 | 0.611 | -0.092 | 1.343 |
| 1.55 | 0.349 | 0.644 | -0.076 | 1.407 |
| 2.06 | 0.388 | 0.683 | -0.055 | 1.328 |
| 2.58 | 0.427 | 0.716 | -0.032 | 1.118 |
| 3.10 | 0.457 | 0.732 | -0.013 | 0.997 |
| 3.63 | 0.475 | 0.739 | -0.003 | 0.962 |

Hop 28 takes the ion from the site of atom 6 in cell [0 0 0] to that of atom 4. At the highest image its neighbours are Cu at 1.83, K at 2.46, K at 2.52, F at 2.68, F at 2.76, F at 2.76 Å. The tries that converged had saddles at 1.619, 1.617 and 1.618 eV.

| Path (Å) | x | y | z | Energy (eV) |
| --- | --- | --- | --- | --- |
| 0.00 | 0.750 | 0.001 | 0.116 | 0.097 |
| 0.79 | 0.749 | 0.036 | 0.122 | 0.299 |
| 1.59 | 0.754 | 0.067 | 0.126 | 0.829 |
| 2.38 | 0.784 | 0.120 | 0.143 | 1.414 |
| 3.15 | 0.847 | 0.176 | 0.177 | 1.617 |
| 3.74 | 0.889 | 0.210 | 0.199 | 1.514 |
| 4.31 | 0.928 | 0.230 | 0.218 | 1.341 |
| 4.88 | 0.963 | 0.236 | 0.233 | 1.212 |
| 5.45 | 1.001 | 0.238 | 0.248 | 1.161 |

Hop 29 takes the ion from the site of atom 18 in cell [0 0 −1] to that of atom 12. At the highest image its neighbours are Zn at 1.88, K at 2.52, K at 2.53, F at 2.72, F at 2.75, F at 2.90 Å. The tries that converged had saddles at 1.604, 1.600 and 1.601 eV.

| Path (Å) | x | y | z | Energy (eV) |
| --- | --- | --- | --- | --- |
| 0.00 | 0.749 | 0.523 | -0.118 | 1.133 |
| 0.46 | 0.742 | 0.547 | -0.112 | 1.168 |
| 0.92 | 0.724 | 0.579 | -0.102 | 1.304 |
| 1.39 | 0.691 | 0.618 | -0.084 | 1.516 |
| 1.87 | 0.652 | 0.658 | -0.065 | 1.600 |
| 2.26 | 0.617 | 0.689 | -0.048 | 1.528 |
| 2.66 | 0.582 | 0.716 | -0.031 | 1.377 |
| 3.05 | 0.552 | 0.730 | -0.015 | 1.292 |
| 3.46 | 0.526 | 0.738 | -0.004 | 1.268 |

Hop 30 takes the ion from the site of atom 22 in cell [0 0 0] to that of atom 16. At the highest image its neighbours are Mn at 2.02, Cu at 2.14, K at 2.59, K at 2.68, F at 2.76, F at 2.76 Å. The tries that converged had saddles at 0.963, 0.965 and 0.963 eV.

| Path (Å) | x | y | z | Energy (eV) |
| --- | --- | --- | --- | --- |
| 0.00 | 0.260 | 0.482 | 0.874 | 0.003 |
| 0.48 | 0.260 | 0.468 | 0.871 | 0.026 |
| 0.97 | 0.253 | 0.442 | 0.867 | 0.133 |
| 1.46 | 0.235 | 0.408 | 0.856 | 0.422 |
| 1.96 | 0.211 | 0.374 | 0.843 | 0.732 |
| 2.46 | 0.184 | 0.339 | 0.830 | 0.903 |
| 2.95 | 0.154 | 0.308 | 0.816 | 0.949 |
| 3.44 | 0.128 | 0.290 | 0.806 | 0.956 |
| 3.92 | 0.105 | 0.275 | 0.797 | 0.963 |

Hop 31 takes the ion from the site of atom 22 in cell [0 0 0] to that of atom 11. At the highest image its neighbours are Mn at 2.03, Cu at 2.12, K at 2.66, K at 2.67, F at 2.76, F at 2.76 Å. The tries that converged had saddles at 0.964, 0.963 and 0.965 eV.

| Path (Å) | x | y | z | Energy (eV) |
| --- | --- | --- | --- | --- |
| 0.00 | 0.264 | 0.526 | 0.872 | 0.007 |
| 0.47 | 0.262 | 0.547 | 0.867 | 0.049 |
| 0.94 | 0.250 | 0.575 | 0.860 | 0.234 |
| 1.41 | 0.229 | 0.606 | 0.847 | 0.567 |
| 1.89 | 0.206 | 0.635 | 0.835 | 0.824 |
| 2.37 | 0.178 | 0.666 | 0.822 | 0.936 |
| 2.86 | 0.148 | 0.696 | 0.807 | 0.960 |
| 3.36 | 0.124 | 0.715 | 0.796 | 0.962 |
| 3.85 | 0.102 | 0.728 | 0.785 | 0.963 |

Hop 32 takes the ion from the site of atom 15 in cell [0 0 −1] to that of atom 1. At the highest image its neighbours are Zn at 1.87, K at 2.51, K at 2.52, F at 2.75, F at 2.76, F at 2.97 Å. The tries that converged had saddles at 1.489, 1.489 and 1.489 eV.

| Path (Å) | x | y | z | Energy (eV) |
| --- | --- | --- | --- | --- |
| 0.00 | 0.470 | 0.261 | 0.009 | 1.092 |
| 0.45 | 0.446 | 0.268 | 0.019 | 1.120 |
| 0.91 | 0.413 | 0.285 | 0.035 | 1.225 |
| 1.38 | 0.370 | 0.318 | 0.055 | 1.418 |
| 1.86 | 0.329 | 0.357 | 0.074 | 1.489 |
| 2.29 | 0.295 | 0.393 | 0.091 | 1.420 |
| 2.72 | 0.267 | 0.427 | 0.106 | 1.287 |
| 3.16 | 0.250 | 0.453 | 0.116 | 1.191 |
| 3.61 | 0.243 | 0.473 | 0.121 | 1.164 |

Hop 33 takes the ion from the site of atom 17 in cell [0 0 −1] to that of atom 12. At the highest image its neighbours are Co at 1.89, K at 2.49, K at 2.50, F at 2.69, F at 2.76, F at 2.89 Å.

| Path (Å) | x | y | z | Energy (eV) |
| --- | --- | --- | --- | --- |
| 0.00 | 0.244 | 0.974 | -0.112 | 1.137 |
| 0.48 | 0.248 | 0.959 | -0.111 | 1.158 |
| 0.98 | 0.262 | 0.933 | -0.110 | 1.308 |
| 1.49 | 0.291 | 0.897 | -0.098 | 1.607 |
| 2.02 | 0.328 | 0.855 | -0.080 | 1.736 |
| 2.51 | 0.369 | 0.814 | -0.059 | 1.637 |
| 3.02 | 0.412 | 0.779 | -0.037 | 1.336 |
| 3.54 | 0.455 | 0.760 | -0.014 | 1.128 |
| 4.06 | 0.486 | 0.754 | 0.000 | 1.086 |

Hop 35 takes the ion from the site of atom 15 in cell [0 0 −1] to that of atom 7. At the highest image its neighbours are Zn at 1.86, K at 2.50, K at 2.53, F at 2.74, F at 2.78, F at 2.86 Å. The tries that converged had saddles at 1.328, 1.331 and 1.328 eV.

| Path (Å) | x | y | z | Energy (eV) |
| --- | --- | --- | --- | --- |
| 0.00 | 0.513 | 0.260 | 0.006 | 0.842 |
| 0.46 | 0.531 | 0.265 | 0.015 | 0.862 |
| 0.91 | 0.556 | 0.275 | 0.028 | 0.938 |
| 1.36 | 0.589 | 0.297 | 0.047 | 1.109 |
| 1.78 | 0.623 | 0.328 | 0.065 | 1.273 |
| 2.20 | 0.654 | 0.363 | 0.082 | 1.328 |
| 2.68 | 0.686 | 0.403 | 0.100 | 1.275 |
| 3.16 | 0.711 | 0.440 | 0.114 | 1.186 |
| 3.63 | 0.722 | 0.465 | 0.120 | 1.165 |

Hop 37 takes the ion from the site of atom 5 in cell [0 0 0] to that of atom 3. At the highest image its neighbours are Co at 1.89, K at 2.56, K at 2.60, F at 2.75, F at 2.81, F at 3.09 Å.

| Path (Å) | x | y | z | Energy (eV) |
| --- | --- | --- | --- | --- |
| 0.00 | 0.291 | 0.481 | 0.623 | 1.444 |
| 0.42 | 0.328 | 0.486 | 0.636 | 1.460 |
| 0.86 | 0.367 | 0.490 | 0.643 | 1.519 |
| 1.31 | 0.434 | 0.492 | 0.646 | 1.673 |
| 1.78 | 0.510 | 0.494 | 0.644 | 1.753 |
| 2.20 | 0.577 | 0.494 | 0.640 | 1.708 |
| 2.63 | 0.641 | 0.495 | 0.635 | 1.605 |
| 3.06 | 0.692 | 0.495 | 0.632 | 1.513 |
| 3.49 | 0.721 | 0.498 | 0.629 | 1.486 |

Hop 38 takes the ion from the site of atom 10 in cell [0 0 0] to that of atom 5. At the highest image its neighbours are Co at 1.90, K at 2.59, Pt at 2.60, K at 2.61, F at 2.79, F at 2.83 Å.

| Path (Å) | x | y | z | Energy (eV) |
| --- | --- | --- | --- | --- |
| 0.00 | 0.499 | 0.252 | 0.507 | 1.488 |
| 0.65 | 0.456 | 0.260 | 0.527 | 1.515 |
| 1.29 | 0.413 | 0.278 | 0.546 | 1.789 |
| 1.93 | 0.371 | 0.319 | 0.566 | 2.175 |
| 2.47 | 0.345 | 0.344 | 0.579 | 1.802 |
| 3.01 | 0.306 | 0.383 | 0.598 | 1.116 |
| 3.54 | 0.275 | 0.425 | 0.612 | 0.682 |
| 4.06 | 0.262 | 0.451 | 0.617 | 0.555 |
| 4.56 | 0.258 | 0.463 | 0.618 | 0.526 |

Hop 39 takes the ion from the site of atom 15 in cell [0 0 −1] to that of atom 6. At the highest image its neighbours are Co at 1.89, K at 2.49, K at 2.50, F at 2.71, F at 2.78, F at 2.91 Å.

| Path (Å) | x | y | z | Energy (eV) |
| --- | --- | --- | --- | --- |
| 0.00 | 0.506 | 0.246 | 0.005 | 1.161 |
| 0.54 | 0.532 | 0.240 | 0.016 | 1.190 |
| 1.07 | 0.574 | 0.224 | 0.037 | 1.366 |
| 1.60 | 0.620 | 0.188 | 0.060 | 1.694 |
| 2.13 | 0.663 | 0.145 | 0.082 | 1.828 |
| 2.66 | 0.701 | 0.101 | 0.100 | 1.708 |
| 3.18 | 0.734 | 0.066 | 0.112 | 1.376 |
| 3.70 | 0.750 | 0.036 | 0.113 | 1.191 |
| 4.22 | 0.755 | 0.020 | 0.114 | 1.163 |

Hop 41 takes the ion from the site of atom 20 in cell [0 0 0] to that of atom 4. At the highest image its neighbours are Zn at 1.86, K at 2.62, K at 2.65, Cu at 2.67, F at 2.77, F at 2.88 Å. The tries that converged had saddles at 1.328, 1.327 and 1.329 eV.

| Path (Å) | x | y | z | Energy (eV) |
| --- | --- | --- | --- | --- |
| 0.00 | 0.754 | 0.509 | 0.380 | 0.098 |
| 0.69 | 0.756 | 0.490 | 0.380 | 0.122 |
| 1.36 | 0.758 | 0.476 | 0.378 | 0.376 |
| 2.03 | 0.760 | 0.468 | 0.375 | 0.653 |
| 2.68 | 0.763 | 0.450 | 0.371 | 0.751 |
| 3.33 | 0.777 | 0.414 | 0.361 | 0.923 |
| 3.96 | 0.819 | 0.361 | 0.338 | 1.241 |
| 4.59 | 0.869 | 0.313 | 0.311 | 1.327 |
| 5.54 | 0.929 | 0.273 | 0.279 | 1.299 |

Hop 42 takes the ion from the site of atom 4 in cell [−1 0 0] to that of atom 1. At the highest image its neighbours are Zn at 1.85, K at 2.49, K at 2.51, F at 2.73, Cu at 2.83, F at 2.87 Å. The tries that converged had saddles at 1.153, 1.153 and 1.154 eV.

| Path (Å) | x | y | z | Energy (eV) |
| --- | --- | --- | --- | --- |
| 0.00 | 0.014 | 0.274 | 0.229 | 1.093 |
| 0.62 | 0.048 | 0.295 | 0.208 | 1.106 |
| 1.24 | 0.101 | 0.334 | 0.184 | 1.153 |
| 1.85 | 0.153 | 0.383 | 0.161 | 1.064 |
| 2.45 | 0.195 | 0.431 | 0.143 | 0.857 |
| 3.04 | 0.218 | 0.462 | 0.135 | 0.710 |
| 3.62 | 0.224 | 0.469 | 0.133 | 0.547 |
| 4.20 | 0.230 | 0.475 | 0.131 | 0.213 |
| 4.78 | 0.234 | 0.487 | 0.127 | 0.098 |

Hop 44 takes the ion from the site of atom 24 in cell [0 0 0] to that of atom 5. At the highest image its neighbours are Co at 1.88, K at 2.55, K at 2.56, F at 2.77, F at 2.79, F at 3.08 Å.

| Path (Å) | x | y | z | Energy (eV) |
| --- | --- | --- | --- | --- |
| 0.00 | 0.254 | 0.500 | 0.395 | 1.487 |
| 0.38 | 0.244 | 0.501 | 0.413 | 1.507 |
| 0.76 | 0.231 | 0.501 | 0.437 | 1.566 |
| 1.12 | 0.219 | 0.500 | 0.464 | 1.628 |
| 1.48 | 0.211 | 0.499 | 0.492 | 1.654 |
| 1.97 | 0.206 | 0.497 | 0.531 | 1.574 |
| 2.44 | 0.211 | 0.494 | 0.567 | 1.391 |
| 2.89 | 0.223 | 0.490 | 0.588 | 1.319 |
| 3.33 | 0.239 | 0.486 | 0.600 | 1.310 |

Hop 45 takes the ion from the site of atom 20 in cell [0 0 0] to that of atom 13. At the highest image its neighbours are Co at 1.88, Pt at 2.56, K at 2.57, K at 2.58, F at 2.80, F at 2.82 Å.

| Path (Å) | x | y | z | Energy (eV) |
| --- | --- | --- | --- | --- |
| 0.00 | 0.748 | 0.529 | 0.379 | 0.565 |
| 0.49 | 0.742 | 0.548 | 0.381 | 0.599 |
| 0.98 | 0.723 | 0.580 | 0.388 | 0.769 |
| 1.47 | 0.689 | 0.619 | 0.403 | 1.134 |
| 1.96 | 0.651 | 0.656 | 0.422 | 1.602 |
| 2.46 | 0.626 | 0.682 | 0.435 | 2.068 |
| 3.15 | 0.588 | 0.722 | 0.455 | 1.685 |
| 3.84 | 0.555 | 0.739 | 0.472 | 1.343 |
| 4.54 | 0.523 | 0.746 | 0.492 | 1.298 |

Hop 46 takes the ion from the site of atom 7 in cell [0 0 0] to that of atom 1. At the highest image its neighbours are Zn at 1.87, K at 2.47, K at 2.48, F at 2.73, F at 2.73, F at 3.03 Å. The tries that converged had saddles at 1.377, 1.377 and 1.378 eV.

| Path (Å) | x | y | z | Energy (eV) |
| --- | --- | --- | --- | --- |
| 0.00 | 0.700 | 0.492 | 0.134 | 1.092 |
| 0.44 | 0.665 | 0.491 | 0.142 | 1.122 |
| 0.87 | 0.614 | 0.490 | 0.148 | 1.236 |
| 1.29 | 0.555 | 0.490 | 0.151 | 1.341 |
| 1.70 | 0.492 | 0.490 | 0.152 | 1.377 |
| 2.19 | 0.414 | 0.490 | 0.150 | 1.281 |
| 2.67 | 0.343 | 0.490 | 0.145 | 1.069 |
| 3.14 | 0.286 | 0.490 | 0.137 | 0.893 |
| 3.62 | 0.253 | 0.492 | 0.127 | 0.842 |

Hop 47 takes the ion from the site of atom 20 in cell [0 0 0] to that of atom 3. At the highest image its neighbours are Co at 1.88, K at 2.55, K at 2.56, F at 2.76, F at 2.79, F at 2.98 Å.

| Path (Å) | x | y | z | Energy (eV) |
| --- | --- | --- | --- | --- |
| 0.00 | 0.758 | 0.512 | 0.391 | 1.442 |
| 0.42 | 0.773 | 0.510 | 0.403 | 1.459 |
| 0.85 | 0.787 | 0.507 | 0.422 | 1.521 |
| 1.28 | 0.795 | 0.505 | 0.452 | 1.638 |
| 1.71 | 0.797 | 0.503 | 0.486 | 1.691 |
| 2.19 | 0.792 | 0.502 | 0.523 | 1.631 |
| 2.66 | 0.783 | 0.500 | 0.559 | 1.488 |
| 3.15 | 0.773 | 0.499 | 0.590 | 1.345 |
| 3.63 | 0.761 | 0.499 | 0.610 | 1.299 |

Hop 48 takes the ion from the site of atom 18 in cell [0 0 0] to that of atom 15. At the highest image its neighbours are Zn at 1.88, K at 2.50, K at 2.52, F at 2.75, F at 2.76, F at 2.95 Å.

| Path (Å) | x | y | z | Energy (eV) |
| --- | --- | --- | --- | --- |
| 0.00 | 0.749 | 0.492 | 0.883 | 1.164 |
| 0.50 | 0.742 | 0.466 | 0.887 | 1.203 |
| 1.00 | 0.723 | 0.430 | 0.897 | 1.340 |
| 1.50 | 0.690 | 0.387 | 0.913 | 1.562 |
| 1.99 | 0.651 | 0.345 | 0.932 | 1.648 |
| 2.42 | 0.614 | 0.310 | 0.949 | 1.561 |
| 2.84 | 0.577 | 0.281 | 0.965 | 1.387 |
| 3.25 | 0.547 | 0.265 | 0.979 | 1.294 |
| 3.68 | 0.525 | 0.259 | 0.987 | 1.270 |

A hop's forward barrier is its saddle less its start, and its backward one the saddle less its end. The last column is the furthest that any other atom ends from where it began, which is large when the hop rearranges its surroundings.

| Hop | Length (Å) | Start (eV) | Saddle (eV) | End (eV) | Forward (eV) | Back (eV) | Steps | Others move (Å) |
| --- | --- | --- | --- | --- | --- | --- | --- | --- |
| 1 | 2.67 | 0.005 | ends merged | 0.003 |  |  |  | 0.06 |
| 2 | 2.68 | 0.004 | ends merged | 0.006 |  |  |  | 0.07 |
| 3 | 2.70 | 0.099 | ends merged | 0.097 |  |  |  | 0.10 |
| 4 | 2.70 | 0.095 | ends merged | 0.096 |  |  |  | 0.04 |
| 5 | 2.75 | 0.003 | 1.429 | 1.087 | 1.426 | 0.342 | 95 | 2.60 |
| 6 | 2.75 | 1.157 | 1.606 | 0.411 | 0.449 | 1.195 | 141 | 1.00 |
| 7 | 2.75 | did not converge |  |  |  |  |  |  |
| 8 | 2.75 | did not converge |  |  |  |  |  |  |
| 9 | 2.78 | 0.008 | 1.476 | 1.089 | 1.469 | 0.388 | 92 | 2.51 |
| 10 | 2.78 | 0.100 | 0.860 | 0.840 | 0.760 | 0.020 | 61 | 1.93 |
| 11 | 2.80 | 1.159 | 1.358 | 0.913 | 0.199 | 0.445 | 71 | 0.68 |
| 12 | 2.81 | 0.946 | 1.316 | 1.085 | 0.370 | 0.231 | 51 | 0.62 |
| 13 | 2.81 | 1.092 | 1.116 | 0.092 | 0.024 | 1.024 | 48 | 2.19 |
| 14 | 2.81 | 0.094 | 1.303 | 1.299 | 1.209 | 0.004 | 65 | 2.31 |
| 15 | 2.81 | 0.843 | 0.870 | 0.093 | 0.028 | 0.778 | 65 | 1.96 |
| 16 | 2.82 | 0.242 | 1.537 | 1.086 | 1.295 | 0.452 | 176 | 1.01 |
| 17 | 2.82 | 1.161 | 1.585 | 0.095 | 0.424 | 1.490 | 66 | 2.61 |
| 18 | 2.82 | 0.529 | 2.030 | 1.298 | 1.500 | 0.732 | 72 | 0.79 |
| 19 | 2.83 | 1.484 | 2.177 | 0.562 | 0.693 | 1.615 | 75 | 0.79 |
| 20 | 2.83 | 0.946 | 1.330 | 1.137 | 0.384 | 0.193 | 56 | 0.31 |
| 21 | 2.83 | 1.269 | 1.505 | 0.964 | 0.237 | 0.542 | 67 | 0.59 |
| 22 | 2.83 | 0.842 | 1.278 | 1.136 | 0.436 | 0.142 | 70 | 0.62 |
| 23 | 2.83 | 0.946 | 1.336 | 1.164 | 0.391 | 0.173 | 61 | 0.36 |
| 24 | 2.83 | 1.133 | 1.283 | 0.913 | 0.150 | 0.370 | 55 | 0.32 |
| 25 | 2.84 | 1.165 | 1.299 | 0.911 | 0.134 | 0.388 | 63 | 0.30 |
| 26 | 2.84 | 1.166 | 1.379 | 0.964 | 0.214 | 0.416 | 65 | 0.62 |
| 27 | 2.84 | 1.133 | 1.407 | 0.962 | 0.273 | 0.445 | 67 | 0.72 |
| 28 | 2.85 | 0.097 | 1.617 | 1.161 | 1.520 | 0.457 | 75 | 2.53 |
| 29 | 2.85 | 1.133 | 1.600 | 1.268 | 0.467 | 0.332 | 54 | 0.38 |
| 30 | 2.85 | 0.003 | 0.963 | 0.963 | 0.960 | 0.000 | 60 | 1.81 |
| 31 | 2.85 | 0.007 | 0.963 | 0.963 | 0.957 | 0.000 | 61 | 1.86 |
| 32 | 2.85 | 1.092 | 1.489 | 1.164 | 0.397 | 0.324 | 58 | 0.47 |
| 33 | 2.86 | 1.137 | 1.736 | 1.086 | 0.599 | 0.651 | 65 | 0.73 |
| 34 | 2.86 | did not converge |  |  |  |  |  |  |
| 35 | 2.86 | 0.842 | 1.328 | 1.165 | 0.486 | 0.163 | 43 | 0.68 |
| 36 | 2.86 | did not converge |  |  |  |  |  |  |
| 37 | 2.86 | 1.444 | 1.753 | 1.486 | 0.308 | 0.267 | 69 | 0.31 |
| 38 | 2.86 | 1.488 | 2.175 | 0.526 | 0.687 | 1.649 | 64 | 0.78 |
| 39 | 2.86 | 1.161 | 1.828 | 1.163 | 0.668 | 0.665 | 60 | 0.74 |
| 40 | 2.87 | did not converge |  |  |  |  |  |  |
| 41 | 2.87 | 0.098 | 1.327 | 1.299 | 1.229 | 0.028 | 109 | 2.35 |
| 42 | 2.87 | 1.093 | 1.153 | 0.098 | 0.060 | 1.055 | 60 | 2.25 |
| 43 | 2.87 | did not converge |  |  |  |  |  |  |
| 44 | 2.87 | 1.487 | 1.654 | 1.310 | 0.167 | 0.344 | 53 | 0.36 |
| 45 | 2.88 | 0.565 | 2.068 | 1.298 | 1.503 | 0.769 | 82 | 0.80 |
| 46 | 2.88 | 1.092 | 1.377 | 0.842 | 0.284 | 0.534 | 51 | 0.60 |
| 47 | 2.88 | 1.442 | 1.691 | 1.299 | 0.248 | 0.392 | 57 | 0.60 |
| 48 | 2.88 | 1.164 | 1.648 | 1.270 | 0.483 | 0.378 | 63 | 0.42 |

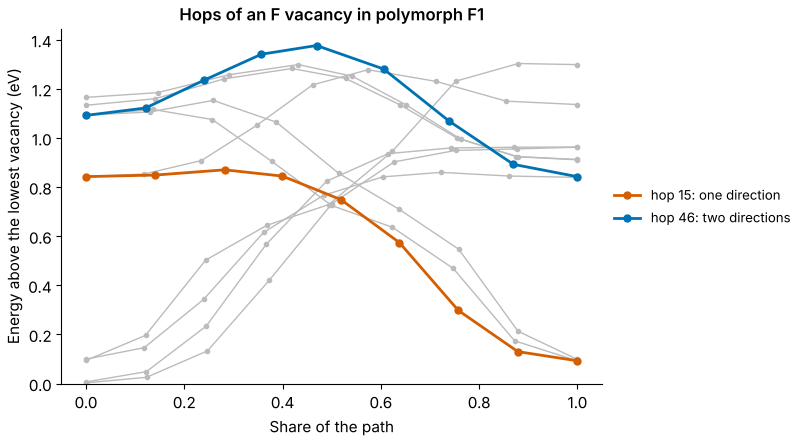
The energy along the ten lowest hops of an F vacancy in polymorph F1, and 1 more that opens a way across, with a point for each image of the band. Those whose ends merged are left out. The coloured ones are those that first open a way across the crystal.

The ends also give a vacancy's energy on each kind of site. Where the lowest and highest differ, the vacancy can relax in more than one way.

| Atoms | Lowest end (eV) | Highest end (eV) |
| --- | --- | --- |
| 16 | 0.003 | 0.003 |
| 2 | 0.004 | 0.005 |
| 11 | 0.006 | 0.008 |
| 14 | 0.092 | 0.095 |
| 19 | 0.096 | 0.097 |
| 4 | 0.097 | 0.100 |
| 8 | 0.242 | 0.242 |
| 23 | 0.411 | 0.411 |
| 10 | 0.526 | 0.529 |
| 13 | 0.562 | 0.565 |
| 7 | 0.840 | 0.843 |
| 21 | 0.911 | 0.913 |
| 9 | 0.946 | 0.946 |
| 22 | 0.962 | 0.964 |
| 17 | 1.085 | 1.089 |
| 1 | 1.092 | 1.093 |
| 12 | 1.133 | 1.137 |
| 6 | 1.157 | 1.161 |
| 15 | 1.163 | 1.166 |
| 18 | 1.268 | 1.270 |
| 20 | 1.298 | 1.299 |
| 24 | 1.310 | 1.310 |
| 3 | 1.442 | 1.444 |
| 5 | 1.484 | 1.488 |

An easy hop may only rattle a vacancy between two sites. So the hops and their copies under the symmetry were added in order of their saddles, until they joined a site to its own image in another cell. That saddle, measured from the lowest vacancy, is the barrier to crossing the crystal.

| Crosses | Barrier (eV) | Set by hop |
| --- | --- | --- |
| along [0 1 0] | 0.870 | 15 |
| within the (0 0 1) planes | 1.377 | 46 |

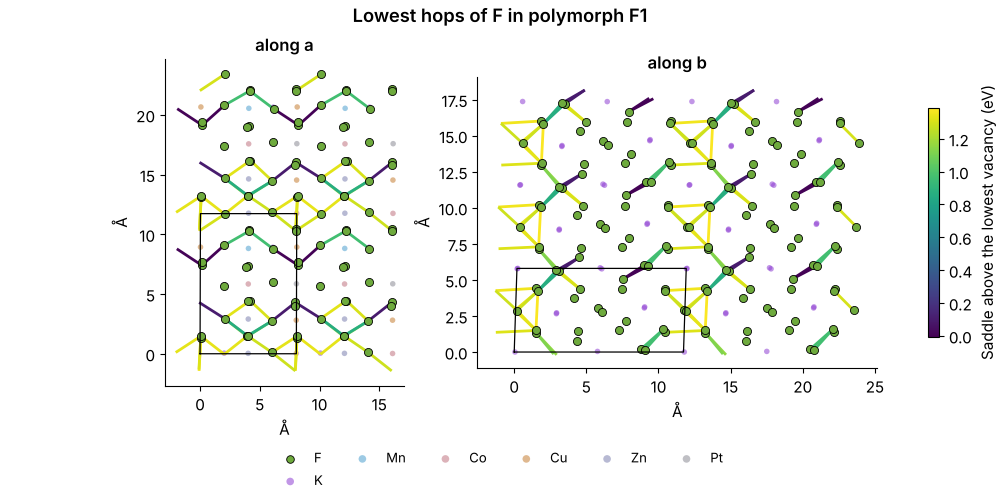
The F sites of polymorph F1 (outlined) and the hops between them whose saddles lie at most 1.38 eV above the lowest vacancy, drawn as straight lines and coloured by that height. They cross the crystal within the (0 0 1) planes. The black outline is the smallest cell (a, b, c = 5.80, 8.06, 11.73 Å; α, β, γ = 90°, 88°, 89°), whose axes needn't be the conventional cell's. Hops that overlap in projection may lie at different depths. Some lines join two sites that share one split vacancy.

A vacancy's strain and charge reach its images, so the limiting hops were found again in 3×2×2 cells (480 sites, 16.1 Å wide). The largest of the changes in a hop's forward barrier, its backward barrier and its saddle's height above the band's lowest point is taken as the error, or 0.01 eV if it's less.

| Hop | The band's energies in the larger box (eV) | Forward and back there (eV) | In the first box (eV) |
| --- | --- | --- | --- |
| 15 | 0.000, 0.003, 0.021, 0.039, -0.015, -0.173, -0.466, -0.674, -0.721 | 0.039, 0.760 | 0.028, 0.778 |
| 46 | 0.000, 0.016, 0.101, 0.203, 0.255, 0.189, -0.003, -0.189, -0.245 | 0.255, 0.500 | 0.284, 0.534 |

An F vacancy crosses the crystal along [0 1 0] over 0.87 ± 0.02 eV and within the (0 0 1) planes over 1.38 ± 0.03 eV. The error is the change in the limiting hop's own barrier in a larger box,
  though a way in more directions may need an earlier row's hop too, and share its error. It leaves out any change in that hop's height above the lowest vacancy, and the potential's own error. The barrier in the third direction isn't known, as the bands that would join the sites that way did not converge. Of the 48 bands, 6 did not converge and are left out, so an easier way may exist.

With no vacancies put in, no diffusion of F through the framework was resolved in 40 ps at up to 1150 K.

### Diffusion of F with vacancies

A perfect crystal this small has no vacancies, so 6 of its 288 F ions were taken out, the first at random and the rest far from it, and the cell was given a charge of +6. That stands for a doped sample whose dopants don't trap the vacancies. Each run had the lattice of the perfect crystal at its temperature, settled for 10 ps and was followed for 120 ps. D is a sixth of the slope of the mean squared displacement, between a tenth and four tenths of the run, with an error from resampling the ions. A hop is a move of over 1.8 Å in 2 ps. A run counts if under a tenth of the other atoms ended over 2 Å from where they began, and either D is over three times its error with ten ions beyond 2 Å, or over twice its error with five beyond 6 Å.

| Time (ps) | 830 K (Å²) | 910 K (Å²) | 990 K (Å²) | 1070 K (Å²) | 1150 K (Å²) |
| --- | --- | --- | --- | --- | --- |
| 0.1 | 0.309 | 0.338 | 0.370 | 0.400 | 0.430 |
| 0.2 | 0.348 | 0.380 | 0.425 | 0.462 | 0.506 |
| 0.3 | 0.334 | 0.365 | 0.410 | 0.452 | 0.497 |
| 0.6 | 0.310 | 0.339 | 0.374 | 0.415 | 0.468 |
| 1.1 | 0.317 | 0.347 | 0.379 | 0.420 | 0.480 |
| 2.0 | 0.323 | 0.349 | 0.379 | 0.427 | 0.494 |
| 3.6 | 0.329 | 0.355 | 0.385 | 0.425 | 0.517 |
| 6.6 | 0.327 | 0.363 | 0.388 | 0.439 | 0.548 |
| 12.0 | 0.327 | 0.378 | 0.395 | 0.447 | 0.604 |
| 18.0 | 0.328 | 0.392 | 0.400 | 0.462 | 0.684 |
| 24.0 | 0.329 | 0.410 | 0.409 | 0.468 | 0.740 |
| 30.0 | 0.342 | 0.420 | 0.412 | 0.470 | 0.811 |
| 36.0 | 0.333 | 0.417 | 0.422 | 0.486 | 0.851 |
| 42.0 | 0.332 | 0.423 | 0.424 | 0.493 | 0.935 |
| 48.0 | 0.330 | 0.431 | 0.425 | 0.515 | 0.968 |

The Nernst–Einstein conductivity is σ = n q² D / kT, which takes the ions to move independently. The second conductivity uses the displacement of all the ions together over 5 ps, which includes their correlations but is noisier, and counts hops that are later undone. Where under two ions went beyond 6 Å, the motion may be only local, and both are upper limits.

| T (K) | Hops | Ions beyond 2 Å | Beyond 6 Å | Other atoms moved (%) | D (cm²/s) | Principal values of D (cm²/s) | σ, independent (S/cm) | σ, together (S/cm) |
| --- | --- | --- | --- | --- | --- | --- | --- | --- |
| 830 | 4 | 1 | 0 | 0 | not resolved |  |  |  |
| 910 | 13 | 9 | 0 | 0 | not resolved |  |  |  |
| 990 | 11 | 4 | 0 | 0 | not resolved |  |  |  |
| 1070 | 13 | 12 | 0 | 0 | at most 2.82e-8 ± 9.21e-9 | 4.07e-8, 2.90e-8, 1.50e-8 | 1.94e-3 | 2.99e-2 ± 5.68e-3 |
| 1150 | 57 | 29 | 0 | 0 | at most 1.69e-7 ± 3.07e-8 | 2.30e-7, 1.73e-7, 1.04e-7 | 1.07e-2 | 2.77e-2 ± 6.02e-3 |

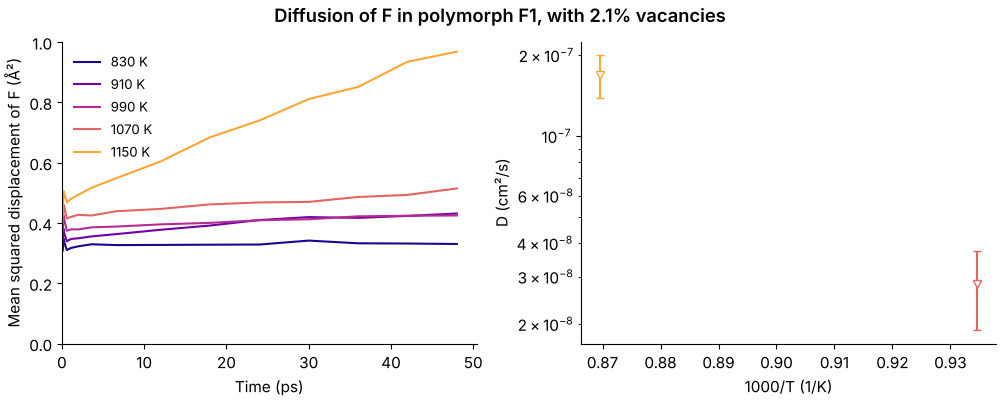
The mean squared displacement of F in polymorph F1 with 2.1% of its sites empty, and its diffusion coefficient against inverse temperature in the runs with a resolved D and an intact framework. Open triangles are upper limits, from runs in which under two ions went 6 Å, and no line is fitted to them.

At 1150 K the slope is 0.01015 Å²/ps, so D = 0.01015/6 Å²/ps = 1.69 × 10⁻⁷ cm²/s. There n = 282/7177 Å³ = 3.93 × 10²² cm⁻³, q = e and kT = 0.0991 eV. So σ = 3.93 × 10²² × 1.602 × 10⁻¹⁹ × 1.69 × 10⁻⁷ / 0.0991 = 1.07 × 10⁻² S/cm.

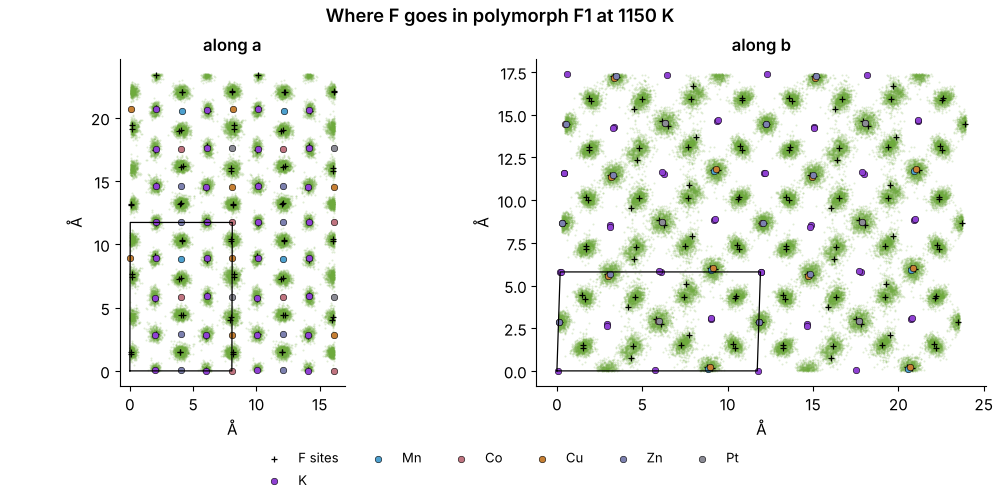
The positions that F took in polymorph F1 at 1150 K (small dots), from 40 frames folded into one cell and repeated. Crosses are its sites at rest, and circles the other atoms.

With 6 vacancies on 288 F sites (2.1%), F has a D of at most 1.7 × 10⁻⁷ cm²/s at 1150 K, which by Nernst and Einstein is a conductivity of at most 1.1 × 10⁻² S/cm. Under three of the runs that count showed ions travelling beyond 6 Å, which is too few for an activation energy. In no run that counts did two ions go beyond 6 Å, so transport over long distances wasn't shown, and the conductivity may be only an upper limit. The number of vacancies was chosen and not calculated, and an undoped crystal would usually have far fewer and conduct less.

In the runs with vacancies the potential warned, for 3% of the configurations, that its answers are less reliable.

Further known sources of error: forms, sites, paths or phases that the search missed.

